# Simulated properties of KGdAl8O14, polymorph F1 (part 2 of 2)

The nominal charges in KGdAl8O14 are K +1, Gd +3, Al +3 and O -2. A structure search gave the polymorphs and their orderings their names. “The learned potential” is the interatomic potential of that search. PET-MAD and PET-OMat are open learned potentials, and are named wherever they're used. These logs supplement a report on the compound, whose other calculations supply the inputs that aren't derived here.

F1-1, one ordering of polymorph F1, as partly relaxed in r²SCAN+rVV10 with no U, in fractional coordinates:
P21/m; a 4.847, b 12.953, c 8.390, α 90.0, β 90.1, γ 90.0
K 2e 0.491 0.250 0.835
Gd 2e 0.006 0.250 0.323
Al 4f 0.999 0.118 0.005
Al 4f 0.492 0.003 0.166
Al 4f 0.503 0.117 0.493
Al 4f 0.006 0.008 0.668
O 2e 0.023 0.250 0.047
O 4f 0.832 0.083 0.828
O 4f 0.659 0.576 0.005
O 4f 0.658 0.576 0.332
O 2e 0.487 0.250 0.460
O 4f 0.305 0.082 0.324
O 4f 0.140 0.589 0.504
O 4f 0.179 0.587 0.816
K has 9 O at 2.72–3.14 Å; Gd has 9 O at 2.32–2.77 Å; Al has 4 or 6 O at 1.74–1.97 Å.
By those neighbours, the K polyhedra share corners with one another and form chains; the Gd polyhedra share corners with one another and form chains; the Al polyhedra share corners and edges with one another and form a three-dimensional network. All the bonds between cations and anions together form a three-dimensional network.

A calculation below may use another cell or other axes, or relax the structure again.

## Native point defects in polymorph F1 of KGdAl₈O₁₄

### The set-up

The host is state F1-1, which belongs to polymorph F1. Its space group is P2_1/m, with 48 atoms in its smallest cell.

Each defect is put in a supercell of 96 atoms, whose edges are 9.68, 9.69 and 12.95 Å and whose angles are 90.0°, 90.0° and 60.1°. A defect lies 9.68 Å from its nearest image. The supercell's vectors are the rows (−1, −1, 0), (−2, 0, 0) and (0, 0, −1) in the small cell's. The cell is held at the perfect crystal's size and shape, as suits a dilute defect, and all the atoms move, with no symmetry imposed.

The energies are from VASP in r²SCAN+rVV10, with plane waves to 420 eV and lighter PAW datasets than the crystal's own relaxation had, as is usual for supercells. The supercell has one k-point, (0.188, −0.147, −0.292), chosen so that the waves of the shortest lattice vectors are small there, which is meant to average a defect level's dispersion. A second point, (0.230, −0.105, −0.250), is used to measure the error of that choice. VASP's output for the small cell, with these settings, ended as follows.

```
       N       E                     dE             d eps       ncg     rms          rms(c)
...
DAV:  20    -0.518723891672E+03    0.20126E-03   -0.73724E-04 20040   0.796E-02    0.555E+00
DAV:  21    -0.518724039326E+03   -0.14765E-03   -0.21671E-04 15030   0.588E-02    0.593E+00
DAV:  22    -0.518722899191E+03    0.11401E-02   -0.22379E-03 19740   0.363E-01    0.519E+00
DAV:  23    -0.518720939345E+03    0.19598E-02   -0.42883E-03 19970   0.484E-01    0.427E+00
DAV:  24    -0.518719076402E+03    0.18629E-02   -0.77677E-03 21120   0.557E-01    0.335E+00
DAV:  25    -0.518718955406E+03    0.12100E-03   -0.13515E-03 21580   0.134E-01    0.302E+00
DAV:  26    -0.518719014976E+03   -0.59570E-04   -0.20693E-04 14540   0.682E-02    0.266E+00
DAV:  27    -0.518719017528E+03   -0.25523E-05   -0.28981E-05  8050   0.296E-02
   1 F= -.51871902E+03 E0= -.51871902E+03  d E =-.928472E-49  mag=    14.0000

  free  energy   TOTEN  =      -518.71901753 eV
  energy  without entropy=     -518.71901753  energy(sigma->0) =     -518.71901753
```

The perfect supercell's runs took 16 min of wall time on 16 CPU cores. VASP's last iterations for it, and its energy in eV, were these.

```
       N       E                     dE             d eps       ncg     rms          rms(c)
...
DAV:  58    -0.103737893109E+04    0.14011E-02   -0.74267E-04  1000   0.236E-01    0.866E-01
DAV:  59    -0.103737845474E+04    0.47635E-03   -0.10229E-03   976   0.123E-01    0.701E-01
DAV:  60    -0.103737804642E+04    0.40833E-03   -0.69122E-04   848   0.121E-01    0.494E-01
DAV:  61    -0.103737779978E+04    0.24663E-03   -0.52457E-04   760   0.964E-02    0.373E-01
DAV:  62    -0.103737752994E+04    0.26984E-03   -0.64613E-04   800   0.126E-01    0.265E-01
DAV:  63    -0.103737743910E+04    0.90846E-04   -0.95263E-04   952   0.114E-01
   1 F= -.10373774E+04 E0= -.10373774E+04  d E =-.686982E-43  mag=    28.0000

  free  energy   TOTEN  =     -1037.37743910 eV
  energy  without entropy=    -1037.37743910  energy(sigma->0) =    -1037.37743910
```

With the second sampling of k, which measures the error of the first, it gave this.

```
   1 F= -.10374058E+04 E0= -.10374058E+04  d E =-.231498E-13  mag=    28.0001
```

Its levels round the gap, in eV, were these.

```
 spin component 1
 k-point     1 :       0.1880   -0.1470   -0.2920
  band No.  band energies     occupation
    275       2.7584      1.00000
    276       2.7844      1.00000
    277       2.8761      1.00000
    278       2.9243      1.00000
    279       2.9245      1.00000
    280       2.9801      1.00000
    281       8.1157      0.00000
    282       8.1209      0.00000
    283       8.1421      0.00000
    284       8.2654      0.00000
    285       8.6840      0.00000
    286       8.7072      0.00000
 spin component 2
 k-point     1 :       0.1880   -0.1470   -0.2920
  band No.  band energies     occupation
    247       2.7564      1.00000
    248       2.7836      1.00000
    249       2.8756      1.00000
    250       2.9201      1.00000
    251       2.9207      1.00000
    252       2.9639      1.00000
    253       8.2177      0.00000
    254       8.3184      0.00000
    255       8.4246      0.00000
    256       8.4317      0.00000
    257       8.4892      0.00000
    258       8.4927      0.00000
```

It printed this electrostatic potential at each atom, as an electron's energy in eV. Its atoms are O 1 to 56, Al 57 to 88, K 89 to 92 and Gd 93 to 96.

```
       1 -73.9519       2 -73.9540       3 -73.3247       4 -73.1902       5 -73.5086
       6 -73.5086       7 -73.1901       8 -73.3263       9 -73.3256      10 -73.1906
      11 -73.5088      12 -73.5077      13 -73.1899      14 -73.3261      15 -74.2695
      16 -74.2695      17 -73.6726      18 -73.7524      19 -73.5339      20 -73.5348
      21 -73.7537      22 -73.6722      23 -73.6716      24 -73.7531      25 -73.5345
      26 -73.5342      27 -73.7551      28 -73.6718      29 -73.9547      30 -73.9534
      31 -73.3256      32 -73.1910      33 -73.5090      34 -73.5082      35 -73.1903
      36 -73.3263      37 -73.3258      38 -73.1904      39 -73.5084      40 -73.5091
      41 -73.1892      42 -73.3255      43 -74.2696      44 -74.2697      45 -73.6715
      46 -73.7540      47 -73.5336      48 -73.5353      49 -73.7553      50 -73.6683
      51 -73.6711      52 -73.7544      53 -73.5345      54 -73.5355      55 -73.7554
      56 -73.6711      57 -76.7931      58 -76.7932      59 -76.7932      60 -76.7932
      61 -76.8695      62 -76.8697      63 -76.8696      64 -76.8696      65 -77.0563
      66 -77.0564      67 -77.0563      68 -77.0563      69 -77.0378      70 -77.0377
      71 -77.0378      72 -77.0378      73 -76.7931      74 -76.7933      75 -76.7932
      76 -76.7932      77 -76.8695      78 -76.8697      79 -76.8695      80 -76.8696
      81 -77.0563      82 -77.0563      83 -77.0563      84 -77.0563      85 -77.0378
      86 -77.0377      87 -77.0377      88 -77.0377      89 -11.1010      90 -11.1011
      91 -11.1010      92 -11.1010      93 -48.2307      94 -48.2313      95 -48.2335
      96 -48.2308
```

With these settings the largest force in the small cell was 0.075 eV/Å, so its atoms were relaxed again, which left 0.013 eV/Å on a 5×3×2 mesh. All the work on the small cell took 15 min of wall time on 60 CPU cores. The perfect supercell's energy is −1037.3774 eV, or −10.8060 eV per atom, against −518.7190/48 = −10.8066 from the small cell on that mesh. Defects are compared with the perfect supercell, and the second sampling shows how much of that difference cancels. The ions' moments start parallel. A Hubbard term is added, with U − J = 4.4 eV on the f shell of Gd (from linear response), in the crystal and in every phase that holds that element.

A defect's formation energy is

E_f = E_defect − E_perfect + E_corr − Σ n_i μ_i + q (E_v + E_F),

where n_i atoms of element i are added from a reservoir at the chemical potential μ_i, q is the defect's charge, E_v is the top of the valence band, E_F is the Fermi level above it, and E_corr removes what the charge owes to the cell's finite size. The sections that follow find each term.

### The band edges and the screening

These are the small cell's levels, in eV, at the k-points that hold the valence band's top and the conduction band's bottom.

```
 spin component 1
 k-point     7 :      -0.4000    0.3333    0.0000
  band No.  band energies     occupation
    137       2.6584      1.00000
    138       2.6922      1.00000
    139       2.9237      1.00000
    140       3.0115      1.00000
    141       8.1380      0.00000
    142       8.1892      0.00000
    143       8.7214      0.00000

 spin component 1
 k-point     1 :       0.0000    0.0000    0.0000
  band No.  band energies     occupation
    138       2.8192      1.00000
    139       2.8256      1.00000
    140       2.8904      1.00000
    141       7.7954      0.00000
    142       8.1922      0.00000
    143       8.7405      0.00000
    144       8.7472      0.00000
```

In the small cell the valence band's top is at 3.011 eV and the conduction band's bottom at 7.795 eV, from the cell's mean electrostatic potential. That is a gap of 4.78 eV with the Hubbard term, against 3.31 eV with the fuller PAW datasets and cutoff of the crystal's own relaxation and no such term.

The edges aren't shifted to a hybrid functional's here, so E_v = 3.011 eV and the gap of 4.78 eV are those of r²SCAN+rVV10+U. The calculation of the optical properties, which has its error bar, gave this polymorph an HSE06 gap of 6.07 eV, 1.29 eV wider than the one used here. So a level's distance from an edge may be off by about that much, and the free carriers are probably overcounted.

A charged defect is screened by both the electrons and the relaxed ions, so its correction needs the static permittivity.

The tensor is the one that DFT gave for this polymorph's dielectric response, and its principal values are 7.9, 16.3 and 17.2.

| Static permittivity | x | y | z |
|---|---|---|---|
| x | 16.19 | 0.00 | 0.85 |
| y | 0.00 | 17.19 | 0.00 |
| z | 0.85 | 0.00 | 7.95 |

### The chemical potentials

The potentials must add up to the crystal's energy, and mustn't be so high that another phase would grow instead. From the competing phases that the structure search had relaxed in its learned potential, those that bound this region were picked, with the pure elements, and calculated with the supercells' settings. Each takes the form that that potential puts lowest at 0 K, or a nearly equal one, so molecular elements are solids or lone molecules with no thermal energy. A U suits ions and not metals, so the pure metals that have one, and their alloys, may be far too high, the more so if they ran without moments. That shifts their Δμ and every value against the pure elements, but cancels under any condition that those phases don't bound. A phase whose cell had already been relaxed in DFT, for the crystal's stability, keeps that cell, and only its atoms move.

VASP's last line for each phase is this, with the cell that it's for.

```
Gd2Al4          1 F= -.11083287E+03 E0= -.11082886E+03  d E =-.801429E-02  mag=    15.1751
O12Al4Gd4       1 F= -.33060756E+03 E0= -.33060756E+03  d E =-.223942E-30  mag=    28.0000
Gd2Al6          1 F= -.12431792E+03 E0= -.12431374E+03  d E =-.834721E-02  mag=    14.3788
O6Al4           1 F= -.95180504E+02 E0= -.95180504E+02  d E =-.672310E-20
O32Al16K16      1 F= -.56485337E+03 E0= -.56485337E+03  d E =-.140321E-26
Gd2             1 F= -.80799584E+02 E0= -.80797553E+02  d E =-.406278E-02  mag=    15.8921
K1              1 F= -.57124357E+01 E0= -.57098159E+01  d E =-.523957E-02
Al1             1 F= -.66687393E+01 E0= -.66677537E+01  d E =-.197128E-02
O34Al22K2       1 F= -.54625851E+03 E0= -.54625851E+03  d E =-.121448E-38
O2              1 F= -.11352063E+02 E0= -.11352063E+02  d E =-.307837E-23  mag=     2.0000
```

A phase's energy is its E0 over its atoms, and its formation energy is that less the pure elements' in the same proportions. For the crystal that is −10.8066 − (0.0417 × (−5.7098) + 0.0417 × (−40.3988) + 0.3333 × (−6.6678) + 0.5833 × (−5.6760)) = −3.352 eV per atom.

| Phase | Space group | Energy (eV/atom) | Formation energy (eV/atom) | In the learned potential | Source | Wall time |
|---|---|---|---|---|---|---|
| GdAl₂ | Fd-3m | −18.4715 | −0.560 | −0.560 | DFT | 7 min on 16 CPU cores, with the cell's relaxation |
| GdAlO₃ | Pnma | −16.5304 | −3.711 | −3.695 | DFT | 5 min on 60 CPU cores, with the cell held |
| GdAl₃ | P6_3/mmc | −15.5392 | −0.439 | −0.460 | DFT | 28 min on 16 CPU cores, with the cell's relaxation |
| Al₂O₃ | R-3c | −9.5181 | −3.445 | −3.459 | DFT | 1 min on 16 CPU cores, with the cell held |
| KAlO₂ | Pbca | −8.8258 | −2.893 | −2.907 | DFT | 167 min on 60 CPU cores, with the cell held |
| Gd | P6_3/mmc | −40.3988 | 0.000 | 0.000 | DFT | 5 min on 16 CPU cores, with the cell's relaxation |
| K | Fm-3m | −5.7098 | 0.000 | 0.000 | DFT | 1 min on 16 CPU cores, with the cell's relaxation |
| Al | Fm-3m | −6.6678 | 0.000 | 0.000 | DFT | 2 min on 16 CPU cores, with the cell's relaxation |
| KAl₁₁O₁₇ | Cmcm | −9.4183 | −3.365 | −3.389 | DFT | 3 min on 60 CPU cores, with the cell held |
| O | a lone molecule | −5.6760 | 0.000 | 0.000 | DFT | 9 min on 16 CPU cores, with the cell held |
| KGdAl₈O₁₄ | P2_1/m | −10.8066 | −3.352 |  | DFT |  |

With these settings the crystal lies 57 meV per atom above a mixture of GdAlO₃, Al₂O₃ and KAlO₂, so no chemical potentials make it stable. A choice has to be made, and the one made here is to raise every other phase by those 57 meV per atom. The crystal then just touches that mixture, and the potentials can move only as far as the mixture's own can. This describes a metastable crystal that is kept from splitting, and a potential can exceed its pure element's by that much.

Writing Δμ for a potential less the pure element's, the crystal requires 0.0417 Δμ(K) + 0.0417 Δμ(Gd) + 0.3333 Δμ(Al) + 0.5833 Δμ(O) = −3.352 eV. The region's corners are these, in eV.

| Δμ(K) | Δμ(Gd) | Δμ(Al) | Δμ(O) | Phases that it touches |
|---|---|---|---|---|
| −2.90 | −9.89 | −8.56 | 0.06 | GdAlO₃, Al₂O₃, KAlO₂, O |
| −0.07 | −1.39 | −0.06 | −5.61 | GdAl₂, GdAlO₃, Al₂O₃, KAlO₂ |

Two conditions are followed in full, each the mean of the corners at one extreme. O-rich, where the crystal touches GdAlO₃, Al₂O₃, KAlO₂ and O, has Δμ = −2.90 eV for K, −9.89 eV for Gd, −8.56 eV for Al and 0.06 eV for O. O-poor, where the crystal touches GdAl₂, GdAlO₃, Al₂O₃ and KAlO₂, has Δμ = −0.07 eV for K, −1.39 eV for Gd, −0.06 eV for Al and −5.61 eV for O.

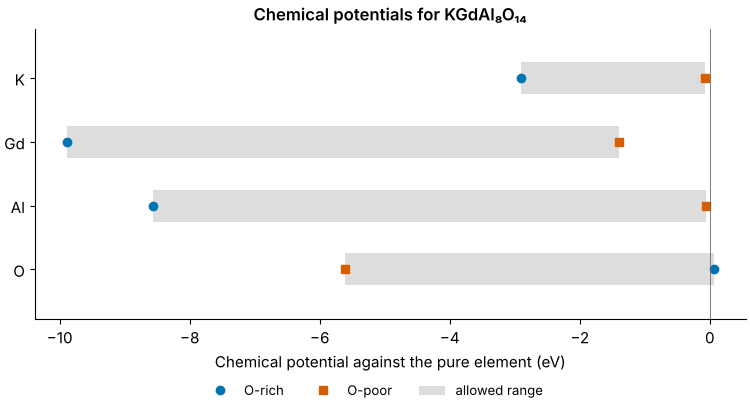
The range over which each element's chemical potential can vary, and its values under the two conditions that are used. The ranges aren't independent, since the potentials must add up to the crystal's own energy.

### Choosing each defect's site

The small cell has 14 distinct sites, and the widest corners of the atoms' Voronoi cells give 8 distinct voids. Its vectors are (−4.847, 0.000, 0.001), (0.013, 0.000, −8.390) and (0.000, −12.953, 0.000) Å.

| Site | Fractional coordinates | In the small cell | Nearest atom (Å) |
|---|---|---|---|
| K1 | 0.509 0.165 0.250 | 2 |  |
| Gd1 | 0.994 0.677 0.250 | 2 |  |
| Al1 | 0.001 0.995 0.382 | 4 |  |
| Al2 | 0.508 0.834 0.497 | 4 |  |
| Al3 | 0.497 0.507 0.383 | 4 |  |
| Al4 | 0.994 0.332 0.492 | 4 |  |
| O1 | 0.977 0.953 0.250 | 2 |  |
| O2 | 0.168 0.172 0.417 | 4 |  |
| O3 | 0.341 0.995 0.924 | 4 |  |
| O4 | 0.342 0.668 0.924 | 4 |  |
| O5 | 0.513 0.540 0.250 | 2 |  |
| O6 | 0.695 0.676 0.418 | 4 |  |
| O7 | 0.860 0.496 0.911 | 4 |  |
| O8 | 0.821 0.184 0.913 | 4 |  |
| void 1 | 0.014 0.674 0.750 | 2 | 2.67 |
| void 2 | 0.478 0.847 0.250 | 2 | 2.58 |
| void 3 | 0.050 0.221 0.250 | 2 | 2.28 |
| void 4 | 0.894 0.577 0.750 | 2 | 2.2 |
| void 5 | 0.737 0.647 0.706 | 4 | 2.06 |
| void 6 | 0.636 0.041 0.808 | 4 | 2.02 |
| void 7 | 0.156 0.549 0.686 | 4 | 1.96 |
| void 8 | 0.153 0.808 0.671 | 4 | 1.94 |

Every vacancy, interstitial and antisite was first relaxed, shaken and neutral, in the potential PET-OMat, with the far atoms held, and the lowest site of each kind went on to DFT. Cations and anions were put on one another's sites only where their electronegativities are close. Such a potential knows no charge states, so a charged defect may prefer another site. The table gives the energy that it returned for each, in eV, with a star where the relaxation hadn't ended. The perfect supercell's was −741.744.

| Defect | Sites | Chosen |
|---|---|---|
| K vacancy | K1 −737.910 | K1 |
| K interstitial | void 1 −743.010; void 2 −742.700; void 3 −743.014; void 4 −743.006; void 5 −743.007; void 6 −742.707; void 7 −743.008; void 8 −743.006 | void 3 |
| K-on-Gd antisite | Gd1 −723.359 | Gd1 |
| K-on-Al antisite | Al1 −728.891; Al2 −727.884; Al3 −729.405; Al4 −729.883 | Al4 |
| Gd vacancy | Gd1 −717.430 | Gd1 |
| Gd interstitial | void 1 −754.716; void 2 −755.076; void 3 −754.718*; void 4 −754.690*; void 5 −754.529; void 6 −755.053; void 7 −754.575; void 8 −754.686 | void 2 |
| Gd-on-K antisite | K1 −756.031 | K1 |
| Gd-on-Al antisite | Al1 −750.307; Al2 −749.700; Al3 −750.334; Al4 −750.602 | Al4 |
| Al vacancy | Al1 −727.317; Al2 −726.038; Al3 −727.873; Al4 −726.967 | Al3 |
| Al interstitial | void 1 −744.061; void 2 −743.898; void 3 −744.018; void 4 −744.032; void 5 −744.036; void 6 −743.963; void 7 −744.158; void 8 −744.156 | void 7 |
| Al-on-K antisite | K1 −742.183 | K1 |
| Al-on-Gd antisite | Gd1 −726.965 | Gd1 |
| O vacancy | O1 −730.847; O2 −730.779; O3 −730.877; O4 −730.812; O5 −729.663*; O6 −730.899; O7 −730.873; O8 −730.894 | O6 |
| O interstitial | void 1 −746.110; void 2 −745.327; void 3 −746.030*; void 4 −745.345; void 5 −746.046*; void 6 −745.304; void 7 −746.116; void 8 −745.112* | void 7 |

Together these 58 relaxations took 2 min of wall time on 60 CPU cores.

### How a charged supercell is read

A charged supercell has a neutralising background, and its charge meets its own images. The correction is that of Kumagai and Oba: the energy of a point charge's lattice in the permittivity above is taken away, and so is q times the constant by which the potential at the far atoms differs from that point charge's. The scatter about that constant, to which strain, shifted layers and any carrier held far from the defect also add, goes into the error bar. One thing is added to their method. A host atom whose potential misses the far atoms' median by over 1.5 V, and five times their median miss, has usually changed its charge or its bonds. So it and its nearest neighbours aren't counted among the far atoms.

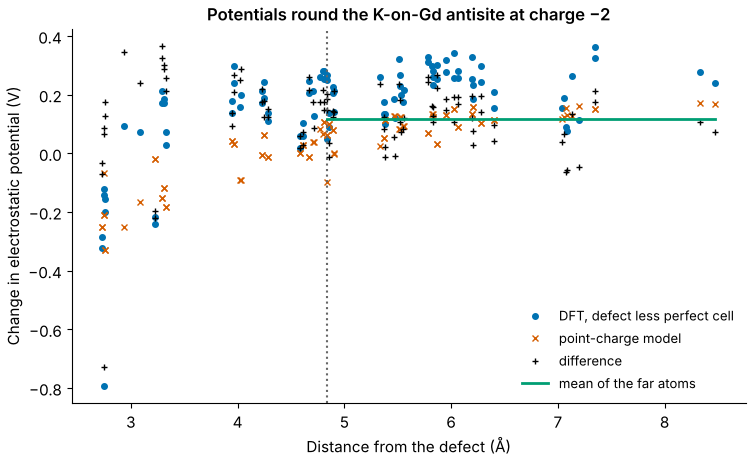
The change in potential at each atom round the K-on-Gd antisite at charge −2, against that of a screened point charge. Beyond the dotted line, at 4.84 Å, the difference averages 0.118 V and scatters by 0.083 V.

Each defect's orbitals are measured from the perfect supercell's highest filled level, 2.980 eV, after aligning the two cells' mean potentials. Those well inside its gap, which ends at 5.14 eV on this scale, are listed, with the last filled and first empty ones. That highest level isn't E_v, since the supercell's one k-point misses the true band edges. In the same functional those lie at 0.03 and 4.82 eV on this scale. Atoms are numbered as in each supercell.

An orbital spans 1/Σw² atoms, where w are its shares in the atoms' spheres. The perfect supercell's highest filled and lowest empty orbitals span 26.9 and 5.3. A carrier counts as gone to a band if its orbital spans over 40% as many atoms as that band's, and lies no more than 0.35 eV into the gap from it. If the orbital closely resembles the band's own, twice that depth is allowed. An orbital that spans at most 12 atoms, and is centred within 3.2 Å of the defect, always counts as the defect's own. So does one that is mostly on a single ion, or whose band's edge is itself a level of single ions.

### The defects, one by one

Each energy's error bar adds these in quadrature, in this order: its change with the second sampling of k, the charge times the scatter of the far atoms' potentials, and the energy that the optimiser still expected to gain, or that of the last three steps where a large force was left. The sum goes up to the next 0.01 eV, unless it's within 0.003 eV of the one below, and is never under 0.01 eV. In VASP's lines F is the free energy and E0 the energy without smearing, which is the one used, and the count of steps starts again whenever the program did. Each defect's first charges were guessed from its ions' nominal charges or valence electrons, and go up to three steps towards neutral or just past it. The cheaper defects at least got a further charge where the last was stable and wouldn't repel another carrier, or lost a carrier to a band, and some a second start where two charges had relaxed to different structures. A transition level's error bar is found in the same way, from the difference of its two states' changes with k and from their other parts, over the change of charge.

The nominal charges, +1 for K, +3 for Gd, +3 for Al and −2 for O, balance the formula and choose the charges and dopants that are tried. They needn't be the ions' real ones.

#### The K vacancy, on site K1

##### Charge 0

VASP printed this energy after each step of the relaxation, in eV, and then these last iterations.

```
   1 F= -.10260883E+04 E0= -.10260874E+04  d E =-.194165E-02  mag=    29.0000
   1 F= -.10260186E+04 E0= -.10260179E+04  d E =-.102602E+04  mag=    29.0000
   2 F= -.10264589E+04 E0= -.10264578E+04  d E =-.102646E+04  mag=    29.0000
   3 F= -.10264394E+04 E0= -.10264392E+04  d E =-.102644E+04  mag=    29.0000
   4 F= -.10265126E+04 E0= -.10265115E+04  d E =-.102651E+04  mag=    29.0000
   5 F= -.10265133E+04 E0= -.10265126E+04  d E =-.102651E+04  mag=    29.0000
   6 F= -.10265125E+04 E0= -.10265118E+04  d E =-.102651E+04  mag=    29.0000
   7 F= -.10264997E+04 E0= -.10264989E+04  d E =-.102650E+04  mag=    29.0000
   8 F= -.10265553E+04 E0= -.10265546E+04  d E =-.102656E+04  mag=    29.0000
   9 F= -.10264672E+04 E0= -.10264663E+04  d E =-.102647E+04  mag=    29.0000
  10 F= -.10265641E+04 E0= -.10265631E+04  d E =-.102656E+04  mag=    29.0000
  11 F= -.10265159E+04 E0= -.10265150E+04  d E =-.102652E+04  mag=    29.0000
  12 F= -.10265694E+04 E0= -.10265686E+04  d E =-.102657E+04  mag=    29.0000
  13 F= -.10265308E+04 E0= -.10265302E+04  d E =-.102653E+04  mag=    29.0000
  14 F= -.10265715E+04 E0= -.10265707E+04  d E =-.102657E+04  mag=    29.0000
  15 F= -.10265456E+04 E0= -.10265448E+04  d E =-.102655E+04  mag=    29.0000
  16 F= -.10265750E+04 E0= -.10265743E+04  d E =-.102658E+04  mag=    29.0000
  17 F= -.10265486E+04 E0= -.10265478E+04  d E =-.102655E+04  mag=    29.0000
  18 F= -.10265689E+04 E0= -.10265681E+04  d E =-.102657E+04  mag=    29.0000
  19 F= -.10265451E+04 E0= -.10265443E+04  d E =-.102655E+04  mag=    29.0000
   1 F= -.10265783E+04 E0= -.10265775E+04  d E =-.149475E-02  mag=    29.0000
   1 F= -.10264522E+04 E0= -.10264514E+04  d E =-.153103E-02  mag=    29.0000
   1 F= -.10265765E+04 E0= -.10265757E+04  d E =-.164480E-02  mag=    29.0000
   1 F= -.10265754E+04 E0= -.10265746E+04  d E =-.168282E-02  mag=    29.0000

       N       E                     dE             d eps       ncg     rms          rms(c)
DAV:   1    -0.102657551254E+04   -0.10266E+04   -0.91355E-03   872   0.272E-01    0.474E-01
DAV:   2    -0.102657550818E+04    0.43584E-05   -0.92771E-04   768   0.208E-01    0.433E-01
DAV:   3    -0.102657543939E+04    0.68791E-04   -0.53661E-04   656   0.146E-01
   1 F= -.10265754E+04 E0= -.10265746E+04  d E =-.168282E-02  mag=    29.0000

  free  energy   TOTEN  =     -1026.57543939 eV
  energy  without entropy=    -1026.57375658  energy(sigma->0) =    -1026.57459798
```

It started from PET-OMat's structure, with the bonds round one or two ions bent to hold the extra charge, slightly shaken. In 24 steps F fell by 0.49 eV, E0 ended at −1026.5746 eV, and the largest force ended at 0.343 eV/Å. The cell's moment is 29.00 μB, against 28.00 without the defect. The relaxation and the second sampling of k took 262 min of wall time on 16 CPU cores.

Its atoms are O 1 to 56, Al 57 to 88, K 89 to 91 and Gd 92 to 95. These are the relaxed atoms nearest to the defect, and any others that moved far, with the moments that VASP found in their spheres.

| Atom | From the defect (Å) | Offset x, y, z (Å) | Moved (Å) | Moment (μB) |
|---|---|---|---|---|
| O42 | 2.76 | 1.66 2.20 −0.06 | 0.03 | 0.04 |
| O35 | 2.76 | −0.73 −2.28 1.36 | 0.03 | 0.08 |
| O31 | 2.76 | 1.66 −2.20 −0.06 | 0.04 | 0.03 |
| O38 | 2.76 | −0.74 2.28 1.37 | 0.03 | 0.13 |
| O39 | 2.77 | −0.73 2.27 −1.40 | 0.01 | 0.00 |
| O34 | 2.78 | −0.73 −2.28 −1.40 | 0.02 | 0.00 |
| O1 | 2.93 | −2.29 0.00 1.82 | 0.04 | 0.02 |
| O29 | 3.22 | 2.66 0.00 1.81 | 0.10 | 0.00 |
| Al73 | 3.23 | −2.37 −1.68 1.41 | 0.04 | 0.00 |
| O43 | 3.23 | 0.07 0.00 −3.23 | 0.12 | −0.02 |
| Al76 | 3.24 | −2.38 1.68 1.42 | 0.03 | 0.00 |
| Al78 | 3.25 | 0.08 3.25 −0.02 | 0.05 | 0.00 |
| Al79 | 3.25 | 0.08 −3.25 −0.01 | 0.04 | 0.00 |
| Al57 | 3.27 | 2.42 −1.68 1.41 | 0.04 | 0.00 |

VASP's levels round the last filled one were these, in eV.

```
 spin component 1
 k-point     1 :       0.1880   -0.1470   -0.2920
  band No.  band energies     occupation
    272       2.6086      1.00000
    273       2.6378      1.00000
    274       2.6895      1.00000
    275       2.7405      1.00000
    276       2.7778      1.00000
    277       2.8337      1.00000
    278       7.9951      0.00000
    279       8.0348      0.00000
    280       8.1182      0.00000
    281       8.2703      0.00000
    282       8.6003      0.00000
    283       8.7194      0.00000
 spin component 2
 k-point     1 :       0.1880   -0.1470   -0.2920
  band No.  band energies     occupation
    243       2.6630      1.00000
    244       2.7492      1.00000
    245       2.7793      1.00000
    246       2.8667      1.00000
    247       2.9021      0.99428
    248       2.9084      0.98138
    249       2.9658      0.02434
    250       8.1635      0.00000
    251       8.2716      0.00000
    252       8.3512      0.00000
    253       8.3802      0.00000
    254       8.3893      0.00000
```

The mean potential at the atoms differs from the perfect cell's so that +0.109 eV is added to each, and the perfect cell's highest filled level, 2.980 eV, is taken away. The shares are from VASP's projections on the atoms.

| Spin | Band | Level (eV) | Filling | Atoms spanned | Largest shares |
|---|---|---|---|---|---|
| up | 277 | −0.04 | 1.00 | 18.5 | O10 14%, O7 11%, O32 6% |
| up | 278 | 5.12 | 0.00 | 3 | Gd95 56%, Gd93 12%, Gd94 7% |
| down | 248 | 0.04 | 0.98 | 18 | O35 11%, O4 9%, O38 8% |
| down | 249 | 0.10 | 0.02 | 19.5 | O38 14%, O35 8%, O4 8% |

The orbital that holds the hole, or part of it, spans 19.5 atoms and lies near the valence band's edge, so the hole has gone to the band. From this start the defect doesn't localise that carrier, so this isn't counted as a charge state of its own. The carrier is taken as free, which leaves out any weaker binding.

##### Charge −1

VASP printed this energy after each step of the relaxation, in eV, and then these last iterations.

```
   1 F= -.10231518E+04 E0= -.10231518E+04  d E =-.623143E-28  mag=    28.0000
   1 F= -.10225683E+04 E0= -.10225683E+04  d E =-.102257E+04  mag=    28.0000
   2 F= -.10235945E+04 E0= -.10235945E+04  d E =-.102359E+04  mag=    28.0000
   3 F= -.10234489E+04 E0= -.10234489E+04  d E =-.102345E+04  mag=    28.0000
   4 F= -.10236194E+04 E0= -.10236194E+04  d E =-.102362E+04  mag=    28.0000
   5 F= -.10235827E+04 E0= -.10235827E+04  d E =-.102358E+04  mag=    28.0000
   6 F= -.10236163E+04 E0= -.10236163E+04  d E =-.102362E+04  mag=    28.0000
   7 F= -.10236178E+04 E0= -.10236178E+04  d E =-.102362E+04  mag=    28.0000
   8 F= -.10236260E+04 E0= -.10236260E+04  d E =-.102363E+04  mag=    28.0000
   9 F= -.10236229E+04 E0= -.10236229E+04  d E =-.102362E+04  mag=    28.0000
  10 F= -.10236274E+04 E0= -.10236274E+04  d E =-.102363E+04  mag=    28.0000
  11 F= -.10236170E+04 E0= -.10236170E+04  d E =-.102362E+04  mag=    28.0000
  12 F= -.10236277E+04 E0= -.10236277E+04  d E =-.102363E+04  mag=    28.0000
  13 F= -.10236048E+04 E0= -.10236048E+04  d E =-.102360E+04  mag=    28.0000
  14 F= -.10236286E+04 E0= -.10236286E+04  d E =-.102363E+04  mag=    28.0000
  15 F= -.10236223E+04 E0= -.10236223E+04  d E =-.102362E+04  mag=    28.0000
   1 F= -.10236225E+04 E0= -.10236225E+04  d E =-.216392E-34  mag=    28.0000

       N       E                     dE             d eps       ncg     rms          rms(c)
DAV:   1    -0.102362238124E+04   -0.10236E+04   -0.29343E-03  1328   0.107E+00    0.148E-01
DAV:   2    -0.102362249867E+04   -0.11743E-03   -0.17517E-03  1160   0.222E-01    0.138E-01
DAV:   3    -0.102362248029E+04    0.18387E-04   -0.22564E-04   696   0.133E-01    0.138E-01
DAV:   4    -0.102362247612E+04    0.41635E-05   -0.14387E-04   768   0.735E-02
   1 F= -.10236225E+04 E0= -.10236225E+04  d E =-.216392E-34  mag=    28.0000

  free  energy   TOTEN  =     -1023.62247612 eV
  energy  without entropy=    -1023.62247612  energy(sigma->0) =    -1023.62247612
```

At this charge every ion could keep its nominal one. It started from the perfect crystal's positions, slightly shaken. In 17 steps F fell by 0.47 eV, E0 ended at −1023.6225 eV, and the largest force ended at 0.305 eV/Å. The cell's moment is 28.00 μB, against 28.00 without the defect. The relaxation and the second sampling of k took 76 min of wall time on 16 CPU cores.

Its atoms are O 1 to 56, Al 57 to 88, K 89 to 91 and Gd 92 to 95. These are the relaxed atoms nearest to the defect, and any others that moved far, with the moments that VASP found in their spheres.

| Atom | From the defect (Å) | Offset x, y, z (Å) | Moved (Å) | Moment (μB) |
|---|---|---|---|---|
| O42 | 2.74 | 1.66 2.18 −0.07 | 0.02 | 0.00 |
| O38 | 2.74 | −0.73 2.27 1.36 | 0.02 | 0.00 |
| O31 | 2.74 | 1.66 −2.18 −0.07 | 0.02 | 0.00 |
| O35 | 2.75 | −0.73 −2.27 1.36 | 0.02 | 0.00 |
| O39 | 2.78 | −0.73 2.28 −1.40 | 0.02 | 0.00 |
| O34 | 2.78 | −0.73 −2.29 −1.40 | 0.02 | 0.00 |
| O1 | 2.96 | −2.35 0.00 1.81 | 0.07 | −0.01 |
| O29 | 3.21 | 2.65 0.00 1.81 | 0.09 | −0.01 |
| Al76 | 3.22 | −2.36 1.68 1.41 | 0.05 | 0.00 |
| Al73 | 3.23 | −2.36 −1.69 1.41 | 0.05 | 0.00 |
| O43 | 3.23 | 0.04 0.00 −3.23 | 0.11 | −0.02 |
| Al78 | 3.23 | 0.08 3.23 0.00 | 0.05 | 0.00 |
| Al79 | 3.24 | 0.09 −3.23 0.01 | 0.05 | 0.00 |
| Al60 | 3.27 | 2.42 1.68 1.41 | 0.05 | 0.00 |

VASP's levels round the last filled one were these, in eV.

```
 spin component 1
 k-point     1 :       0.1880   -0.1470   -0.2920
  band No.  band energies     occupation
    272       2.7459      1.00000
    273       2.7752      1.00000
    274       2.8738      1.00000
    275       2.9013      1.00000
    276       2.9118      1.00000
    277       2.9703      1.00000
    278       8.0079      0.00000
    279       8.0223      0.00000
    280       8.0767      0.00000
    281       8.2168      0.00000
    282       8.5523      0.00000
    283       8.6816      0.00000
 spin component 2
 k-point     1 :       0.1880   -0.1470   -0.2920
  band No.  band energies     occupation
    244       2.7446      1.00000
    245       2.7741      1.00000
    246       2.8719      1.00000
    247       2.8972      1.00000
    248       2.9073      1.00000
    249       2.9558      1.00000
    250       8.1284      0.00000
    251       8.2371      0.00000
    252       8.3156      0.00000
    253       8.3548      0.00000
    254       8.3716      0.00000
    255       8.3824      0.00000
```

The mean potential at the atoms differs from the perfect cell's so that +0.080 eV is added to each, and the perfect cell's highest filled level, 2.980 eV, is taken away. The shares are from VASP's projections on the atoms.

| Spin | Band | Level (eV) | Filling | Atoms spanned | Largest shares |
|---|---|---|---|---|---|
| up | 277 | 0.07 | 1.00 | 17.6 | O35 15%, O38 10%, O13 7% |
| up | 278 | 5.11 | 0.00 | 3.2 | Gd93 39%, Gd95 39%, Gd94 5% |
| down | 249 | 0.06 | 1.00 | 15.4 | O35 17%, O38 11%, O13 7% |
| down | 250 | 5.23 | 0.00 | 4.3 | Gd95 38%, Gd93 27%, Gd94 11% |

VASP's potentials at the atoms were these, in eV.

```
       1 -73.9280       2 -74.0486       3 -73.3687       4 -73.2084       5 -73.6491
       6 -73.6075       7 -73.2454       8 -73.4300       9 -73.4095      10 -73.2433
      11 -73.6253      12 -73.6265      13 -73.2157      14 -73.3905      15 -74.3096
      16 -74.4398      17 -73.7323      18 -73.9159      19 -73.6181      20 -73.6520
      21 -73.8265      22 -73.8143      23 -73.7827      24 -73.8576      25 -73.6630
      26 -73.6110      27 -73.8884      28 -73.7706      29 -74.0740      30 -73.9788
      31 -73.2799      32 -73.2954      33 -73.5991      34 -73.4549      35 -73.1109
      36 -73.4327      37 -73.4325      38 -73.1272      39 -73.4701      40 -73.5905
      41 -73.2753      42 -73.2577      43 -74.3810      44 -74.3829      45 -73.7173
      46 -73.8556      47 -73.5416      48 -73.5421      49 -73.8307      50 -73.7165
      51 -73.7102      52 -73.8521      53 -73.5711      54 -73.5148      55 -73.8354
      56 -73.7397      57 -76.8984      58 -76.8928      59 -76.8953      60 -76.8889
      61 -76.9514      62 -77.0017      63 -76.9926      64 -76.9648      65 -77.1429
      66 -77.2340      67 -77.2179      68 -77.1572      69 -77.1185      70 -77.1831
      71 -77.1738      72 -77.1209      73 -76.7685      74 -76.9119      75 -76.9005
      76 -76.7868      77 -77.0128      78 -76.8557      79 -76.8575      80 -77.0234
      81 -77.1361      82 -77.1897      83 -77.1850      84 -77.1407      85 -77.0948
      86 -77.1613      87 -77.1421      88 -77.1204      89 -11.2471      90 -11.2468
      91 -11.2476      92 -48.2888      93 -48.3267      94 -48.3374      95 -48.3556
```

The point-charge model gives +0.152 eV for the images. Beyond 4.84 Å the 54 far atoms' potentials differ from the model's by +0.057 V, with a scatter of 0.038 V. So E_corr = 0.152 − (−1)(0.057) = +0.209 eV.

E_defect − E_perfect = −1023.6225 − (−1037.3774) = 13.755 eV.

With the second sampling of k the same atoms gave this.

```
   1 F= -.10236502E+04 E0= -.10236502E+04  d E =-.309463E-42  mag=    28.0000
```

There the difference is −1023.6502 − (−1037.4058) = 13.756 eV. The error bar is √(0.001² + 0.038² + 0.012²), which is rounded to 0.04 eV.

Against the pure elements, with E_F = 0, E_f = 13.755 + (0.209) + (−5.710) + (−1)(3.011) = 5.24 ± 0.04 eV. It becomes 5.24 + (−2.90) = 2.34 eV when O-rich and 5.24 + (−0.07) = 5.17 eV when O-poor.

##### Its transition levels

Only charge −1 counts as a state of its own, so no level is found.

#### The K interstitial, from void 3

##### Charge +1

VASP printed this energy after each step of the relaxation, in eV, and then these last iterations.

```
   1 F= -.10492164E+04 E0= -.10492164E+04  d E =-.105571E-31  mag=    28.0000
   1 F= -.10491438E+04 E0= -.10491438E+04  d E =-.104914E+04  mag=    28.0000
   2 F= -.10493777E+04 E0= -.10493777E+04  d E =-.104938E+04  mag=    28.0000
   3 F= -.10493438E+04 E0= -.10493438E+04  d E =-.104934E+04  mag=    28.0000
   4 F= -.10493908E+04 E0= -.10493908E+04  d E =-.104939E+04  mag=    28.0000
   5 F= -.10493969E+04 E0= -.10493969E+04  d E =-.104940E+04  mag=    28.0000
   6 F= -.10493884E+04 E0= -.10493884E+04  d E =-.104939E+04  mag=    28.0000
   7 F= -.10493806E+04 E0= -.10493806E+04  d E =-.104938E+04  mag=    28.0000
   8 F= -.10493756E+04 E0= -.10493756E+04  d E =-.104938E+04  mag=    28.0000
   9 F= -.10493766E+04 E0= -.10493766E+04  d E =-.104938E+04  mag=    28.0000
  10 F= -.10493927E+04 E0= -.10493927E+04  d E =-.104939E+04  mag=    28.0000
  11 F= -.10493856E+04 E0= -.10493856E+04  d E =-.104939E+04  mag=    28.0000
  12 F= -.10493910E+04 E0= -.10493910E+04  d E =-.104939E+04  mag=    28.0000
   1 F= -.10493914E+04 E0= -.10493914E+04  d E =-.114633E-36  mag=    28.0000

       N       E                     dE             d eps       ncg     rms          rms(c)
DAV:   1    -0.104939121796E+04   -0.10494E+04   -0.19194E-03  1248   0.620E-01    0.124E-01
DAV:   2    -0.104939133773E+04   -0.11977E-03   -0.14511E-03  1216   0.131E-01    0.189E-01
DAV:   3    -0.104939135936E+04   -0.21634E-04   -0.21745E-04   744   0.955E-02    0.202E-01
DAV:   4    -0.104939137645E+04   -0.17089E-04   -0.99137E-05   640   0.521E-02
   1 F= -.10493914E+04 E0= -.10493914E+04  d E =-.114633E-36  mag=    28.0000

  free  energy   TOTEN  =     -1049.39137645 eV
  energy  without entropy=    -1049.39137645  energy(sigma->0) =    -1049.39137645
```

At this charge every ion could keep its nominal one. It started from PET-OMat's structure, slightly shaken. In 14 steps F fell by 0.17 eV, E0 ended at −1049.3914 eV, and the largest force ended at 0.383 eV/Å. The cell's moment is 28.00 μB, against 28.00 without the defect. The relaxation and the second sampling of k took 55 min of wall time on 16 CPU cores.

Its atoms are O 1 to 56, Al 57 to 88, K 89 to 93 and Gd 94 to 97. These are the relaxed atoms nearest to the defect, and any others that moved far, with the moments that VASP found in their spheres.

| Atom | From the defect (Å) | Offset x, y, z (Å) | Moved (Å) | Moment (μB) |
|---|---|---|---|---|
| K93 (the defect's) | 0.00 | 0.00 0.00 0.00 |  | 0.00 |
| O31 | 2.62 | −0.87 −2.17 1.19 | 0.01 | 0.00 |
| O42 | 2.63 | −0.88 2.18 1.19 | 0.01 | 0.00 |
| O49 | 2.71 | −0.72 −2.09 −1.57 | 0.02 | −0.01 |
| O52 | 2.72 | −0.72 2.10 −1.57 | 0.02 | −0.01 |
| O6 | 2.75 | 1.59 −2.24 −0.14 | 0.03 | 0.00 |
| O11 | 2.76 | 1.58 2.25 −0.14 | 0.03 | 0.00 |
| O15 | 2.85 | 2.19 0.01 −1.82 | 0.14 | −0.01 |
| K89 | 2.91 | 2.54 0.00 1.42 | 0.28 | 0.00 |
| O29 | 2.94 | 0.03 0.01 2.94 | 0.09 | −0.01 |
| K91 | 3.01 | −2.72 0.00 1.29 | 0.20 | 0.00 |
| O43 | 3.06 | −2.45 0.01 −1.83 | 0.10 | −0.01 |
| Gd94 | 3.15 | 0.02 0.01 −3.15 | 0.12 | 6.80 |
| Al69 | 3.20 | −0.02 −3.19 −0.15 | 0.06 | 0.00 |

These pairs are much closer than any of their kind in the perfect crystal: K–K at 2.91 Å, K–K at 3.01 Å and Gd–K at 3.15 Å.

VASP's levels round the last filled one were these, in eV.

```
 spin component 1
 k-point     1 :       0.1880   -0.1470   -0.2920
  band No.  band energies     occupation
    278       2.8102      1.00000
    279       2.8465      1.00000
    280       2.9235      1.00000
    281       2.9730      1.00000
    282       2.9928      1.00000
    283       3.0386      1.00000
    284       8.0141      0.00000
    285       8.0676      0.00000
    286       8.2346      0.00000
    287       8.2924      0.00000
    288       8.6450      0.00000
    289       8.7795      0.00000
 spin component 2
 k-point     1 :       0.1880   -0.1470   -0.2920
  band No.  band energies     occupation
    250       2.8083      1.00000
    251       2.8448      1.00000
    252       2.9218      1.00000
    253       2.9682      1.00000
    254       2.9890      1.00000
    255       3.0246      1.00000
    256       8.2434      0.00000
    257       8.3781      0.00000
    258       8.4301      0.00000
    259       8.4540      0.00000
    260       8.4723      0.00000
    261       8.5017      0.00000
```

The mean potential at the atoms differs from the perfect cell's so that −0.060 eV is added to each, and the perfect cell's highest filled level, 2.980 eV, is taken away. The shares are from VASP's projections on the atoms.

| Spin | Band | Level (eV) | Filling | Atoms spanned | Largest shares |
|---|---|---|---|---|---|
| up | 283 | 0.00 | 1.00 | 20.5 | O7 13%, O41 8%, O10 8% |
| up | 284 | 4.97 | 0.00 | 3.9 | Gd94 43%, Gd96 26%, O43 5% |
| up | 285 | 5.03 | 0.00 | 2.2 | Gd96 67%, Gd94 13%, O15 4% |
| down | 255 | −0.02 | 1.00 | 18.4 | O7 14%, O41 8%, O10 8% |
| down | 256 | 5.20 | 0.00 | 2.7 | Gd96 57%, Gd94 20%, Gd97 4% |

VASP's potentials at the atoms were these, in eV.

```
       1 -74.0665       2 -73.8539       3 -73.3044       4 -73.1257       5 -73.4233
       6 -73.5359       7 -73.0970       8 -73.2685       9 -73.2519      10 -73.1029
      11 -73.5200      12 -73.4093      13 -73.0863      14 -73.2986      15 -74.3444
      16 -74.1871      17 -73.6575      18 -73.7544      19 -73.5076      20 -73.5154
      21 -73.7357      22 -73.5676      23 -73.5703      24 -73.7439      25 -73.5162
      26 -73.4872      27 -73.7525      28 -73.6373      29 -73.8753      30 -73.8296
      31 -73.3603      32 -73.0883      33 -73.4534      34 -73.4184      35 -73.1884
      36 -73.2201      37 -73.1923      38 -73.1864      39 -73.4127      40 -73.4238
      41 -73.0877      42 -73.3861      43 -74.1268      44 -74.1155      45 -73.6271
      46 -73.6397      47 -73.4479      48 -73.5475      49 -73.7188      50 -73.6466
      51 -73.6207      52 -73.7009      53 -73.5453      54 -73.4430      55 -73.6233
      56 -73.6289      57 -76.7294      58 -76.6667      59 -76.6558      60 -76.7398
      61 -76.7605      62 -76.7749      63 -76.7801      64 -76.7603      65 -77.0497
      66 -76.9206      67 -76.9224      68 -77.0393      69 -77.0023      70 -76.9371
      71 -76.9350      72 -77.0044      73 -76.8242      74 -76.6746      75 -76.6688
      76 -76.8080      77 -76.7710      78 -76.8117      79 -76.7943      80 -76.7736
      81 -76.9586      82 -76.9468      83 -76.9296      84 -76.9516      85 -76.9296
      86 -76.9784      87 -76.9890      88 -76.9119      89 -11.2293      90 -10.9782
      91 -11.2294      92 -10.9703      93 -11.9290      94 -48.1236      95 -48.0997
      96 -48.2816      97 -48.1748
```

The point-charge model gives +0.152 eV for the images. Beyond 4.84 Å the 50 far atoms' potentials differ from the model's by −0.035 V, with a scatter of 0.047 V. So E_corr = 0.152 − (+1)(−0.035) = +0.186 eV.

E_defect − E_perfect = −1049.3914 − (−1037.3774) = −12.014 eV.

With the second sampling of k the same atoms gave this.

```
   1 F= -.10494192E+04 E0= -.10494192E+04  d E =-.744740E-17  mag=    28.0000
```

There the difference is −1049.4192 − (−1037.4058) = −12.013 eV. The error bar is √(0.001² + 0.047² + 0.011²), which is rounded to 0.05 eV.

Against the pure elements, with E_F = 0, E_f = −12.014 + (0.186) − (−5.710) + (+1)(3.011) = −3.11 ± 0.05 eV. It becomes −3.11 − (−2.90) = −0.20 eV when O-rich and −3.11 − (−0.07) = −3.04 eV when O-poor.

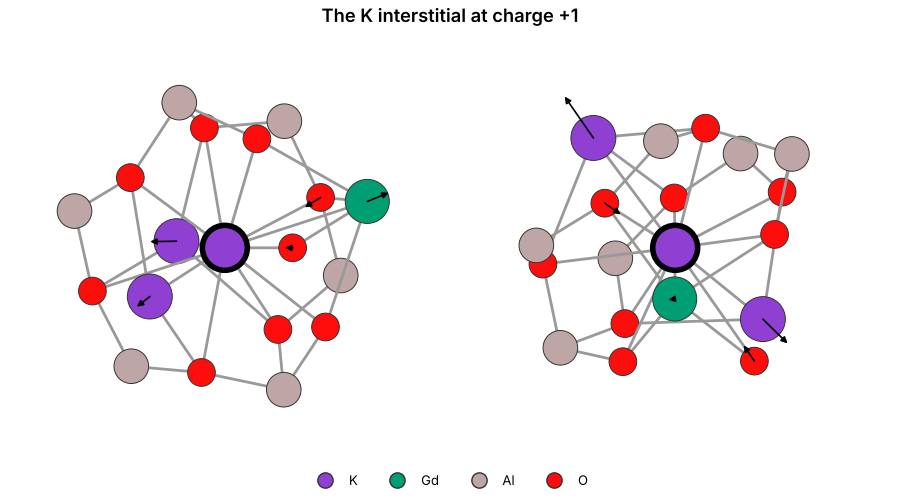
The relaxed atoms within 3.4 Å of the K interstitial at charge +1, in two views. The defect's own atom has a thick black ring. An arrow starts at an atom's new place and shows the move that brought it there, 4 times enlarged, where that is over 0.1 Å.

##### Charge 0

VASP printed this energy after each step of the relaxation, in eV, and then these last iterations.

```
   1 F= -.10401935E+04 E0= -.10401934E+04  d E =-.247512E-03  mag=    29.0000
   1 F= -.10415778E+04 E0= -.10415778E+04  d E =-.104158E+04  mag=    29.0000
   2 F= -.10415290E+04 E0= -.10415290E+04  d E =-.104153E+04  mag=    29.0000
   3 F= -.10418156E+04 E0= -.10418156E+04  d E =-.104182E+04  mag=    29.0000
   4 F= -.10419123E+04 E0= -.10419123E+04  d E =-.104191E+04  mag=    29.0000
   5 F= -.10419708E+04 E0= -.10419708E+04  d E =-.104197E+04  mag=    29.0000
   6 F= -.10419608E+04 E0= -.10419608E+04  d E =-.104196E+04  mag=    29.0000
   7 F= -.10420190E+04 E0= -.10420190E+04  d E =-.104202E+04  mag=    29.0000
   8 F= -.10420050E+04 E0= -.10420050E+04  d E =-.104201E+04  mag=    29.0000
   9 F= -.10420453E+04 E0= -.10420453E+04  d E =-.104205E+04  mag=    29.0000
  10 F= -.10420216E+04 E0= -.10420216E+04  d E =-.104202E+04  mag=    29.0000
  11 F= -.10420594E+04 E0= -.10420594E+04  d E =-.104206E+04  mag=    29.0000
  12 F= -.10420440E+04 E0= -.10420440E+04  d E =-.104204E+04  mag=    29.0000
  13 F= -.10420590E+04 E0= -.10420590E+04  d E =-.104206E+04  mag=    29.0000
  14 F= -.10420563E+04 E0= -.10420563E+04  d E =-.104206E+04  mag=    29.0000
  15 F= -.10420301E+04 E0= -.10420301E+04  d E =-.104203E+04  mag=    29.0000
  16 F= -.10420629E+04 E0= -.10420629E+04  d E =-.104206E+04  mag=    29.0000
  17 F= -.10420581E+04 E0= -.10420581E+04  d E =-.104206E+04  mag=    29.0000
  18 F= -.10420576E+04 E0= -.10420576E+04  d E =-.104206E+04  mag=    29.0000
   1 F= -.10420630E+04 E0= -.10420630E+04  d E =-.712835E-36  mag=    29.0000

       N       E                     dE             d eps       ncg     rms          rms(c)
DAV:   1    -0.104206301561E+04   -0.10421E+04   -0.49299E-04   776   0.115E-01    0.511E-02
DAV:   2    -0.104206303205E+04   -0.16444E-04   -0.16347E-04   712   0.891E-02    0.283E-02
DAV:   3    -0.104206304220E+04   -0.10149E-04   -0.10273E-04   664   0.556E-02
   1 F= -.10420630E+04 E0= -.10420630E+04  d E =-.712835E-36  mag=    29.0000

  free  energy   TOTEN  =     -1042.06304220 eV
  energy  without entropy=    -1042.06304220  energy(sigma->0) =    -1042.06304220
```

It has 1 electron more than the nominal charges would give. It started from PET-OMat's structure, with the bonds round one or two ions bent to hold the extra charge, slightly shaken. In 20 steps F fell by 1.87 eV, E0 ended at −1042.0630 eV, and the largest force ended at 0.268 eV/Å. The cell's moment is 29.00 μB, against 28.00 without the defect. The relaxation and the second sampling of k took 107 min of wall time on 16 CPU cores.

Its atoms are O 1 to 56, Al 57 to 88, K 89 to 93 and Gd 94 to 97. These are the relaxed atoms nearest to the defect, and any others that moved far, with the moments that VASP found in their spheres.

| Atom | From the defect (Å) | Offset x, y, z (Å) | Moved (Å) | Moment (μB) |
|---|---|---|---|---|
| K93 (the defect's) | 0.00 | 0.00 0.00 0.00 |  | 0.02 |
| O42 | 2.66 | −0.85 2.18 1.27 | 0.01 | 0.00 |
| O31 | 2.66 | −0.85 −2.18 1.27 | 0.01 | 0.00 |
| O52 | 2.70 | −0.74 2.12 −1.48 | 0.06 | 0.01 |
| O49 | 2.70 | −0.74 −2.13 −1.48 | 0.06 | 0.01 |
| O11 | 2.76 | 1.60 2.25 −0.06 | 0.04 | 0.00 |
| O6 | 2.76 | 1.60 −2.25 −0.07 | 0.04 | 0.00 |
| O15 | 2.92 | 2.39 0.00 −1.67 | 0.16 | −0.01 |
| K89 | 2.93 | 2.53 0.00 1.48 | 0.25 | 0.01 |
| O29 | 3.01 | 0.06 0.00 3.01 | 0.09 | −0.01 |
| K91 | 3.01 | −2.69 0.00 1.35 | 0.20 | 0.01 |
| Al72 | 3.20 | −0.01 3.20 −0.08 | 0.06 | 0.00 |
| Al69 | 3.20 | −0.01 −3.20 −0.08 | 0.06 | 0.00 |
| Gd94 | 3.25 | 0.31 0.00 −3.23 | 0.41 | 7.08 |
| O43 | 3.30 | −2.96 0.00 −1.47 | 0.57 | 0.02 |

These pairs are much closer than any of their kind in the perfect crystal: K–K at 2.93 Å, K–K at 3.01 Å and Gd–K at 3.25 Å.

VASP's levels round the last filled one were these, in eV.

```
 spin component 1
 k-point     1 :       0.1880   -0.1470   -0.2920
  band No.  band energies     occupation
    279       2.8215      1.00000
    280       2.8532      1.00000
    281       2.9043      1.00000
    282       2.9264      1.00000
    283       2.9825      1.00000
    284       6.9586      1.00000
    285       8.2131      0.00000
    286       8.2201      0.00000
    287       8.4206      0.00000
    288       8.7720      0.00000
    289       8.8041      0.00000
    290       8.8287      0.00000
 spin component 2
 k-point     1 :       0.1880   -0.1470   -0.2920
  band No.  band energies     occupation
    250       2.7885      1.00000
    251       2.8220      1.00000
    252       2.8540      1.00000
    253       2.9000      1.00000
    254       2.9237      1.00000
    255       2.9700      1.00000
    256       8.3237      0.00000
    257       8.4677      0.00000
    258       8.5253      0.00000
    259       8.5606      0.00000
    260       8.5701      0.00000
    261       8.6022      0.00000
```

The mean potential at the atoms differs from the perfect cell's so that −0.044 eV is added to each, and the perfect cell's highest filled level, 2.980 eV, is taken away. The shares are from VASP's projections on the atoms.

| Spin | Band | Level (eV) | Filling | Atoms spanned | Largest shares |
|---|---|---|---|---|---|
| up | 284 | 3.94 | 1.00 | 2.2 | Gd94 66%, O43 7%, K93 3% |
| up | 285 | 5.19 | 0.00 | 2.8 | Gd95 56%, Gd97 21%, O44 4% |
| down | 255 | −0.05 | 1.00 | 18.6 | O41 14%, O32 10%, O7 9% |
| down | 256 | 5.30 | 0.00 | 3.7 | Gd95 42%, Gd97 30%, Gd96 7% |

E_defect − E_perfect = −1042.0630 − (−1037.3774) = −4.686 eV.

With the second sampling of k the same atoms gave this.

```
   1 F= -.10420923E+04 E0= -.10420923E+04  d E =-.125686E-20  mag=    29.0000
```

There the difference is −1042.0923 − (−1037.4058) = −4.686 eV. The error bar is √(0.001² + 0.006²), which is rounded to 0.01 eV.

Against the pure elements, with E_F = 0, E_f = −4.686 − (−5.710) = 1.02 ± 0.01 eV. It becomes 1.02 − (−2.90) = 3.93 eV when O-rich and 1.02 − (−0.07) = 1.10 eV when O-poor.

##### Charge −1

VASP printed this energy after each step of the relaxation, in eV, and then these last iterations.

```
   1 F= -.10318272E+04 E0= -.10318272E+04  d E =-.479127E-04  mag=    30.0000
   1 F= -.10327147E+04 E0= -.10327147E+04  d E =-.103271E+04  mag=    30.0000
   2 F= -.10337043E+04 E0= -.10337043E+04  d E =-.103370E+04  mag=    30.0000
   3 F= -.10338416E+04 E0= -.10338416E+04  d E =-.103384E+04  mag=    30.0000
   4 F= -.10339432E+04 E0= -.10339432E+04  d E =-.103394E+04  mag=    30.0000
   5 F= -.10341156E+04 E0= -.10341156E+04  d E =-.103412E+04  mag=    30.0000
   6 F= -.10344340E+04 E0= -.10344340E+04  d E =-.103443E+04  mag=    30.0000
   7 F= -.10343363E+04 E0= -.10343363E+04  d E =-.103434E+04  mag=    30.0000
   8 F= -.10345662E+04 E0= -.10345662E+04  d E =-.103457E+04  mag=    30.0000
   9 F= -.10345378E+04 E0= -.10345378E+04  d E =-.103454E+04  mag=    30.0000
  10 F= -.10346030E+04 E0= -.10346030E+04  d E =-.103460E+04  mag=    30.0000
  11 F= -.10345810E+04 E0= -.10345810E+04  d E =-.103458E+04  mag=    30.0000
  12 F= -.10346284E+04 E0= -.10346284E+04  d E =-.103463E+04  mag=    30.0000
  13 F= -.10345937E+04 E0= -.10345937E+04  d E =-.103459E+04  mag=    30.0000
  14 F= -.10346291E+04 E0= -.10346291E+04  d E =-.103463E+04  mag=    30.0000
  15 F= -.10346038E+04 E0= -.10346038E+04  d E =-.103460E+04  mag=    30.0000
  16 F= -.10346322E+04 E0= -.10346322E+04  d E =-.103463E+04  mag=    30.0000
  17 F= -.10346110E+04 E0= -.10346110E+04  d E =-.103461E+04  mag=    30.0000
  18 F= -.10346300E+04 E0= -.10346300E+04  d E =-.103463E+04  mag=    30.0000
  19 F= -.10345933E+04 E0= -.10345933E+04  d E =-.103459E+04  mag=    30.0000
   1 F= -.10346342E+04 E0= -.10346342E+04  d E =-.366419E-14  mag=    30.0000

       N       E                     dE             d eps       ncg     rms          rms(c)
DAV:   1    -0.103463411051E+04   -0.10346E+04   -0.46740E-03   872   0.318E-01    0.269E-01
DAV:   2    -0.103463417420E+04   -0.63684E-04   -0.65392E-04   760   0.156E-01    0.189E-01
DAV:   3    -0.103463421459E+04   -0.40395E-04   -0.40345E-04   664   0.117E-01
   1 F= -.10346342E+04 E0= -.10346342E+04  d E =-.366419E-14  mag=    30.0000

  free  energy   TOTEN  =     -1034.63421459 eV
  energy  without entropy=    -1034.63421459  energy(sigma->0) =    -1034.63421459
```

It has 2 electrons more than the nominal charges would give. It started from PET-OMat's structure, with the bonds round one or two ions bent to hold the extra charge, slightly shaken. In 21 steps F fell by 2.81 eV, E0 ended at −1034.6342 eV, and the largest force ended at 0.342 eV/Å. The cell's moment is 30.00 μB, against 28.00 without the defect. The relaxation and the second sampling of k took 167 min of wall time on 16 CPU cores.

Its atoms are O 1 to 56, Al 57 to 88, K 89 to 93 and Gd 94 to 97. These are the relaxed atoms nearest to the defect, and any others that moved far, with the moments that VASP found in their spheres.

| Atom | From the defect (Å) | Offset x, y, z (Å) | Moved (Å) | Moment (μB) |
|---|---|---|---|---|
| K93 (the defect's) | 0.00 | 0.00 0.00 0.00 |  | 0.01 |
| O49 | 2.66 | −0.75 −2.08 −1.48 | 0.07 | 0.01 |
| O52 | 2.66 | −0.75 2.08 −1.48 | 0.07 | 0.01 |
| O31 | 2.66 | −0.86 −2.18 1.27 | 0.03 | 0.00 |
| O42 | 2.67 | −0.86 2.18 1.27 | 0.03 | 0.00 |
| O6 | 2.73 | 1.59 −2.22 −0.05 | 0.08 | 0.00 |
| O11 | 2.73 | 1.59 2.22 −0.05 | 0.08 | 0.00 |
| K89 | 2.93 | 2.53 0.00 1.48 | 0.25 | 0.01 |
| O15 | 2.94 | 2.43 0.00 −1.66 | 0.20 | 0.00 |
| K91 | 2.99 | −2.67 0.00 1.35 | 0.19 | 0.01 |
| O29 | 3.00 | 0.05 0.00 3.00 | 0.09 | −0.01 |
| Al72 | 3.19 | −0.02 3.19 −0.08 | 0.06 | 0.00 |
| Al69 | 3.19 | −0.02 −3.19 −0.08 | 0.06 | 0.00 |
| Al57 | 3.26 | −0.05 −1.72 2.77 | 0.04 | 0.00 |
| Gd94 | 3.28 | 0.32 0.00 −3.26 | 0.42 | 7.09 |
| O43 | 3.29 | −2.94 0.00 −1.47 | 0.58 | 0.01 |
| O44 | 6.91 | −1.79 −6.48 −1.60 | 0.73 | 0.03 |

These pairs are much closer than any of their kind in the perfect crystal: K–K at 2.93 Å, K–K at 2.99 Å and Gd–K at 3.28 Å.

VASP's levels round the last filled one were these, in eV.

```
 spin component 1
 k-point     1 :       0.1880   -0.1470   -0.2920
  band No.  band energies     occupation
    280       2.8288      1.00000
    281       2.8544      1.00000
    282       2.8830      1.00000
    283       2.9378      1.00000
    284       6.9152      1.00000
    285       6.9764      1.00000
    286       8.4310      0.00000
    287       8.5153      0.00000
    288       8.7279      0.00000
    289       8.7971      0.00000
    290       8.8747      0.00000
    291       8.9193      0.00000
 spin component 2
 k-point     1 :       0.1880   -0.1470   -0.2920
  band No.  band energies     occupation
    250       2.7758      1.00000
    251       2.8091      1.00000
    252       2.8317      1.00000
    253       2.8532      1.00000
    254       2.8806      1.00000
    255       2.9279      1.00000
    256       8.3832      0.00000
    257       8.5688      0.00000
    258       8.6472      0.00000
    259       8.6531      0.00000
    260       8.6784      0.00000
    261       8.7125      0.00000
```

The mean potential at the atoms differs from the perfect cell's so that −0.027 eV is added to each, and the perfect cell's highest filled level, 2.980 eV, is taken away. The shares are from VASP's projections on the atoms.

| Spin | Band | Level (eV) | Filling | Atoms spanned | Largest shares |
|---|---|---|---|---|---|
| up | 284 | 3.91 | 1.00 | 4.3 | Gd95 35%, Gd94 33%, O44 6% |
| up | 285 | 3.97 | 1.00 | 4.1 | Gd94 36%, Gd95 33%, O44 5% |
| up | 286 | 5.42 | 0.00 | 2.9 | Gd96 57%, Gd94 12%, O15 4% |
| down | 255 | −0.08 | 1.00 | 32.1 | O33 8%, O39 6%, O41 5% |
| down | 256 | 5.38 | 0.00 | 3 | Gd96 57%, Gd94 6%, Gd97 5% |

VASP's potentials at the atoms were these, in eV.

```
       1 -73.9749       2 -73.7518       3 -73.4233       4 -73.2520       5 -73.5204
       6 -73.6552       7 -73.2808       8 -73.3192       9 -73.3345      10 -73.2701
      11 -73.6444      12 -73.5347      13 -73.2627      14 -73.4127      15 -74.3976
      16 -74.1639      17 -73.8082      18 -73.7226      19 -73.5772      20 -73.6086
      21 -73.8237      22 -73.6791      23 -73.6948      24 -73.8086      25 -73.5957
      26 -73.5943      27 -73.7439      28 -73.7735      29 -73.9530      30 -73.7667
      31 -73.5349      32 -73.2397      33 -73.2419      34 -73.3208      35 -73.3200
      36 -73.3382      37 -73.3463      38 -73.3049      39 -73.3092      40 -73.2550
      41 -73.2508      42 -73.5255      43 -73.8272      44 -73.7086      45 -73.6638
      46 -73.6277      47 -73.4845      48 -73.5380      49 -73.6630      50 -73.6330
      51 -73.6512      52 -73.6438      53 -73.5063      54 -73.5014      55 -73.6415
      56 -73.6498      57 -76.9312      58 -76.7877      59 -76.7964      60 -76.9220
      61 -76.9527      62 -76.9555      63 -76.9673      64 -76.9358      65 -77.2188
      66 -77.0266      67 -77.0394      68 -77.2024      69 -77.1386      70 -77.0921
      71 -77.1055      72 -77.1233      73 -76.8913      74 -76.7179      75 -76.7293
      76 -76.8762      77 -76.8761      78 -76.9107      79 -76.9230      80 -76.8622
      81 -77.0005      82 -76.9615      83 -76.9725      84 -76.9901      85 -77.0030
      86 -76.9859      87 -77.0088      88 -76.9883      89 -11.3599      90 -11.0627
      91 -11.3223      92 -11.0119      93 -12.0783      94 -46.9908      95 -47.0409
      96 -48.0851      97 -47.7562
```

The point-charge model gives +0.152 eV for the images. Beyond 4.84 Å the 52 far atoms' potentials differ from the model's by −0.115 V, with a scatter of 0.206 V. So E_corr = 0.152 − (−1)(−0.115) = +0.037 eV.

E_defect − E_perfect = −1034.6342 − (−1037.3774) = 2.743 eV.

With the second sampling of k the same atoms gave this.

```
   1 F= -.10346657E+04 E0= -.10346657E+04  d E =-.308971E-22  mag=    30.0000
```

There the difference is −1034.6657 − (−1037.4058) = 2.740 eV. The error bar is √(0.003² + 0.206² + 0.006²), which is rounded to 0.21 eV.

Against the pure elements, with E_F = 0, E_f = 2.743 + (0.037) − (−5.710) + (−1)(3.011) = 5.48 ± 0.21 eV. It becomes 5.48 − (−2.90) = 8.38 eV when O-rich and 5.48 − (−0.07) = 5.55 eV when O-poor.

##### Its transition levels

Its lowest states cross where E_F = (1.02 − (−3.11))/1 = 4.13 eV, from +1 to 0 and E_F = (5.48 − (1.02))/1 = 4.45 eV, from 0 to −1.

#### The K-on-Gd antisite, on site Gd1

##### Charge +1

VASP printed this energy after each step of the relaxation, in eV, and then these last iterations.

```
   1 F= -.99399165E+03 E0= -.99399148E+03  d E =-.327797E-03  mag=    23.9971
   1 F= -.99722722E+03 E0= -.99722362E+03  d E =-.720088E-02  mag=    24.0000
   1 F= -.99706194E+03 E0= -.99705643E+03  d E =-.110339E-01  mag=    23.1437
   1 F= -.99763291E+03 E0= -.99762833E+03  d E =-.917441E-02  mag=    24.0000
   1 F= -.99763250E+03 E0= -.99763013E+03  d E =-.475003E-02  mag=    22.0001
   1 F= -.99779824E+03 E0= -.99779647E+03  d E =-.355159E-02  mag=    21.9998
   1 F= -.99774532E+03 E0= -.99774443E+03  d E =-.178610E-02  mag=    22.0001
   1 F= -.99784969E+03 E0= -.99784883E+03  d E =-.170318E-02  mag=    21.9995
   1 F= -.99782697E+03 E0= -.99782641E+03  d E =-.111109E-02  mag=    22.0001
   1 F= -.99786705E+03 E0= -.99786633E+03  d E =-.142970E-02  mag=    22.0001
   1 F= -.99785718E+03 E0= -.99785656E+03  d E =-.123883E-02  mag=    22.0000
   1 F= -.99787090E+03 E0= -.99787038E+03  d E =-.103505E-02  mag=    22.0000
   1 F= -.99775240E+03 E0= -.99775127E+03  d E =-.226937E-02  mag=    22.0137
   1 F= -.99785713E+03 E0= -.99785624E+03  d E =-.177449E-02  mag=    22.0000
   1 F= -.99786818E+03 E0= -.99786740E+03  d E =-.156419E-02  mag=    22.0000
   1 F= -.99467309E+03 E0= -.99467132E+03  d E =-.353488E-02  mag=   -16.0000
   1 F= -.99467319E+03 E0= -.99467167E+03  d E =-.303846E-02  mag=   -16.0000
   1 F= -.99786853E+03 E0= -.99786761E+03  d E =-.184716E-02  mag=    19.9777
   1 F= -.99785534E+03 E0= -.99785421E+03  d E =-.997855E+03  mag=    19.9996
   2 F= -.99786798E+03 E0= -.99786678E+03  d E =-.997868E+03  mag=    20.0002
   3 F= -.99785861E+03 E0= -.99785780E+03  d E =-.997859E+03  mag=    20.0001
   4 F= -.99787015E+03 E0= -.99786910E+03  d E =-.997870E+03  mag=    20.0000
   5 F= -.99784884E+03 E0= -.99784754E+03  d E =-.997849E+03  mag=    20.0000
   6 F= -.99787181E+03 E0= -.99787056E+03  d E =-.997872E+03  mag=    20.0000
   7 F= -.99786843E+03 E0= -.99786740E+03  d E =-.997868E+03  mag=    20.0000
   8 F= -.99786815E+03 E0= -.99786730E+03  d E =-.997868E+03  mag=    20.0000
   9 F= -.99786310E+03 E0= -.99786207E+03  d E =-.997863E+03  mag=    20.0000
  10 F= -.99786942E+03 E0= -.99786833E+03  d E =-.997869E+03  mag=    20.0000
  11 F= -.99785995E+03 E0= -.99785874E+03  d E =-.997860E+03  mag=    20.0000
  12 F= -.99786770E+03 E0= -.99786681E+03  d E =-.997868E+03  mag=    20.0000
   1 F= -.99786799E+03 E0= -.99786716E+03  d E =-.165955E-02  mag=    20.0000

       N       E                     dE             d eps       ncg     rms          rms(c)
DAV:   1    -0.997869623504E+03   -0.99787E+03   -0.19834E-02  1152   0.502E-01    0.785E-01
DAV:   2    -0.997867561334E+03    0.20622E-02   -0.53238E-02  1512   0.450E-01    0.757E-01
DAV:   3    -0.997867958617E+03   -0.39728E-03   -0.39155E-03  1352   0.204E-01    0.616E-01
DAV:   4    -0.997867985663E+03   -0.27047E-04   -0.40983E-04   776   0.671E-02
   1 F= -.99786799E+03 E0= -.99786716E+03  d E =-.165955E-02  mag=    20.0000

  free  energy   TOTEN  =      -997.86798566 eV
  energy  without entropy=     -997.86632611  energy(sigma->0) =     -997.86715589
```

It started from the perfect crystal's positions, with the bonds round one or two ions bent to hold the extra charge, slightly shaken. In 31 steps F fell by 3.88 eV, E0 ended at −997.8672 eV, and the largest force ended at 0.270 eV/Å. The cell's moment is 20.00 μB, against 28.00 without the defect. The last 14 of those steps, a run of their own, and the second sampling of k took 30 min of wall time on 16 CPU cores.

Its atoms are O 1 to 56, Al 57 to 88, K 89 to 93 and Gd 94 to 96. These are the relaxed atoms nearest to the defect, and any others that moved far, with the moments that VASP found in their spheres.

| Atom | From the defect (Å) | Offset x, y, z (Å) | Moved (Å) | Moment (μB) |
|---|---|---|---|---|
| K93 (the defect's) | 0.00 | 0.00 0.00 0.00 | 0.10 | 0.00 |
| O29 | 2.68 | −0.05 0.00 −2.68 | 0.30 | −0.03 |
| O21 | 2.74 | −0.79 −2.25 1.34 | 0.19 | −0.02 |
| O24 | 2.74 | −0.78 2.25 1.34 | 0.19 | 0.01 |
| O45 | 2.75 | 1.48 −2.32 −0.05 | 0.16 | −0.03 |
| O56 | 2.76 | 1.48 2.32 −0.05 | 0.16 | −0.01 |
| O43 | 2.86 | 2.66 0.00 1.05 | 0.31 | −0.01 |
| O20 | 2.91 | −0.87 −2.38 −1.43 | 0.31 | −0.38 |
| O25 | 2.91 | −0.87 2.38 −1.43 | 0.32 | 0.38 |
| O15 | 3.04 | −2.77 0.00 1.26 | 0.34 | −0.01 |
| Al81 | 3.24 | 2.43 −1.71 1.30 | 0.03 | 0.00 |
| Al84 | 3.24 | 2.43 1.71 1.30 | 0.03 | 0.00 |
| Al68 | 3.28 | −2.45 1.71 1.36 | 0.05 | 0.00 |
| Al65 | 3.29 | −2.46 −1.71 1.36 | 0.05 | 0.00 |

VASP's levels round the last filled one were these, in eV.

```
 spin component 1
 k-point     1 :       0.1880   -0.1470   -0.2920
  band No.  band energies     occupation
    265       2.5514      1.00000
    266       2.5570      1.00000
    267       2.5925      1.00000
    268       2.6091      1.00000
    269       2.6559      0.99958
    270       2.6753      0.97548
    271       2.7308      0.02494
    272       3.2123      0.00000
    273       8.1046      0.00000
    274       8.2212      0.00000
    275       8.6579      0.00000
    276       8.7240      0.00000
 spin component 2
 k-point     1 :       0.1880   -0.1470   -0.2920
  band No.  band energies     occupation
    245       2.4756      1.00000
    246       2.5093      1.00000
    247       2.5245      1.00000
    248       2.5555      1.00000
    249       2.5710      1.00000
    250       2.6205      1.00000
    251       3.2334      0.00000
    252       8.2541      0.00000
    253       8.4446      0.00000
    254       8.4925      0.00000
    255       8.4998      0.00000
    256       8.5157      0.00000
```

The mean potential at the atoms differs from the perfect cell's so that +0.250 eV is added to each, and the perfect cell's highest filled level, 2.980 eV, is taken away. The shares are from VASP's projections on the atoms.

| Spin | Band | Level (eV) | Filling | Atoms spanned | Largest shares |
|---|---|---|---|---|---|
| up | 270 | −0.05 | 0.98 | 19 | O45 14%, O40 12%, O32 5% |
| up | 271 | 0.00 | 0.02 | 20.5 | O41 15%, O32 8%, O7 6% |
| up | 272 | 0.48 | 0.00 | 3.1 | O13 40%, O20 40% |
| down | 250 | −0.11 | 1.00 | 19.2 | O56 12%, O45 10%, O24 8% |
| down | 251 | 0.50 | 0.00 | 3 | O25 41%, O4 41% |

The orbital that holds the hole, or part of it, spans 20.5 atoms and lies near the valence band's edge, so the hole has gone to the band. From this start the defect doesn't localise that carrier, so this isn't counted as a charge state of its own. The carrier is taken as free, which leaves out any weaker binding.

##### Charge 0

VASP printed this energy after each step of the relaxation, in eV, and then these last iterations.

```
   1 F= -.99391635E+03 E0= -.99391397E+03  d E =-.476708E-02  mag=    21.0001
   1 F= -.99397397E+03 E0= -.99397103E+03  d E =-.993974E+03  mag=    21.1957
   2 F= -.99472129E+03 E0= -.99472128E+03  d E =-.994721E+03  mag=    21.0000
   3 F= -.99446481E+03 E0= -.99446481E+03  d E =-.994465E+03  mag=    21.0000
   4 F= -.99505699E+03 E0= -.99505699E+03  d E =-.995057E+03  mag=    21.0000
   5 F= -.99494798E+03 E0= -.99494798E+03  d E =-.994948E+03  mag=    21.0000
   6 F= -.99511249E+03 E0= -.99511249E+03  d E =-.995112E+03  mag=    21.0000
   7 F= -.99503816E+03 E0= -.99503816E+03  d E =-.995038E+03  mag=    21.0000
   8 F= -.99513179E+03 E0= -.99513179E+03  d E =-.995132E+03  mag=    21.0000
   9 F= -.99510627E+03 E0= -.99510627E+03  d E =-.995106E+03  mag=    21.0000
  10 F= -.99513837E+03 E0= -.99513837E+03  d E =-.995138E+03  mag=    21.0000
  11 F= -.99511554E+03 E0= -.99511554E+03  d E =-.995116E+03  mag=    21.0000
  12 F= -.99514379E+03 E0= -.99514379E+03  d E =-.995144E+03  mag=    21.0000
  13 F= -.99512186E+03 E0= -.99512186E+03  d E =-.995122E+03  mag=    21.0000
  14 F= -.99514077E+03 E0= -.99514077E+03  d E =-.995141E+03  mag=    21.0000
  15 F= -.99512386E+03 E0= -.99512386E+03  d E =-.995124E+03  mag=    21.0000
  16 F= -.99514268E+03 E0= -.99514268E+03  d E =-.995143E+03  mag=    21.0000
  17 F= -.99513725E+03 E0= -.99513725E+03  d E =-.995137E+03  mag=    21.0000
   1 F= -.99514148E+03 E0= -.99514148E+03  d E =-.267287E-15  mag=    21.0000

       N       E                     dE             d eps       ncg     rms          rms(c)
DAV:   1    -0.995141465207E+03   -0.99514E+03   -0.41656E-04   728   0.116E-01    0.677E-02
DAV:   2    -0.995141474861E+03   -0.96533E-05   -0.10285E-04   640   0.674E-02    0.604E-02
DAV:   3    -0.995141481004E+03   -0.61432E-05   -0.62173E-05   640   0.496E-02
   1 F= -.99514148E+03 E0= -.99514148E+03  d E =-.267287E-15  mag=    21.0000

  free  energy   TOTEN  =      -995.14148100 eV
  energy  without entropy=     -995.14148100  energy(sigma->0) =     -995.14148100
```

It has 2 holes more than the nominal charges would give. It started from PET-OMat's structure, with the bonds round one or two ions bent to hold the extra charge, slightly shaken. In 19 steps F fell by 1.23 eV, E0 ended at −995.1415 eV, and the largest force ended at 0.224 eV/Å. The cell's moment is 21.00 μB, against 28.00 without the defect. The relaxation and the second sampling of k took 131 min of wall time on 16 CPU cores.

Its atoms are O 1 to 56, Al 57 to 88, K 89 to 93 and Gd 94 to 96. These are the relaxed atoms nearest to the defect, and any others that moved far, with the moments that VASP found in their spheres.

| Atom | From the defect (Å) | Offset x, y, z (Å) | Moved (Å) | Moment (μB) |
|---|---|---|---|---|
| K93 (the defect's) | 0.00 | 0.00 0.00 0.00 | 0.09 | 0.00 |
| O29 | 2.67 | −0.07 0.00 −2.67 | 0.31 | 0.00 |
| O24 | 2.73 | −0.79 2.25 1.34 | 0.19 | 0.02 |
| O21 | 2.74 | −0.79 −2.26 1.34 | 0.19 | −0.02 |
| O56 | 2.75 | 1.48 2.32 −0.05 | 0.16 | 0.02 |
| O45 | 2.76 | 1.48 −2.33 −0.05 | 0.16 | −0.02 |
| O43 | 2.87 | 2.67 0.00 1.05 | 0.32 | −0.01 |
| O25 | 2.91 | −0.87 2.38 −1.43 | 0.32 | 0.37 |
| O20 | 2.92 | −0.87 −2.39 −1.43 | 0.32 | −0.36 |
| O15 | 3.05 | −2.77 0.00 1.27 | 0.34 | −0.01 |
| Al84 | 3.24 | 2.43 1.71 1.29 | 0.04 | 0.00 |
| Al81 | 3.25 | 2.43 −1.72 1.30 | 0.04 | 0.00 |
| Al68 | 3.29 | −2.46 1.71 1.37 | 0.05 | 0.00 |
| Al65 | 3.30 | −2.46 −1.72 1.37 | 0.05 | 0.00 |
| O13 | 5.27 | −1.62 −4.19 −2.75 | 0.05 | −0.37 |

VASP's levels round the last filled one were these, in eV.

```
 spin component 1
 k-point     1 :       0.1880   -0.1470   -0.2920
  band No.  band energies     occupation
    266       2.5546      1.00000
    267       2.5861      1.00000
    268       2.6083      1.00000
    269       2.6518      1.00000
    270       2.6744      1.00000
    271       2.7204      1.00000
    272       3.1785      0.00000
    273       8.0981      0.00000
    274       8.2259      0.00000
    275       8.6480      0.00000
    276       8.7004      0.00000
    277       8.8715      0.00000
 spin component 2
 k-point     1 :       0.1880   -0.1470   -0.2920
  band No.  band energies     occupation
    245       2.5550      1.00000
    246       2.5816      1.00000
    247       2.6098      1.00000
    248       2.6461      1.00000
    249       2.6773      1.00000
    250       2.7114      1.00000
    251       3.2048      0.00000
    252       8.2581      0.00000
    253       8.4541      0.00000
    254       8.4608      0.00000
    255       8.5235      0.00000
    256       8.5243      0.00000
```

The mean potential at the atoms differs from the perfect cell's so that +0.219 eV is added to each, and the perfect cell's highest filled level, 2.980 eV, is taken away. The shares are from VASP's projections on the atoms.

| Spin | Band | Level (eV) | Filling | Atoms spanned | Largest shares |
|---|---|---|---|---|---|
| up | 271 | −0.04 | 1.00 | 19.8 | O32 14%, O41 11%, O10 6% |
| up | 272 | 0.42 | 0.00 | 3.2 | O13 40%, O20 40% |
| down | 250 | −0.05 | 1.00 | 19.5 | O32 15%, O41 8%, O10 7% |
| down | 251 | 0.44 | 0.00 | 3.1 | O4 40%, O25 40% |

An extra carrier sits on O13, 5.3 Å away, so this state is a polaron at a distance from the defect, and a nearer ion might bind it more strongly.

E_defect − E_perfect = −995.1415 − (−1037.3774) = 42.236 eV.

With the second sampling of k the same atoms gave this.

```
   1 F= -.99517075E+03 E0= -.99517075E+03  d E =-.500731E-13  mag=    21.0000
```

There the difference is −995.1707 − (−1037.4058) = 42.235 eV. The error bar is √(0.001² + 0.008²), which is rounded to 0.01 eV.

Against the pure elements, with E_F = 0, E_f = 42.236 − (−5.710) + (−40.399) = 7.55 ± 0.01 eV. It becomes 7.55 − (−2.90) + (−9.89) = 0.56 eV when O-rich and 7.55 − (−0.07) + (−1.39) = 6.23 eV when O-poor.

##### Charge −1

VASP printed this energy after each step of the relaxation, in eV, and then these last iterations.

```
   1 F= -.98931068E+03 E0= -.98931068E+03  d E =-.588434E-07  mag=    22.0000
   1 F= -.99178163E+03 E0= -.99178163E+03  d E =-.344794E-07  mag=    22.0000
   1 F= -.99162037E+03 E0= -.99161515E+03  d E =-.104565E-01  mag=    20.9442
   1 F= -.99199548E+03 E0= -.99199547E+03  d E =-.115388E-04  mag=    22.0003
   1 F= -.99208995E+03 E0= -.99208853E+03  d E =-.284221E-02  mag=    21.9999
   1 F= -.99216972E+03 E0= -.99216874E+03  d E =-.194070E-02  mag=    22.0000
   1 F= -.99214371E+03 E0= -.99214312E+03  d E =-.118420E-02  mag=    22.0000
   1 F= -.99223317E+03 E0= -.99223263E+03  d E =-.106346E-02  mag=    22.0004
   1 F= -.99213782E+03 E0= -.99213691E+03  d E =-.180097E-02  mag=    22.0000
   1 F= -.99221653E+03 E0= -.99221563E+03  d E =-.181073E-02  mag=    22.0000
   1 F= -.99221377E+03 E0= -.99221275E+03  d E =-.203570E-02  mag=    22.0000
   1 F= -.99221776E+03 E0= -.99221678E+03  d E =-.195282E-02  mag=    22.0000
   1 F= -.99221899E+03 E0= -.99221804E+03  d E =-.190201E-02  mag=    22.0000

       N       E                     dE             d eps       ncg     rms          rms(c)
...
DAV:  11    -0.992215730238E+03    0.17907E-02   -0.86389E-02  1792   0.488E-01    0.124E+00
DAV:  12    -0.992220094838E+03   -0.43646E-02   -0.14419E-02  1592   0.316E-01    0.132E+00
DAV:  13    -0.992219881318E+03    0.21352E-03   -0.17065E-03   920   0.145E-01    0.120E+00
DAV:  14    -0.992219295726E+03    0.58559E-03   -0.15748E-03  1120   0.155E-01    0.924E-01
DAV:  15    -0.992218837619E+03    0.45811E-03   -0.10655E-03   800   0.111E-01    0.761E-01
DAV:  16    -0.992218989933E+03   -0.15231E-03   -0.20461E-04   648   0.960E-02
   1 F= -.99221899E+03 E0= -.99221804E+03  d E =-.190201E-02  mag=    22.0000

  free  energy   TOTEN  =      -992.21898993 eV
  energy  without entropy=     -992.21708793  energy(sigma->0) =     -992.21803893
```

It started from the perfect crystal's positions, with the bonds round one or two ions bent to hold the extra charge, slightly shaken. In 13 steps F fell by 2.91 eV, E0 ended at −992.2180 eV, and the largest force ended at 0.137 eV/Å. The cell's moment is 22.00 μB, against 28.00 without the defect. The relaxation and the second sampling of k took 109 min of wall time on 16 CPU cores.

Its atoms are O 1 to 56, Al 57 to 88, K 89 to 93 and Gd 94 to 96. These are the relaxed atoms nearest to the defect, and any others that moved far, with the moments that VASP found in their spheres.

| Atom | From the defect (Å) | Offset x, y, z (Å) | Moved (Å) | Moment (μB) |
|---|---|---|---|---|
| K93 (the defect's) | 0.00 | 0.00 0.00 0.00 | 0.06 | 0.00 |
| O29 | 2.72 | −0.04 −0.01 −2.72 | 0.36 | 0.04 |
| O24 | 2.74 | −0.79 2.22 1.41 | 0.16 | 0.01 |
| O21 | 2.75 | −0.79 −2.23 1.40 | 0.16 | 0.01 |
| O56 | 2.76 | 1.50 2.31 0.00 | 0.17 | 0.01 |
| O45 | 2.76 | 1.50 −2.32 0.00 | 0.17 | 0.01 |
| O25 | 2.76 | −0.88 2.27 −1.31 | 0.18 | 0.09 |
| O20 | 2.80 | −0.88 −2.30 −1.33 | 0.21 | 0.16 |
| O43 | 2.91 | 2.69 0.00 1.12 | 0.35 | −0.01 |
| O15 | 3.08 | −2.80 0.00 1.30 | 0.36 | −0.01 |
| Al60 | 3.24 | −0.04 1.70 −2.76 | 0.03 | 0.00 |
| Al57 | 3.26 | −0.03 −1.71 −2.78 | 0.04 | 0.00 |
| Al84 | 3.27 | 2.44 1.71 1.36 | 0.03 | 0.00 |
| Al81 | 3.27 | 2.44 −1.72 1.35 | 0.03 | 0.00 |

VASP's levels round the last filled one were these, in eV.

```
 spin component 1
 k-point     1 :       0.1880   -0.1470   -0.2920
  band No.  band energies     occupation
    267       2.5333      1.00000
    268       2.5820      1.00000
    269       2.6008      1.00000
    270       2.6446      1.00000
    271       2.6783      1.00000
    272       2.7148      1.00000
    273       7.9487      0.00000
    274       8.0862      0.00000
    275       8.5342      0.00000
    276       8.6172      0.00000
    277       8.7646      0.00000
    278       8.8627      0.00000
 spin component 2
 k-point     1 :       0.1880   -0.1470   -0.2920
  band No.  band energies     occupation
    245       2.6207      1.00000
    246       2.6437      1.00000
    247       2.6679      1.00000
    248       2.7030      1.00000
    249       2.7422      1.00000
    250       2.8377      0.97042
    251       2.8911      0.02958
    252       8.1271      0.00000
    253       8.2981      0.00000
    254       8.3241      0.00000
    255       8.3329      0.00000
    256       8.3621      0.00000
```

The mean potential at the atoms differs from the perfect cell's so that +0.192 eV is added to each, and the perfect cell's highest filled level, 2.980 eV, is taken away. The shares are from VASP's projections on the atoms.

| Spin | Band | Level (eV) | Filling | Atoms spanned | Largest shares |
|---|---|---|---|---|---|
| up | 272 | −0.07 | 1.00 | 21 | O10 12%, O32 9%, O29 6% |
| up | 273 | 5.16 | 0.00 | 2.3 | Gd96 62%, Gd95 21%, O16 3% |
| down | 250 | 0.05 | 0.97 | 9.3 | O4 22%, O25 15%, O13 13% |
| down | 251 | 0.10 | 0.03 | 10.9 | O13 19%, O20 17%, O4 10% |

The orbital that holds the hole, or part of it, spans 10.9 atoms and lies near the valence band's edge, so the hole has gone to the band. From this start the defect doesn't localise that carrier, so this isn't counted as a charge state of its own. The carrier is taken as free, which leaves out any weaker binding.

##### Charge −2

VASP printed this energy after each step of the relaxation, in eV, and then these last iterations.

```
   1 F= -.98653495E+03 E0= -.98653495E+03  d E =-.827240E-32  mag=    21.0000
   1 F= -.98904317E+03 E0= -.98904317E+03  d E =-.989043E+03  mag=    21.0000
   2 F= -.98898500E+03 E0= -.98898500E+03  d E =-.988985E+03  mag=    21.0000
   3 F= -.98922429E+03 E0= -.98922429E+03  d E =-.989224E+03  mag=    21.0000
   4 F= -.98922561E+03 E0= -.98922561E+03  d E =-.989226E+03  mag=    21.0000
   5 F= -.98929660E+03 E0= -.98929660E+03  d E =-.989297E+03  mag=    21.0000
   6 F= -.98924917E+03 E0= -.98924917E+03  d E =-.989249E+03  mag=    21.0000
   7 F= -.98932672E+03 E0= -.98932672E+03  d E =-.989327E+03  mag=    21.0000
   8 F= -.98931393E+03 E0= -.98931393E+03  d E =-.989314E+03  mag=    21.0000
   9 F= -.98933186E+03 E0= -.98933186E+03  d E =-.989332E+03  mag=    21.0000
  10 F= -.98931142E+03 E0= -.98931142E+03  d E =-.989311E+03  mag=    21.0000
  11 F= -.98933774E+03 E0= -.98933774E+03  d E =-.989338E+03  mag=    21.0000
  12 F= -.98931057E+03 E0= -.98931057E+03  d E =-.989311E+03  mag=    21.0000
  13 F= -.98934283E+03 E0= -.98934283E+03  d E =-.989343E+03  mag=    21.0000
  14 F= -.98933018E+03 E0= -.98933018E+03  d E =-.989330E+03  mag=    21.0000
  15 F= -.98934068E+03 E0= -.98934068E+03  d E =-.989341E+03  mag=    21.0000
  16 F= -.98933556E+03 E0= -.98933556E+03  d E =-.989336E+03  mag=    21.0000
  17 F= -.98934285E+03 E0= -.98934285E+03  d E =-.989343E+03  mag=    21.0000
  18 F= -.98933118E+03 E0= -.98933118E+03  d E =-.989331E+03  mag=    21.0000
   1 F= -.98933504E+03 E0= -.98933504E+03  d E =-.894372E-33  mag=    21.0000

       N       E                     dE             d eps       ncg     rms          rms(c)
DAV:   1    -0.989335035189E+03   -0.98934E+03   -0.44533E-04   696   0.804E-02    0.105E-01
DAV:   2    -0.989335040189E+03   -0.49997E-05   -0.48220E-05   664   0.451E-02    0.884E-02
DAV:   3    -0.989335043492E+03   -0.33032E-05   -0.33028E-05   616   0.349E-02
   1 F= -.98933504E+03 E0= -.98933504E+03  d E =-.894372E-33  mag=    21.0000

  free  energy   TOTEN  =      -989.33504349 eV
  energy  without entropy=     -989.33504349  energy(sigma->0) =     -989.33504349
```

At this charge every ion could keep its nominal one. It started from the perfect crystal's positions, slightly shaken. In 20 steps F fell by 2.80 eV, E0 ended at −989.3350 eV, and the largest force ended at 0.289 eV/Å. The cell's moment is 21.00 μB, against 28.00 without the defect. The relaxation and the second sampling of k took 102 min of wall time on 16 CPU cores.

Its atoms are O 1 to 56, Al 57 to 88, K 89 to 93 and Gd 94 to 96. These are the relaxed atoms nearest to the defect, and any others that moved far, with the moments that VASP found in their spheres.

| Atom | From the defect (Å) | Offset x, y, z (Å) | Moved (Å) | Moment (μB) |
|---|---|---|---|---|
| K93 (the defect's) | 0.00 | 0.00 0.00 0.00 | 0.05 | 0.00 |
| O25 | 2.73 | −0.88 2.24 −1.29 | 0.15 | 0.00 |
| O20 | 2.73 | −0.87 −2.25 −1.29 | 0.15 | 0.00 |
| O29 | 2.75 | −0.02 0.00 −2.75 | 0.39 | 0.00 |
| O21 | 2.75 | −0.78 −2.21 1.44 | 0.14 | 0.00 |
| O24 | 2.75 | −0.78 2.21 1.44 | 0.15 | 0.00 |
| O56 | 2.76 | 1.52 2.30 0.02 | 0.16 | 0.00 |
| O45 | 2.76 | 1.52 −2.31 0.02 | 0.17 | 0.00 |
| O43 | 2.94 | 2.70 0.00 1.15 | 0.37 | −0.01 |
| O15 | 3.09 | −2.80 0.00 1.30 | 0.36 | −0.01 |
| Al60 | 3.22 | −0.04 1.70 −2.74 | 0.03 | 0.00 |
| Al57 | 3.22 | −0.04 −1.70 −2.74 | 0.03 | 0.00 |
| Al84 | 3.29 | 2.44 1.71 1.38 | 0.03 | 0.00 |
| Al81 | 3.29 | 2.44 −1.71 1.38 | 0.03 | 0.00 |

VASP's levels round the last filled one were these, in eV.

```
 spin component 1
 k-point     1 :       0.1880   -0.1470   -0.2920
  band No.  band energies     occupation
    267       2.6717      1.00000
    268       2.7229      1.00000
    269       2.7421      1.00000
    270       2.7965      1.00000
    271       2.8223      1.00000
    272       2.8869      1.00000
    273       7.8379      0.00000
    274       8.0939      0.00000
    275       8.4809      0.00000
    276       8.5732      0.00000
    277       8.7235      0.00000
    278       8.7866      0.00000
 spin component 2
 k-point     1 :       0.1880   -0.1470   -0.2920
  band No.  band energies     occupation
    246       2.6692      1.00000
    247       2.7208      1.00000
    248       2.7399      1.00000
    249       2.7940      1.00000
    250       2.8199      1.00000
    251       2.8817      1.00000
    252       8.0780      0.00000
    253       8.2428      0.00000
    254       8.2708      0.00000
    255       8.2775      0.00000
    256       8.3013      0.00000
    257       8.3111      0.00000
```

The mean potential at the atoms differs from the perfect cell's so that +0.158 eV is added to each, and the perfect cell's highest filled level, 2.980 eV, is taken away. The shares are from VASP's projections on the atoms.

| Spin | Band | Level (eV) | Filling | Atoms spanned | Largest shares |
|---|---|---|---|---|---|
| up | 272 | 0.07 | 1.00 | 10.6 | O13 22%, O20 17%, O4 6% |
| up | 273 | 5.02 | 0.00 | 2.2 | Gd96 66%, Gd95 15%, O16 3% |
| down | 251 | 0.06 | 1.00 | 9.8 | O13 23%, O20 19%, O29 6% |
| down | 252 | 5.26 | 0.00 | 2 | Gd96 69%, Gd95 20% |

VASP's potentials at the atoms were these, in eV.

```
       1 -74.2133       2 -74.2328       3 -73.5788       4 -73.3251       5 -73.5682
       6 -73.7136       7 -73.3277       8 -73.6085       9 -73.5842      10 -73.3709
      11 -73.7345      12 -73.5257      13 -73.2905      14 -73.6066      15 -74.3440
      16 -74.3447      17 -73.8326      18 -74.0510      19 -73.7683      20 -73.2134
      21 -73.6108      22 -73.8572      23 -73.7909      24 -73.6312      25 -73.2497
      26 -73.7210      27 -74.0000      28 -73.8697      29 -73.1612      30 -74.0674
      31 -73.4158      32 -73.5096      33 -73.6855      34 -73.7468      35 -73.4395
      36 -73.4314      37 -73.3853      38 -73.4571      39 -73.8061      40 -73.6441
      41 -73.4680      42 -73.4633      43 -74.3646      44 -74.5333      45 -73.4704
      46 -73.9680      47 -73.8770      48 -73.7414      49 -73.8958      50 -73.9977
      51 -73.9266      52 -73.9684      53 -73.7824      54 -73.7924      55 -73.8828
      56 -73.5157      57 -76.5524      58 -77.0241      59 -76.9928      60 -76.5760
      61 -76.9805      62 -77.1668      63 -77.1305      64 -77.0078      65 -77.2266
      66 -77.2714      67 -77.2317      68 -77.2424      69 -77.1931      70 -77.1120
      71 -77.0673      72 -77.2470      73 -77.1034      74 -77.1577      75 -77.1197
      76 -77.1222      77 -77.0417      78 -77.1525      79 -77.1020      80 -77.0842
      81 -77.2282      82 -77.3773      83 -77.3243      84 -77.2709      85 -77.2257
      86 -77.3376      87 -77.2917      88 -77.2822      89 -11.3600      90 -11.2572
      91 -11.3834      92 -11.2915      93 -11.2268      94 -48.2803      95 -48.3205
      96 -48.4712
```

The point-charge model gives +0.607 eV for the images. Beyond 4.84 Å the 51 far atoms' potentials differ from the model's by +0.118 V, with a scatter of 0.083 V. So E_corr = 0.607 − (−2)(0.118) = +0.843 eV.

E_defect − E_perfect = −989.3350 − (−1037.3774) = 48.042 eV.

With the second sampling of k the same atoms gave this.

```
   1 F= -.98936172E+03 E0= -.98936172E+03  d E =-.239226E-16  mag=    21.0000
```

There the difference is −989.3617 − (−1037.4058) = 48.044 eV. The error bar is √(0.002² + 0.166² + 0.014²), which is rounded to 0.17 eV.

Against the pure elements, with E_F = 0, E_f = 48.042 + (0.843) − (−5.710) + (−40.399) + (−2)(3.011) = 8.17 ± 0.17 eV. It becomes 8.17 − (−2.90) + (−9.89) = 1.19 eV when O-rich and 8.17 − (−0.07) + (−1.39) = 6.85 eV when O-poor.

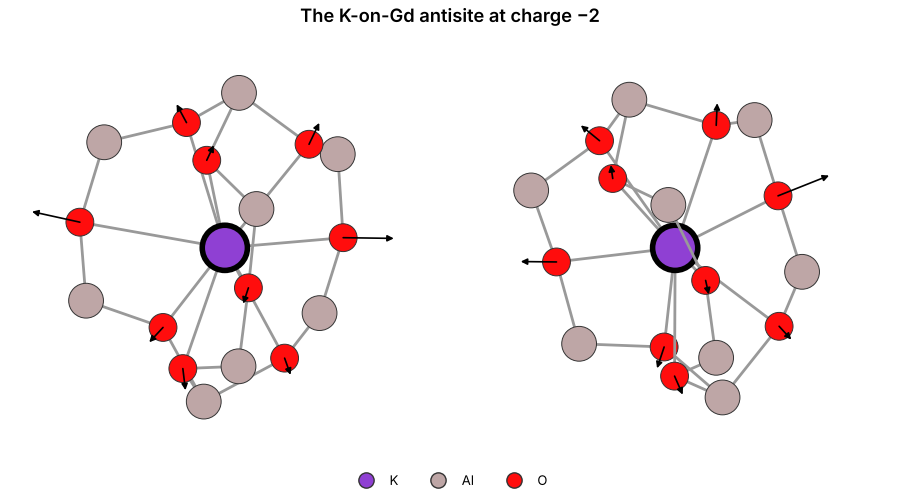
The relaxed atoms within 3.4 Å of the K-on-Gd antisite at charge −2, in two views. The defect's own atom has a thick black ring. An arrow starts at an atom's new place and shows the move that brought it there, 3 times enlarged, where that is over 0.1 Å.

##### Its transition levels

Its lowest states cross where E_F = (8.17 − (7.55))/2 = 0.31 eV, from 0 to −2.

#### The K-on-Al antisite, on site Al4

##### Charge 0

VASP printed this energy after each step of the relaxation, in eV, and then these last iterations.

```
   1 F= -.10239226E+04 E0= -.10239170E+04  d E =-.112343E-01  mag=    29.2422
   1 F= -.10248059E+04 E0= -.10248021E+04  d E =-.102481E+04  mag=    29.6279
   2 F= -.10239898E+04 E0= -.10239898E+04  d E =-.102399E+04  mag=    30.0000
   3 F= -.10251104E+04 E0= -.10251101E+04  d E =-.102511E+04  mag=    29.9985
   4 F= -.10249014E+04 E0= -.10249014E+04  d E =-.102490E+04  mag=    30.0000
   5 F= -.10252086E+04 E0= -.10252086E+04  d E =-.102521E+04  mag=    30.0000
   6 F= -.10250106E+04 E0= -.10250106E+04  d E =-.102501E+04  mag=    30.0000
   7 F= -.10252450E+04 E0= -.10252450E+04  d E =-.102525E+04  mag=    30.0000
   8 F= -.10252098E+04 E0= -.10252098E+04  d E =-.102521E+04  mag=    30.0000
   9 F= -.10252581E+04 E0= -.10252581E+04  d E =-.102526E+04  mag=    30.0000
  10 F= -.10252907E+04 E0= -.10252907E+04  d E =-.102529E+04  mag=    30.0000
  11 F= -.10253499E+04 E0= -.10253499E+04  d E =-.102535E+04  mag=    30.0000
  12 F= -.10252194E+04 E0= -.10252194E+04  d E =-.102522E+04  mag=    30.0000
  13 F= -.10253937E+04 E0= -.10253937E+04  d E =-.102539E+04  mag=    30.0000
  14 F= -.10253808E+04 E0= -.10253808E+04  d E =-.102538E+04  mag=    30.0000
  15 F= -.10254169E+04 E0= -.10254169E+04  d E =-.102542E+04  mag=    30.0000
  16 F= -.10253663E+04 E0= -.10253663E+04  d E =-.102537E+04  mag=    30.0000
  17 F= -.10254347E+04 E0= -.10254347E+04  d E =-.102543E+04  mag=    30.0000
  18 F= -.10253908E+04 E0= -.10253908E+04  d E =-.102539E+04  mag=    30.0000
  19 F= -.10254434E+04 E0= -.10254434E+04  d E =-.102544E+04  mag=    30.0000
  20 F= -.10254172E+04 E0= -.10254172E+04  d E =-.102542E+04  mag=    30.0000
  21 F= -.10254470E+04 E0= -.10254470E+04  d E =-.102545E+04  mag=    30.0000
  22 F= -.10254183E+04 E0= -.10254183E+04  d E =-.102542E+04  mag=    30.0000
  23 F= -.10254457E+04 E0= -.10254457E+04  d E =-.102545E+04  mag=    30.0000
  24 F= -.10254203E+04 E0= -.10254203E+04  d E =-.102542E+04  mag=    30.0000
  25 F= -.10254458E+04 E0= -.10254458E+04  d E =-.102545E+04  mag=    30.0000
  26 F= -.10254269E+04 E0= -.10254269E+04  d E =-.102543E+04  mag=    30.0000
   1 F= -.10254317E+04 E0= -.10254317E+04  d E =-.561445E-11  mag=    30.0000
   1 F= -.10254512E+04 E0= -.10254512E+04  d E =-.291031E-15  mag=    30.0000

       N       E                     dE             d eps       ncg     rms          rms(c)
DAV:   1    -0.102545113607E+04   -0.10255E+04   -0.52254E-03   888   0.263E-01    0.267E-01
DAV:   2    -0.102545119077E+04   -0.54704E-04   -0.55362E-04   760   0.166E-01    0.225E-01
DAV:   3    -0.102545122659E+04   -0.35816E-04   -0.35766E-04   664   0.107E-01
   1 F= -.10254512E+04 E0= -.10254512E+04  d E =-.291031E-15  mag=    30.0000

  free  energy   TOTEN  =     -1025.45122659 eV
  energy  without entropy=    -1025.45122659  energy(sigma->0) =    -1025.45122659
```

It has 2 holes more than the nominal charges would give. It started from PET-OMat's structure, with the bonds round one or two ions bent to hold the extra charge, slightly shaken. In 29 steps F fell by 1.53 eV, E0 ended at −1025.4512 eV, and the largest force ended at 0.217 eV/Å. The cell's moment is 30.00 μB, against 28.00 without the defect. The relaxation and the second sampling of k took 157 min of wall time on 16 CPU cores.

Its atoms are O 1 to 56, Al 57 to 87, K 88 to 92 and Gd 93 to 96. These are the relaxed atoms nearest to the defect, and any others that moved far, with the moments that VASP found in their spheres.

| Atom | From the defect (Å) | Offset x, y, z (Å) | Moved (Å) | Moment (μB) |
|---|---|---|---|---|
| K90 (the defect's) | 0.00 | 0.00 0.00 0.00 | 1.03 | 0.02 |
| O34 | 2.39 | 2.26 0.32 0.72 | 0.30 | 0.13 |
| O3 | 2.40 | −0.66 0.29 2.29 | 0.44 | 0.49 |
| O23 | 2.58 | −1.13 −2.17 0.82 | 0.33 | 0.04 |
| O21 | 2.60 | −1.14 2.13 −0.97 | 2.00 | −0.02 |
| Al71 | 2.71 | 0.50 −1.29 −2.33 | 0.41 | 0.00 |
| O6 | 2.75 | −2.69 0.01 0.58 | 0.17 | 0.00 |
| O45 | 2.78 | 1.82 0.02 −2.10 | 0.31 | 0.00 |
| O55 | 2.80 | 1.11 −2.39 −0.96 | 0.44 | −0.01 |
| Al65 | 2.93 | −2.61 1.10 −0.78 | 0.73 | 0.00 |
| O12 | 2.95 | −1.22 −1.72 −2.07 | 0.18 | 0.00 |
| Al63 | 3.02 | −1.98 −1.06 2.02 | 0.20 | −0.01 |
| Al81 | 3.11 | 2.91 0.68 −0.84 | 0.09 | 0.00 |
| O54 | 3.11 | 1.37 −2.01 1.94 | 0.17 | 0.46 |
| O15 | 4.36 | −3.48 2.56 −0.56 | 1.53 | −0.02 |
| Al68 | 4.44 | −2.09 3.83 −0.81 | 0.32 | 0.00 |
| O44 | 5.24 | 3.20 −4.12 −0.55 | 0.33 | −0.01 |
| Gd93 | 5.87 | −4.71 2.63 −2.32 | 0.36 | 6.79 |

These pairs are much closer than any of their kind in the perfect crystal: Al–K at 2.71 Å, K–Gd at 3.60 Å and K–K at 3.81 Å.

VASP's levels round the last filled one were these, in eV.

```
 spin component 1
 k-point     1 :       0.1880   -0.1470   -0.2920
  band No.  band energies     occupation
    278       2.6236      1.00000
    279       2.6634      1.00000
    280       2.7050      1.00000
    281       2.7720      1.00000
    282       2.8083      1.00000
    283       2.8877      1.00000
    284       8.0899      0.00000
    285       8.2298      0.00000
    286       8.3155      0.00000
    287       8.4828      0.00000
    288       8.6652      0.00000
    289       8.7897      0.00000
 spin component 2
 k-point     1 :       0.1880   -0.1470   -0.2920
  band No.  band energies     occupation
    248       2.6789      1.00000
    249       2.7023      1.00000
    250       2.7157      1.00000
    251       2.7718      1.00000
    252       2.8136      1.00000
    253       2.8851      1.00000
    254       3.1222      0.00000
    255       3.3342      0.00000
    256       8.2980      0.00000
    257       8.4925      0.00000
    258       8.6811      0.00000
    259       8.7149      0.00000
```

The mean potential at the atoms differs from the perfect cell's so that +0.167 eV is added to each, and the perfect cell's highest filled level, 2.980 eV, is taken away. The shares are from VASP's projections on the atoms.

| Spin | Band | Level (eV) | Filling | Atoms spanned | Largest shares |
|---|---|---|---|---|---|
| up | 283 | 0.07 | 1.00 | 9.8 | O11 26%, O4 10%, O38 8% |
| up | 284 | 5.28 | 0.00 | 3.3 | Gd94 54%, Gd96 5%, O44 4% |
| down | 253 | 0.07 | 1.00 | 9.8 | O11 25%, O4 11%, O38 9% |
| down | 254 | 0.31 | 0.00 | 7.6 | O54 27%, O3 14%, O34 12% |
| down | 255 | 0.52 | 0.00 | 4.3 | O3 39%, O54 22%, O7 17% |

E_defect − E_perfect = −1025.4512 − (−1037.3774) = 11.926 eV.

With the second sampling of k the same atoms gave this.

```
   1 F= -.10254860E+04 E0= -.10254860E+04  d E =-.301962E-16  mag=    30.0000
```

There the difference is −1025.4860 − (−1037.4058) = 11.920 eV. The error bar is √(0.006² + 0.006²), which is rounded to 0.01 eV.

Against the pure elements, with E_F = 0, E_f = 11.926 − (−5.710) + (−6.668) = 10.97 ± 0.01 eV. It becomes 10.97 − (−2.90) + (−8.56) = 5.32 eV when O-rich and 10.97 − (−0.07) + (−0.06) = 10.98 eV when O-poor.

##### Charge −1

VASP printed this energy after each step of the relaxation, in eV, and then these last iterations.

```
   1 F= -.10083516E+04 E0= -.10083516E+04  d E =-.162881E-23  mag=    29.0000
   1 F= -.10180372E+04 E0= -.10180372E+04  d E =-.101804E+04  mag=    29.0000
   2 F= -.10197575E+04 E0= -.10197575E+04  d E =-.101976E+04  mag=    29.0000
   3 F= -.10200948E+04 E0= -.10200948E+04  d E =-.102009E+04  mag=    29.0000
   4 F= -.10207882E+04 E0= -.10207882E+04  d E =-.102079E+04  mag=    29.0000
   5 F= -.10199380E+04 E0= -.10199380E+04  d E =-.101994E+04  mag=    29.0000
   6 F= -.10211014E+04 E0= -.10211014E+04  d E =-.102110E+04  mag=    29.0000
   7 F= -.10210111E+04 E0= -.10210111E+04  d E =-.102101E+04  mag=    29.0000
   8 F= -.10212312E+04 E0= -.10212312E+04  d E =-.102123E+04  mag=    29.0000
   9 F= -.10213452E+04 E0= -.10213452E+04  d E =-.102135E+04  mag=    29.0000
  10 F= -.10211818E+04 E0= -.10211818E+04  d E =-.102118E+04  mag=    29.0000
  11 F= -.10214237E+04 E0= -.10214237E+04  d E =-.102142E+04  mag=    29.0000
  12 F= -.10215679E+04 E0= -.10215679E+04  d E =-.102157E+04  mag=    29.0000
  13 F= -.10216726E+04 E0= -.10216726E+04  d E =-.102167E+04  mag=    29.0000
  14 F= -.10218259E+04 E0= -.10218259E+04  d E =-.102183E+04  mag=    29.0000
  15 F= -.10217680E+04 E0= -.10217680E+04  d E =-.102177E+04  mag=    29.0000
  16 F= -.10219459E+04 E0= -.10219459E+04  d E =-.102195E+04  mag=    29.0000
  17 F= -.10220463E+04 E0= -.10220463E+04  d E =-.102205E+04  mag=    29.0000
  18 F= -.10220642E+04 E0= -.10220642E+04  d E =-.102206E+04  mag=    29.0000
  19 F= -.10221080E+04 E0= -.10221080E+04  d E =-.102211E+04  mag=    29.0000
  20 F= -.10220885E+04 E0= -.10220885E+04  d E =-.102209E+04  mag=    29.0000
  21 F= -.10221271E+04 E0= -.10221271E+04  d E =-.102213E+04  mag=    29.0000
  22 F= -.10220651E+04 E0= -.10220651E+04  d E =-.102207E+04  mag=    29.0000
  23 F= -.10221788E+04 E0= -.10221788E+04  d E =-.102218E+04  mag=    29.0000
  24 F= -.10221787E+04 E0= -.10221787E+04  d E =-.102218E+04  mag=    29.0000
  25 F= -.10222041E+04 E0= -.10222041E+04  d E =-.102220E+04  mag=    29.0000
  26 F= -.10222126E+04 E0= -.10222126E+04  d E =-.102221E+04  mag=    29.0000
  27 F= -.10223019E+04 E0= -.10223019E+04  d E =-.102230E+04  mag=    29.0000
  28 F= -.10222227E+04 E0= -.10222227E+04  d E =-.102222E+04  mag=    29.0000
  29 F= -.10223273E+04 E0= -.10223273E+04  d E =-.102233E+04  mag=    29.0000
  30 F= -.10223060E+04 E0= -.10223060E+04  d E =-.102231E+04  mag=    29.0000
  31 F= -.10223357E+04 E0= -.10223357E+04  d E =-.102234E+04  mag=    29.0000
  32 F= -.10223300E+04 E0= -.10223300E+04  d E =-.102233E+04  mag=    29.0000
  33 F= -.10223438E+04 E0= -.10223438E+04  d E =-.102234E+04  mag=    29.0000
  34 F= -.10223394E+04 E0= -.10223394E+04  d E =-.102234E+04  mag=    29.0000
  35 F= -.10223503E+04 E0= -.10223503E+04  d E =-.102235E+04  mag=    29.0000
  36 F= -.10223292E+04 E0= -.10223292E+04  d E =-.102233E+04  mag=    29.0000
  37 F= -.10223644E+04 E0= -.10223644E+04  d E =-.102236E+04  mag=    29.0000
  38 F= -.10223605E+04 E0= -.10223605E+04  d E =-.102236E+04  mag=    29.0000
  39 F= -.10223657E+04 E0= -.10223657E+04  d E =-.102237E+04  mag=    29.0000
  40 F= -.10223612E+04 E0= -.10223612E+04  d E =-.102236E+04  mag=    29.0000
  41 F= -.10223589E+04 E0= -.10223589E+04  d E =-.102236E+04  mag=    29.0000
  42 F= -.10223556E+04 E0= -.10223556E+04  d E =-.102236E+04  mag=    29.0000
  43 F= -.10223544E+04 E0= -.10223544E+04  d E =-.102235E+04  mag=    29.0000
  44 F= -.10223593E+04 E0= -.10223593E+04  d E =-.102236E+04  mag=    29.0000
   1 F= -.10223637E+04 E0= -.10223637E+04  d E =-.221837E-11  mag=    29.0000

       N       E                     dE             d eps       ncg     rms          rms(c)
DAV:   1    -0.102236366082E+04   -0.10224E+04   -0.25353E-04   768   0.109E-01    0.502E-02
DAV:   2    -0.102236367091E+04   -0.10090E-04   -0.10410E-04   736   0.754E-02    0.515E-02
DAV:   3    -0.102236367764E+04   -0.67291E-05   -0.70049E-05   640   0.527E-02
   1 F= -.10223637E+04 E0= -.10223637E+04  d E =-.221837E-11  mag=    29.0000

  free  energy   TOTEN  =     -1022.36367764 eV
  energy  without entropy=    -1022.36367764  energy(sigma->0) =    -1022.36367764
```

It has 1 hole more than the nominal charges would give. It started from the perfect crystal's positions, with the bonds round one or two ions bent to hold the extra charge, slightly shaken. In 46 steps F fell by 14.01 eV, E0 ended at −1022.3637 eV, and the largest force ended at 0.313 eV/Å. The cell's moment is 29.00 μB, against 28.00 without the defect. The relaxation and the second sampling of k took 199 min of wall time on 16 CPU cores.

Its atoms are O 1 to 56, Al 57 to 87, K 88 to 92 and Gd 93 to 96. These are the relaxed atoms nearest to the defect, and any others that moved far, with the moments that VASP found in their spheres.

| Atom | From the defect (Å) | Offset x, y, z (Å) | Moved (Å) | Moment (μB) |
|---|---|---|---|---|
| K90 (the defect's) | 0.00 | 0.00 0.00 0.00 | 0.96 | 0.01 |
| O3 | 2.36 | −0.63 0.33 2.25 | 0.39 | 0.37 |
| O34 | 2.38 | 2.23 0.43 0.71 | 0.31 | 0.04 |
| O23 | 2.58 | −1.22 −2.14 0.79 | 0.37 | −0.01 |
| O21 | 2.64 | −1.12 2.19 −0.96 | 1.97 | −0.02 |
| Al71 | 2.68 | 0.48 −1.20 −2.35 | 0.39 | 0.00 |
| O55 | 2.74 | 1.10 −2.31 −0.98 | 0.44 | −0.01 |
| O45 | 2.77 | 1.80 0.11 −2.11 | 0.30 | 0.00 |
| O6 | 2.78 | −2.72 0.10 0.58 | 0.15 | 0.00 |
| O12 | 2.93 | −1.24 −1.64 −2.08 | 0.17 | 0.00 |
| Al65 | 2.95 | −2.59 1.17 −0.79 | 0.70 | 0.00 |
| Al63 | 3.00 | −1.99 −0.96 2.02 | 0.17 | 0.00 |
| O54 | 3.00 | 1.29 −1.92 1.92 | 0.12 | 0.18 |
| Al81 | 3.09 | 2.88 0.76 −0.83 | 0.08 | 0.00 |
| O15 | 4.39 | −3.47 2.63 −0.56 | 1.51 | −0.02 |
| Al68 | 4.52 | −2.10 3.91 −0.82 | 0.32 | 0.00 |
| O44 | 5.19 | 3.21 −4.03 −0.58 | 0.36 | −0.01 |
| Gd93 | 5.91 | −4.74 2.66 −2.32 | 0.35 | 6.79 |

These pairs are much closer than any of their kind in the perfect crystal: Al–K at 2.68 Å, K–Gd at 3.62 Å, K–K at 3.84 Å and Gd–K at 3.89 Å.

VASP's levels round the last filled one were these, in eV.

```
 spin component 1
 k-point     1 :       0.1880   -0.1470   -0.2920
  band No.  band energies     occupation
    278       2.6904      1.00000
    279       2.7350      1.00000
    280       2.7500      1.00000
    281       2.7778      1.00000
    282       2.8519      1.00000
    283       2.9200      1.00000
    284       8.0409      0.00000
    285       8.1955      0.00000
    286       8.2428      0.00000
    287       8.3389      0.00000
    288       8.5990      0.00000
    289       8.7167      0.00000
 spin component 2
 k-point     1 :       0.1880   -0.1470   -0.2920
  band No.  band energies     occupation
    249       2.7141      1.00000
    250       2.7473      1.00000
    251       2.7777      1.00000
    252       2.8381      1.00000
    253       2.8518      1.00000
    254       3.0816      1.00000
    255       3.2821      0.00000
    256       8.2350      0.00000
    257       8.4178      0.00000
    258       8.6245      0.00000
    259       8.6795      0.00000
    260       8.6834      0.00000
```

The mean potential at the atoms differs from the perfect cell's so that +0.146 eV is added to each, and the perfect cell's highest filled level, 2.980 eV, is taken away. The shares are from VASP's projections on the atoms.

| Spin | Band | Level (eV) | Filling | Atoms spanned | Largest shares |
|---|---|---|---|---|---|
| up | 283 | 0.09 | 1.00 | 4.4 | O34 40%, O31 23%, O13 7% |
| up | 284 | 5.21 | 0.00 | 3.2 | Gd94 55%, Gd96 5%, O44 4% |
| down | 254 | 0.25 | 1.00 | 6.5 | O34 30%, O54 16%, O31 14% |
| down | 255 | 0.45 | 0.00 | 4.5 | O3 40%, O54 19%, O7 15% |

VASP's potentials at the atoms were these, in eV.

```
       1 -74.0393       2 -74.0047       3 -74.0938       4 -73.2932       5 -73.5213
       6 -73.8445       7 -74.0393       8 -73.5075       9 -73.5705      10 -73.4835
      11 -73.2790      12 -74.2038      13 -73.4022      14 -73.4872      15 -73.2219
      16 -73.9849      17 -73.8539      18 -73.9362      19 -73.7807      20 -73.7839
      21 -73.9473      22 -73.6950      23 -73.4614      24 -73.3824      25 -73.9131
      26 -73.8107      27 -73.8034      28 -73.5986      29 -74.2778      30 -74.0293
      31 -73.4331      32 -73.3839      33 -73.5241      34 -72.7648      35 -73.4846
      36 -73.5671      37 -74.1508      38 -73.3950      39 -73.7975      40 -73.6224
      41 -73.4187      42 -73.5864      43 -74.9380      44 -74.2451      45 -74.1966
      46 -73.8324      47 -73.5319      48 -73.9456      49 -73.8640      50 -73.7502
      51 -73.6649      52 -73.9867      53 -73.8911      54 -73.6239      55 -73.6663
      56 -74.1407      57 -77.1173      58 -76.9415      59 -76.9943      60 -77.1343
      61 -77.1688      62 -76.9692      63 -77.2156      64 -77.0127      65 -77.0603
      66 -77.1182      67 -77.1590      68 -77.3457      69 -77.1841      70 -77.2173
      71 -77.7599      72 -77.1921      73 -77.0092      74 -76.9070      75 -76.8782
      76 -76.9960      77 -77.4126      78 -77.0162      79 -76.8564      80 -77.1298
      81 -77.1994      82 -77.1218      83 -77.0683      84 -77.5338      85 -77.2578
      86 -77.1350      87 -77.1606      88 -11.3496      89 -11.2835      90 -11.1086
      91 -11.0668      92 -11.1208      93 -47.4351      94 -47.9939      95 -47.8172
      96 -47.9969
```

The point-charge model gives +0.152 eV for the images. Beyond 4.84 Å the 53 far atoms' potentials differ from the model's by +0.086 V, with a scatter of 0.191 V. So E_corr = 0.152 − (−1)(0.086) = +0.238 eV.

E_defect − E_perfect = −1022.3637 − (−1037.3774) = 15.014 eV.

With the second sampling of k the same atoms gave this.

```
   1 F= -.10223894E+04 E0= -.10223894E+04  d E =-.401536E-11  mag=    29.0000
```

There the difference is −1022.3895 − (−1037.4058) = 15.016 eV. The error bar is √(0.003² + 0.191² + 0.008²), which is rounded to 0.19 eV.

Against the pure elements, with E_F = 0, E_f = 15.014 + (0.238) − (−5.710) + (−6.668) + (−1)(3.011) = 11.28 ± 0.19 eV. It becomes 11.28 − (−2.90) + (−8.56) = 5.63 eV when O-rich and 11.28 − (−0.07) + (−0.06) = 11.29 eV when O-poor.

##### Charge −2

VASP printed this energy after each step of the relaxation, in eV, and then these last iterations.

```
   1 F= -.10031699E+04 E0= -.10031699E+04  d E =-.116935E-39  mag=    28.0000
   1 F= -.10144946E+04 E0= -.10144946E+04  d E =-.101449E+04  mag=    28.0000
   2 F= -.10163466E+04 E0= -.10163466E+04  d E =-.101635E+04  mag=    28.0000
   3 F= -.10169636E+04 E0= -.10169636E+04  d E =-.101696E+04  mag=    28.0000
   4 F= -.10167315E+04 E0= -.10167315E+04  d E =-.101673E+04  mag=    28.0000
   5 F= -.10174257E+04 E0= -.10174257E+04  d E =-.101743E+04  mag=    28.0000
   6 F= -.10174384E+04 E0= -.10174384E+04  d E =-.101744E+04  mag=    28.0000
   7 F= -.10175326E+04 E0= -.10175326E+04  d E =-.101753E+04  mag=    28.0000
   8 F= -.10175064E+04 E0= -.10175064E+04  d E =-.101751E+04  mag=    28.0000
   9 F= -.10177881E+04 E0= -.10177881E+04  d E =-.101779E+04  mag=    28.0000
  10 F= -.10178361E+04 E0= -.10178361E+04  d E =-.101784E+04  mag=    28.0000
  11 F= -.10180268E+04 E0= -.10180268E+04  d E =-.101803E+04  mag=    28.0000
  12 F= -.10183074E+04 E0= -.10183074E+04  d E =-.101831E+04  mag=    28.0000
  13 F= -.10185062E+04 E0= -.10185062E+04  d E =-.101851E+04  mag=    28.0000
  14 F= -.10186183E+04 E0= -.10186183E+04  d E =-.101862E+04  mag=    28.0000
  15 F= -.10185932E+04 E0= -.10185932E+04  d E =-.101859E+04  mag=    28.0000
  16 F= -.10187723E+04 E0= -.10187723E+04  d E =-.101877E+04  mag=    28.0000
  17 F= -.10187570E+04 E0= -.10187570E+04  d E =-.101876E+04  mag=    28.0000
  18 F= -.10188209E+04 E0= -.10188209E+04  d E =-.101882E+04  mag=    28.0000
  19 F= -.10188101E+04 E0= -.10188101E+04  d E =-.101881E+04  mag=    28.0000
  20 F= -.10188957E+04 E0= -.10188957E+04  d E =-.101890E+04  mag=    28.0000
  21 F= -.10188408E+04 E0= -.10188408E+04  d E =-.101884E+04  mag=    28.0000
  22 F= -.10189398E+04 E0= -.10189398E+04  d E =-.101894E+04  mag=    28.0000
  23 F= -.10190036E+04 E0= -.10190036E+04  d E =-.101900E+04  mag=    28.0000
  24 F= -.10190092E+04 E0= -.10190092E+04  d E =-.101901E+04  mag=    28.0000
  25 F= -.10190441E+04 E0= -.10190441E+04  d E =-.101904E+04  mag=    28.0000
  26 F= -.10190148E+04 E0= -.10190148E+04  d E =-.101901E+04  mag=    28.0000
  27 F= -.10190731E+04 E0= -.10190731E+04  d E =-.101907E+04  mag=    28.0000
  28 F= -.10190899E+04 E0= -.10190899E+04  d E =-.101909E+04  mag=    28.0000
  29 F= -.10190819E+04 E0= -.10190819E+04  d E =-.101908E+04  mag=    28.0000
  30 F= -.10190840E+04 E0= -.10190840E+04  d E =-.101908E+04  mag=    28.0000
  31 F= -.10190957E+04 E0= -.10190957E+04  d E =-.101910E+04  mag=    28.0000
  32 F= -.10190970E+04 E0= -.10190970E+04  d E =-.101910E+04  mag=    28.0000
  33 F= -.10191077E+04 E0= -.10191077E+04  d E =-.101911E+04  mag=    28.0000
  34 F= -.10191020E+04 E0= -.10191020E+04  d E =-.101910E+04  mag=    28.0000
  35 F= -.10191076E+04 E0= -.10191076E+04  d E =-.101911E+04  mag=    28.0000
  36 F= -.10190919E+04 E0= -.10190919E+04  d E =-.101909E+04  mag=    28.0000
  37 F= -.10191101E+04 E0= -.10191101E+04  d E =-.101911E+04  mag=    28.0000
  38 F= -.10190844E+04 E0= -.10190844E+04  d E =-.101908E+04  mag=    28.0000
  39 F= -.10191129E+04 E0= -.10191129E+04  d E =-.101911E+04  mag=    28.0000
  40 F= -.10191051E+04 E0= -.10191051E+04  d E =-.101911E+04  mag=    28.0000
   1 F= -.10191053E+04 E0= -.10191053E+04  d E =-.117554E-14  mag=    28.0000

       N       E                     dE             d eps       ncg     rms          rms(c)
DAV:   1    -0.101910520219E+04   -0.10191E+04   -0.29989E-04   760   0.300E-01    0.537E-02
DAV:   2    -0.101910524268E+04   -0.40484E-04   -0.42855E-04   800   0.125E-01    0.117E-01
DAV:   3    -0.101910526345E+04   -0.20770E-04   -0.22507E-04   736   0.974E-02    0.693E-02
DAV:   4    -0.101910527740E+04   -0.13958E-04   -0.13862E-04   664   0.722E-02
   1 F= -.10191053E+04 E0= -.10191053E+04  d E =-.117554E-14  mag=    28.0000

  free  energy   TOTEN  =     -1019.10527740 eV
  energy  without entropy=    -1019.10527740  energy(sigma->0) =    -1019.10527740
```

At this charge every ion could keep its nominal one. It started from the perfect crystal's positions, slightly shaken. In 42 steps F fell by 15.94 eV, E0 ended at −1019.1053 eV, and the largest force ended at 0.220 eV/Å. The cell's moment is 28.00 μB, against 28.00 without the defect. The relaxation and the second sampling of k took 181 min of wall time on 16 CPU cores.

Its atoms are O 1 to 56, Al 57 to 87, K 88 to 92 and Gd 93 to 96. These are the relaxed atoms nearest to the defect, and any others that moved far, with the moments that VASP found in their spheres.

| Atom | From the defect (Å) | Offset x, y, z (Å) | Moved (Å) | Moment (μB) |
|---|---|---|---|---|
| K90 (the defect's) | 0.00 | 0.00 0.00 0.00 | 0.98 | 0.00 |
| O3 | 2.32 | −0.62 0.37 2.20 | 0.32 | 0.00 |
| O34 | 2.37 | 2.23 0.37 0.71 | 0.28 | 0.00 |
| O23 | 2.58 | −1.22 −2.12 0.81 | 0.34 | −0.02 |
| O21 | 2.64 | −1.11 2.19 −0.95 | 1.98 | −0.02 |
| Al71 | 2.66 | 0.48 −1.21 −2.32 | 0.40 | 0.00 |
| O55 | 2.72 | 1.12 −2.30 −0.94 | 0.43 | −0.01 |
| O45 | 2.76 | 1.79 0.12 −2.09 | 0.28 | −0.01 |
| O6 | 2.80 | −2.73 0.11 0.60 | 0.13 | 0.00 |
| O12 | 2.92 | −1.24 −1.66 −2.05 | 0.17 | 0.00 |
| Al65 | 2.93 | −2.58 1.17 −0.77 | 0.69 | 0.00 |
| Al63 | 2.97 | −1.95 −0.87 2.06 | 0.11 | 0.00 |
| Al81 | 3.08 | 2.87 0.74 −0.80 | 0.09 | 0.00 |
| O54 | 3.12 | 1.36 −2.03 1.95 | 0.22 | −0.01 |
| Gd94 | 3.81 | 0.34 −3.71 0.77 | 0.30 | 6.80 |
| O15 | 4.38 | −3.46 2.63 −0.58 | 1.48 | −0.02 |
| Al68 | 4.51 | −2.10 3.91 −0.79 | 0.31 | 0.00 |
| O16 | 4.68 | −2.28 −4.03 −0.65 | 0.33 | −0.01 |
| O44 | 5.21 | 3.24 −4.04 −0.60 | 0.41 | −0.01 |
| Gd93 | 5.89 | −4.74 2.63 −2.31 | 0.33 | 6.79 |

These pairs are much closer than any of their kind in the perfect crystal: Al–K at 2.66 Å, K–Gd at 3.58 Å, Gd–K at 3.81 Å and K–K at 3.86 Å.

VASP's levels round the last filled one were these, in eV.

```
 spin component 1
 k-point     1 :       0.1880   -0.1470   -0.2920
  band No.  band energies     occupation
    278       2.7777      1.00000
    279       2.8587      1.00000
    280       2.9555      1.00000
    281       3.1806      1.00000
    282       3.2047      1.00000
    283       3.3546      1.00000
    284       8.0882      0.00000
    285       8.1866      0.00000
    286       8.2255      0.00000
    287       8.3804      0.00000
    288       8.5775      0.00000
    289       8.6785      0.00000
 spin component 2
 k-point     1 :       0.1880   -0.1470   -0.2920
  band No.  band energies     occupation
    250       2.7710      1.00000
    251       2.8519      1.00000
    252       2.9410      1.00000
    253       3.1790      1.00000
    254       3.1972      1.00000
    255       3.3510      1.00000
    256       8.1852      0.00000
    257       8.3917      0.00000
    258       8.6139      0.00000
    259       8.6612      0.00000
    260       8.6707      0.00000
    261       8.6814      0.00000
```

The mean potential at the atoms differs from the perfect cell's so that +0.125 eV is added to each, and the perfect cell's highest filled level, 2.980 eV, is taken away. The shares are from VASP's projections on the atoms.

| Spin | Band | Level (eV) | Filling | Atoms spanned | Largest shares |
|---|---|---|---|---|---|
| up | 280 | 0.10 | 1.00 | 11 | O13 15%, O54 15%, O34 14% |
| up | 281 | 0.33 | 1.00 | 3 | O3 51%, O41 26%, K88 3% |
| up | 282 | 0.35 | 1.00 | 5.7 | O34 34%, O54 16%, O31 15% |
| up | 283 | 0.50 | 1.00 | 3.8 | O3 47%, O7 16%, O34 8% |
| up | 284 | 5.23 | 0.00 | 9.3 | Gd94 27%, Gd95 13%, Gd93 10% |
| down | 253 | 0.32 | 1.00 | 3 | O3 52%, O41 26%, K88 3% |
| down | 254 | 0.34 | 1.00 | 5.6 | O34 34%, O31 15%, O54 15% |
| down | 255 | 0.50 | 1.00 | 3.7 | O3 47%, O7 17%, O34 8% |
| down | 256 | 5.33 | 0.00 | 5 | Gd95 42%, Gd93 11%, Gd96 6% |

VASP's potentials at the atoms were these, in eV.

```
       1 -73.9267       2 -73.7904       3 -72.2382       4 -73.4502       5 -73.6816
       6 -73.7853       7 -73.2690       8 -73.6462       9 -73.5492      10 -73.6003
      11 -73.3767      12 -74.1894      13 -73.2388      14 -73.5751      15 -73.3450
      16 -74.0975      17 -73.8534      18 -73.9776      19 -73.8666      20 -73.7105
      21 -74.0454      22 -73.7142      23 -73.3781      24 -73.4562      25 -73.9964
      26 -73.6015      27 -73.7843      28 -73.6772      29 -74.3296      30 -74.1153
      31 -73.1964      32 -73.4849      33 -73.6689      34 -72.5184      35 -73.3059
      36 -73.6737      37 -73.9333      38 -73.4850      39 -73.8597      40 -73.6219
      41 -73.2587      42 -73.7226      43 -74.9753      44 -74.3070      45 -74.1518
      46 -73.8952      47 -73.5900      48 -73.7649      49 -73.8328      50 -73.8679
      51 -73.6368      52 -74.0784      53 -74.0419      54 -73.0358      55 -73.7080
      56 -74.2256      57 -76.8872      58 -77.0911      59 -76.9160      60 -77.2778
      61 -77.1378      62 -77.0830      63 -76.8921      64 -77.1732      65 -77.1023
      66 -77.2374      67 -77.1694      68 -77.4388      69 -77.1239      70 -77.3431
      71 -77.7711      72 -77.3221      73 -76.5141      74 -76.9606      75 -76.7911
      76 -77.0977      77 -77.2488      78 -77.1479      79 -76.7349      80 -77.2642
      81 -77.1579      82 -77.2525      83 -77.1218      84 -77.6387      85 -77.3894
      86 -77.1431      87 -77.2561      88 -11.2821      89 -11.4322      90 -10.8154
      91 -11.1601      92 -11.1742      93 -47.4297      94 -47.7750      95 -47.9144
      96 -48.0521
```

The point-charge model gives +0.607 eV for the images. Beyond 4.84 Å the 53 far atoms' potentials differ from the model's by +0.093 V, with a scatter of 0.206 V. So E_corr = 0.607 − (−2)(0.093) = +0.793 eV.

E_defect − E_perfect = −1019.1053 − (−1037.3774) = 18.272 eV.

With the second sampling of k the same atoms gave this.

```
   1 F= -.10191309E+04 E0= -.10191309E+04  d E =-.346640E-22  mag=    28.0000
```

There the difference is −1019.1309 − (−1037.4058) = 18.275 eV. The error bar is √(0.003² + 0.412² + 0.014²), which is rounded to 0.41 eV.

Against the pure elements, with E_F = 0, E_f = 18.272 + (0.793) − (−5.710) + (−6.668) + (−2)(3.011) = 12.08 ± 0.41 eV. It becomes 12.08 − (−2.90) + (−8.56) = 6.43 eV when O-rich and 12.08 − (−0.07) + (−0.06) = 12.10 eV when O-poor.

##### Its transition levels

Its lowest states cross where E_F = (11.28 − (10.97))/1 = 0.31 eV, from 0 to −1 and E_F = (12.08 − (11.28))/1 = 0.80 eV, from −1 to −2.

#### The Gd vacancy, on site Gd1

##### Charge 0

VASP printed this energy after each step of the relaxation, in eV, and then these last iterations.

```
   1 F= -.97816716E+03 E0= -.97816383E+03  d E =-.667173E-02  mag=    20.0000
   1 F= -.97860363E+03 E0= -.97860228E+03  d E =-.978604E+03  mag=    20.0000
   2 F= -.97907012E+03 E0= -.97906709E+03  d E =-.979070E+03  mag=    20.0000
   3 F= -.97875967E+03 E0= -.97875812E+03  d E =-.978760E+03  mag=    20.0000
   4 F= -.97941058E+03 E0= -.97940806E+03  d E =-.979411E+03  mag=    20.0000
   5 F= -.97934679E+03 E0= -.97934463E+03  d E =-.979347E+03  mag=    20.0000
   6 F= -.97946116E+03 E0= -.97945831E+03  d E =-.979461E+03  mag=    20.0000
   7 F= -.97932479E+03 E0= -.97932151E+03  d E =-.979325E+03  mag=    20.0000
   8 F= -.97948167E+03 E0= -.97947860E+03  d E =-.979482E+03  mag=    20.0000
   9 F= -.97936345E+03 E0= -.97935980E+03  d E =-.979363E+03  mag=    20.0000
  10 F= -.97947172E+03 E0= -.97946857E+03  d E =-.979472E+03  mag=    20.0000
  11 F= -.97942199E+03 E0= -.97941838E+03  d E =-.979422E+03  mag=    20.0000
  12 F= -.97948900E+03 E0= -.97948561E+03  d E =-.979489E+03  mag=    20.0000
  13 F= -.97942286E+03 E0= -.97941896E+03  d E =-.979423E+03  mag=    20.0000
  14 F= -.97951973E+03 E0= -.97951608E+03  d E =-.979520E+03  mag=    20.0000
  15 F= -.97949597E+03 E0= -.97949225E+03  d E =-.979496E+03  mag=    20.0000
  16 F= -.97952472E+03 E0= -.97952103E+03  d E =-.979525E+03  mag=    20.0000
  17 F= -.97950745E+03 E0= -.97950389E+03  d E =-.979507E+03  mag=    20.0000
  18 F= -.97952857E+03 E0= -.97952493E+03  d E =-.979529E+03  mag=    20.0000
  19 F= -.97951260E+03 E0= -.97950916E+03  d E =-.979513E+03  mag=    20.0000
  20 F= -.97951353E+03 E0= -.97951013E+03  d E =-.979514E+03  mag=    20.0000
  21 F= -.97950282E+03 E0= -.97949964E+03  d E =-.979503E+03  mag=    20.0000
  22 F= -.97947942E+03 E0= -.97947593E+03  d E =-.979479E+03  mag=    20.0000
  23 F= -.97951284E+03 E0= -.97950950E+03  d E =-.979513E+03  mag=    20.0000
   1 F= -.97953550E+03 E0= -.97953205E+03  d E =-.690939E-02  mag=    20.0000
   1 F= -.97946216E+03 E0= -.97945839E+03  d E =-.754671E-02  mag=    20.0000
   1 F= -.97950021E+03 E0= -.97949674E+03  d E =-.692981E-02  mag=    20.0000
   1 F= -.97947749E+03 E0= -.97947399E+03  d E =-.699683E-02  mag=    20.0000
   1 F= -.97950846E+03 E0= -.97950534E+03  d E =-.624798E-02  mag=    20.0000
   1 F= -.97950641E+03 E0= -.97950283E+03  d E =-.717354E-02  mag=    20.0000
   1 F= -.97951456E+03 E0= -.97951107E+03  d E =-.698520E-02  mag=    20.0000
   1 F= -.97932504E+03 E0= -.97932214E+03  d E =-.580267E-02  mag=    20.0000
   1 F= -.97947094E+03 E0= -.97946710E+03  d E =-.768750E-02  mag=    20.0000
   1 F= -.97963434E+03 E0= -.97963068E+03  d E =-.733045E-02  mag=   -12.0000
   1 F= -.97950175E+03 E0= -.97949930E+03  d E =-.979502E+03  mag=   -12.0000
   2 F= -.97967566E+03 E0= -.97967260E+03  d E =-.979676E+03  mag=   -12.0000
   3 F= -.97959859E+03 E0= -.97959623E+03  d E =-.979599E+03  mag=   -12.0000
   4 F= -.97969016E+03 E0= -.97968701E+03  d E =-.979690E+03  mag=   -12.0000
   5 F= -.97967075E+03 E0= -.97966794E+03  d E =-.979671E+03  mag=   -12.0000
   6 F= -.97968391E+03 E0= -.97968092E+03  d E =-.979684E+03  mag=   -12.0000
   7 F= -.97963653E+03 E0= -.97963329E+03  d E =-.979637E+03  mag=   -12.0000
   8 F= -.97969867E+03 E0= -.97969555E+03  d E =-.979699E+03  mag=   -12.0000
   9 F= -.97966411E+03 E0= -.97966095E+03  d E =-.979664E+03  mag=   -12.0000
  10 F= -.97968984E+03 E0= -.97968667E+03  d E =-.979690E+03  mag=   -12.0000
  11 F= -.97964115E+03 E0= -.97963802E+03  d E =-.979641E+03  mag=   -12.0000
  12 F= -.97969285E+03 E0= -.97968973E+03  d E =-.979693E+03  mag=   -12.0000
  13 F= -.97968517E+03 E0= -.97968209E+03  d E =-.979685E+03  mag=   -12.0000
  14 F= -.97969951E+03 E0= -.97969620E+03  d E =-.979700E+03  mag=   -12.0000
  15 F= -.97960412E+03 E0= -.97960081E+03  d E =-.979604E+03  mag=   -12.0000
   1 F= -.97970393E+03 E0= -.97970055E+03  d E =-.675160E-02  mag=   -12.0000

       N       E                     dE             d eps       ncg     rms          rms(c)
DAV:   1    -0.979703795886E+03   -0.97970E+03   -0.33153E-03   792   0.610E-01    0.350E-01
DAV:   2    -0.979703885644E+03   -0.89758E-04   -0.10451E-03   664   0.158E-01    0.290E-01
DAV:   3    -0.979703926507E+03   -0.40863E-04   -0.48802E-04   640   0.178E-01
   1 F= -.97970393E+03 E0= -.97970055E+03  d E =-.675160E-02  mag=   -12.0000

  free  energy   TOTEN  =      -979.70392651 eV
  energy  without entropy=     -979.69717490  energy(sigma->0) =     -979.70055071
```

It has 3 holes more than the nominal charges would give. It started from PET-OMat's structure, with the bonds round one or two ions bent to hold the extra charge, slightly shaken. In 50 steps F fell by 1.54 eV, E0 ended at −979.7006 eV, and the largest force ended at 0.370 eV/Å. The cell's moment is −12.00 μB, against 28.00 without the defect. The last 17 of those steps, a run of their own, and the second sampling of k took 157 min of wall time on 16 CPU cores.

Its atoms are O 1 to 56, Al 57 to 88, K 89 to 92 and Gd 93 to 95. These are the relaxed atoms nearest to the defect, and any others that moved far, with the moments that VASP found in their spheres.

| Atom | From the defect (Å) | Offset x, y, z (Å) | Moved (Å) | Moment (μB) |
|---|---|---|---|---|
| O29 | 2.58 | −0.12 0.00 −2.58 | 0.33 | 0.07 |
| O24 | 2.81 | −0.78 2.29 1.43 | 0.22 | 0.06 |
| O21 | 2.81 | −0.77 −2.30 1.43 | 0.22 | 0.05 |
| O56 | 2.81 | 1.50 2.38 0.06 | 0.23 | 0.19 |
| O45 | 2.82 | 1.49 −2.39 0.06 | 0.23 | 0.18 |
| O25 | 2.88 | −0.87 2.41 −1.31 | 0.33 | 0.45 |
| O20 | 2.88 | −0.87 −2.41 −1.31 | 0.33 | 0.45 |
| O43 | 2.90 | 2.67 0.00 1.13 | 0.33 | 0.03 |
| O15 | 3.17 | −2.84 0.00 1.39 | 0.41 | 0.01 |
| Al60 | 3.18 | −0.02 1.67 −2.71 | 0.06 | −0.01 |
| Al57 | 3.19 | −0.01 −1.68 −2.71 | 0.05 | −0.01 |
| Al84 | 3.24 | 2.39 1.68 1.40 | 0.05 | 0.00 |
| Al81 | 3.24 | 2.39 −1.68 1.40 | 0.05 | 0.00 |
| Al65 | 3.28 | −2.42 −1.68 1.43 | 0.04 | 0.00 |
| Gd94 | 7.12 | −0.16 6.47 2.95 | 0.10 | −0.97 |

On the way, 3 of the magnetic ions' moments turned over, so this energy also has that change of spin order in it.

VASP's levels round the last filled one were these, in eV.

```
 spin component 1
 k-point     1 :       0.1880   -0.1470   -0.2920
  band No.  band energies     occupation
    246       2.3941      1.00000
    247       2.4517      1.00000
    248       2.4650      1.00000
    249       2.5180      1.00000
    250       2.5357      1.00000
    251       2.5978      1.00000
    252       6.7290      0.00000
    253       6.7601      0.00000
    254       6.7924      0.00000
    255       6.8158      0.00000
    256       8.1409      0.00000
    257       8.4938      0.00000
 spin component 2
 k-point     1 :       0.1880   -0.1470   -0.2920
  band No.  band energies     occupation
    258       2.5068      1.00000
    259       2.5384      1.00000
    260       2.5605      1.00000
    261       2.5739      1.00000
    262       2.6565      1.00000
    263       2.7567      0.84459
    264       2.7854      0.15541
    265       3.2369      0.00000
    266       3.2699      0.00000
    267       6.6301      0.00000
    268       6.6377      0.00000
    269       6.6851      0.00000
```

The mean potential at the atoms differs from the perfect cell's so that +0.334 eV is added to each, and the perfect cell's highest filled level, 2.980 eV, is taken away. The shares are from VASP's projections on the atoms.

| Spin | Band | Level (eV) | Filling | Atoms spanned | Largest shares |
|---|---|---|---|---|---|
| up | 251 | −0.05 | 1.00 | 21 | O32 10%, O41 8%, O10 8% |
| up | 252 | 4.08 | 0.00 | 1 | Gd94 100% |
| up | 253 | 4.11 | 0.00 | 1 | Gd94 99% |
| up | 254 | 4.15 | 0.00 | 1 | Gd94 99% |
| up | 255 | 4.17 | 0.00 | 1 | Gd94 99% |
| down | 263 | 0.11 | 0.84 | 9.4 | O45 19%, O56 16%, O40 14% |
| down | 264 | 0.14 | 0.16 | 10.2 | O56 18%, O45 17%, O33 13% |
| down | 265 | 0.59 | 0.00 | 5.8 | O20 25%, O25 21%, O13 19% |
| down | 266 | 0.62 | 0.00 | 5.9 | O25 26%, O20 22%, O4 18% |
| down | 267 | 3.98 | 0.00 | 1 | Gd94 100% |
| down | 268 | 3.99 | 0.00 | 1 | Gd94 100% |
| down | 269 | 4.04 | 0.00 | 1 | Gd94 100% |

Some of these orbitals are only partly filled, so a further distortion or another spin state could lower the energy.

E_defect − E_perfect = −979.7006 − (−1037.3774) = 57.677 eV.

With the second sampling of k the same atoms gave this.

```
   1 F= -.97972994E+03 E0= -.97972669E+03  d E =-.650525E-02  mag=    12.0000
```

There the difference is −979.7267 − (−1037.4058) = 57.679 eV. The error bar is √(0.002² + 0.006²), which is rounded to 0.01 eV.

Against the pure elements, with E_F = 0, E_f = 57.677 + (−40.399) = 17.28 ± 0.01 eV. It becomes 17.28 + (−9.89) = 7.39 eV when O-rich and 17.28 + (−1.39) = 15.89 eV when O-poor.

##### Charge −1

VASP printed this energy after each step of the relaxation, in eV, and then these last iterations.

```
   1 F= -.97719019E+03 E0= -.97718771E+03  d E =-.497416E-02  mag=    23.0000
   1 F= -.98058138E+03 E0= -.98057621E+03  d E =-.980581E+03  mag=    23.0000
   2 F= -.98104745E+03 E0= -.98104681E+03  d E =-.981047E+03  mag=    23.0000
   3 F= -.98097710E+03 E0= -.98097710E+03  d E =-.980977E+03  mag=    23.0000
   4 F= -.98140503E+03 E0= -.98140503E+03  d E =-.981405E+03  mag=    23.0000
   5 F= -.98155766E+03 E0= -.98155766E+03  d E =-.981558E+03  mag=    23.0000
   6 F= -.98155373E+03 E0= -.98155373E+03  d E =-.981554E+03  mag=    23.0000
   7 F= -.98161610E+03 E0= -.98161610E+03  d E =-.981616E+03  mag=    23.0000
   8 F= -.98158467E+03 E0= -.98158467E+03  d E =-.981585E+03  mag=    23.0000
   9 F= -.98165004E+03 E0= -.98165004E+03  d E =-.981650E+03  mag=    23.0000
  10 F= -.98164034E+03 E0= -.98164034E+03  d E =-.981640E+03  mag=    23.0000
  11 F= -.98165394E+03 E0= -.98165394E+03  d E =-.981654E+03  mag=    23.0000
  12 F= -.98164905E+03 E0= -.98164905E+03  d E =-.981649E+03  mag=    23.0000
  13 F= -.98164452E+03 E0= -.98164452E+03  d E =-.981645E+03  mag=    23.0000
  14 F= -.98164745E+03 E0= -.98164745E+03  d E =-.981647E+03  mag=    23.0000
  15 F= -.98165059E+03 E0= -.98165059E+03  d E =-.981651E+03  mag=    23.0000
  16 F= -.98163335E+03 E0= -.98163335E+03  d E =-.981633E+03  mag=    23.0000
   1 F= -.98163655E+03 E0= -.98163655E+03  d E =-.985333E-22  mag=    23.0000
   1 F= -.98165727E+03 E0= -.98165727E+03  d E =-.324376E-17  mag=    23.0000

       N       E                     dE             d eps       ncg     rms          rms(c)
DAV:   1    -0.981657237648E+03   -0.98166E+03   -0.17826E-03   808   0.157E-01    0.970E-02
DAV:   2    -0.981657260086E+03   -0.22438E-04   -0.22941E-04   680   0.983E-02    0.107E-01
DAV:   3    -0.981657273679E+03   -0.13593E-04   -0.13593E-04   640   0.704E-02
   1 F= -.98165727E+03 E0= -.98165727E+03  d E =-.324376E-17  mag=    23.0000

  free  energy   TOTEN  =      -981.65727368 eV
  energy  without entropy=     -981.65727368  energy(sigma->0) =     -981.65727368
```

It has 2 holes more than the nominal charges would give. It started from the perfect crystal's positions, with the bonds round one or two ions bent to hold the extra charge, slightly shaken. In 19 steps F fell by 4.47 eV, E0 ended at −981.6573 eV, and the largest force ended at 0.363 eV/Å. The cell's moment is 23.00 μB, against 28.00 without the defect. The relaxation and the second sampling of k took 183 min of wall time on 16 CPU cores.

Its atoms are O 1 to 56, Al 57 to 88, K 89 to 92 and Gd 93 to 95. These are the relaxed atoms nearest to the defect, and any others that moved far, with the moments that VASP found in their spheres.

| Atom | From the defect (Å) | Offset x, y, z (Å) | Moved (Å) | Moment (μB) |
|---|---|---|---|---|
| O29 | 2.62 | −0.10 0.01 −2.62 | 0.35 | 0.05 |
| O45 | 2.78 | 1.48 −2.35 0.03 | 0.19 | 0.02 |
| O56 | 2.78 | 1.48 2.35 0.03 | 0.19 | 0.03 |
| O21 | 2.80 | −0.78 −2.27 1.44 | 0.20 | 0.02 |
| O24 | 2.80 | −0.78 2.27 1.44 | 0.20 | 0.02 |
| O20 | 2.88 | −0.88 −2.39 −1.33 | 0.32 | 0.43 |
| O25 | 2.88 | −0.88 2.39 −1.33 | 0.32 | 0.43 |
| O43 | 2.95 | 2.71 0.00 1.17 | 0.37 | −0.01 |
| O15 | 3.18 | −2.86 0.00 1.40 | 0.44 | −0.01 |
| Al57 | 3.19 | 0.00 −1.68 −2.72 | 0.06 | 0.00 |
| Al60 | 3.20 | 0.00 1.68 −2.72 | 0.06 | 0.00 |
| Al84 | 3.22 | 2.38 1.68 1.37 | 0.07 | 0.00 |
| Al81 | 3.23 | 2.38 −1.69 1.38 | 0.07 | 0.00 |
| Al68 | 3.29 | −2.43 1.68 1.44 | 0.04 | 0.00 |

VASP's levels round the last filled one were these, in eV.

```
 spin component 1
 k-point     1 :       0.1880   -0.1470   -0.2920
  band No.  band energies     occupation
    264       2.5178      1.00000
    265       2.5533      1.00000
    266       2.5599      1.00000
    267       2.6323      1.00000
    268       2.6471      1.00000
    269       2.6814      1.00000
    270       7.9419      0.00000
    271       8.0453      0.00000
    272       8.5091      0.00000
    273       8.6117      0.00000
    274       8.7618      0.00000
    275       8.9371      0.00000
 spin component 2
 k-point     1 :       0.1880   -0.1470   -0.2920
  band No.  band energies     occupation
    241       2.5362      1.00000
    242       2.5722      1.00000
    243       2.5837      1.00000
    244       2.6529      1.00000
    245       2.6952      1.00000
    246       2.7365      1.00000
    247       3.2061      0.00000
    248       3.2440      0.00000
    249       8.0944      0.00000
    250       8.2682      0.00000
    251       8.3332      0.00000
    252       8.3358      0.00000
```

The mean potential at the atoms differs from the perfect cell's so that +0.299 eV is added to each, and the perfect cell's highest filled level, 2.980 eV, is taken away. The shares are from VASP's projections on the atoms.

| Spin | Band | Level (eV) | Filling | Atoms spanned | Largest shares |
|---|---|---|---|---|---|
| up | 269 | 0.00 | 1.00 | 8.8 | O56 27%, O33 15%, O24 10% |
| up | 270 | 5.26 | 0.00 | 2.6 | Gd94 55%, Gd95 29% |
| down | 246 | 0.05 | 1.00 | 8.9 | O56 27%, O33 14%, O24 7% |
| down | 247 | 0.52 | 0.00 | 4.4 | O20 37%, O13 27%, O25 10% |
| down | 248 | 0.56 | 0.00 | 4.4 | O25 38%, O4 26%, O20 10% |

VASP's potentials at the atoms were these, in eV.

```
       1 -74.1255       2 -74.2985       3 -73.6639       4 -74.8024       5 -73.6653
       6 -73.6832       7 -73.5360       8 -73.8703       9 -73.8690      10 -73.5093
      11 -73.6577      12 -73.6770      13 -74.8182      14 -73.6592      15 -74.1263
      16 -74.4366      17 -74.0175      18 -74.0544      19 -73.9292      20 -75.0968
      21 -73.5936      22 -73.9638      23 -73.9864      24 -73.5691      25 -75.0849
      26 -73.9521      27 -74.0810      28 -74.0100      29 -73.3953      30 -74.4525
      31 -73.5676      32 -73.5612      33 -73.6365      34 -73.8201      35 -73.5774
      36 -73.5759      37 -73.5978      38 -73.5712      39 -73.7891      40 -73.6605
      41 -73.5660      42 -73.5441      43 -74.1309      44 -74.4375      45 -73.4660
      46 -74.0550      47 -73.9143      48 -73.7567      49 -73.7978      50 -73.9359
      51 -73.9808      52 -73.7682      53 -73.7548      54 -73.9192      55 -74.0907
      56 -73.4322      57 -76.9246      58 -77.3872      59 -77.4039      60 -76.8757
      61 -77.3387      62 -77.1785      63 -77.1950      64 -77.3386      65 -77.1701
      66 -77.3626      67 -77.3808      68 -77.1564      69 -77.2612      70 -77.2443
      71 -77.2650      72 -77.2340      73 -77.1025      74 -77.1980      75 -77.2011
      76 -77.0957      77 -77.0572      78 -77.3381      79 -77.3531      80 -77.0412
      81 -77.1474      82 -77.3238      83 -77.3494      84 -77.1301      85 -77.3465
      86 -77.3260      87 -77.3403      88 -77.3261      89 -11.4214      90 -11.5308
      91 -11.2818      92 -11.2657      93 -48.1463      94 -48.3920      95 -48.3954
```

The point-charge model gives +0.152 eV for the images. Beyond 4.84 Å the 51 far atoms' potentials differ from the model's by +0.308 V, with a scatter of 0.282 V. So E_corr = 0.152 − (−1)(0.308) = +0.460 eV.

E_defect − E_perfect = −981.6573 − (−1037.3774) = 55.720 eV.

With the second sampling of k the same atoms gave this.

```
   1 F= -.98168524E+03 E0= -.98168524E+03  d E =-.225946E-29  mag=    23.0000
```

There the difference is −981.6852 − (−1037.4058) = 55.721 eV. The error bar is √(0.000² + 0.282² + 0.006²), which is rounded to 0.28 eV.

Against the pure elements, with E_F = 0, E_f = 55.720 + (0.460) + (−40.399) + (−1)(3.011) = 12.77 ± 0.28 eV. It becomes 12.77 + (−9.89) = 2.88 eV when O-rich and 12.77 + (−1.39) = 11.38 eV when O-poor.

##### Charge −2

VASP printed this energy after each step of the relaxation, in eV, and then these last iterations.

```
   1 F= -.97461979E+03 E0= -.97461903E+03  d E =-.153129E-02  mag=    22.0000
   1 F= -.97788224E+03 E0= -.97788224E+03  d E =-.977882E+03  mag=    22.0000
   2 F= -.97829334E+03 E0= -.97829327E+03  d E =-.978293E+03  mag=    22.0000
   3 F= -.97845502E+03 E0= -.97845451E+03  d E =-.978455E+03  mag=    22.0000
   4 F= -.97826876E+03 E0= -.97826860E+03  d E =-.978269E+03  mag=    22.0000
   5 F= -.97861702E+03 E0= -.97861650E+03  d E =-.978617E+03  mag=    22.0000
   6 F= -.97853748E+03 E0= -.97853696E+03  d E =-.978537E+03  mag=    22.0000
   7 F= -.97863728E+03 E0= -.97863657E+03  d E =-.978637E+03  mag=    22.0000
   8 F= -.97853463E+03 E0= -.97853324E+03  d E =-.978535E+03  mag=    22.0000
   9 F= -.97864854E+03 E0= -.97864752E+03  d E =-.978649E+03  mag=    22.0000
  10 F= -.97858541E+03 E0= -.97858433E+03  d E =-.978585E+03  mag=    22.0000
  11 F= -.97865339E+03 E0= -.97865222E+03  d E =-.978653E+03  mag=    22.0000
  12 F= -.97865010E+03 E0= -.97864906E+03  d E =-.978650E+03  mag=    22.0000
  13 F= -.97864772E+03 E0= -.97864676E+03  d E =-.978648E+03  mag=    22.0000
  14 F= -.97860955E+03 E0= -.97860886E+03  d E =-.978610E+03  mag=    22.0000
  15 F= -.97865498E+03 E0= -.97865380E+03  d E =-.978655E+03  mag=    22.0000
  16 F= -.97860641E+03 E0= -.97860539E+03  d E =-.978606E+03  mag=    22.0000
  17 F= -.97866353E+03 E0= -.97866280E+03  d E =-.978664E+03  mag=    22.0000
  18 F= -.97859832E+03 E0= -.97859744E+03  d E =-.978598E+03  mag=    22.0000
  19 F= -.97867267E+03 E0= -.97867156E+03  d E =-.978673E+03  mag=    22.0000
  20 F= -.97864036E+03 E0= -.97863905E+03  d E =-.978640E+03  mag=    22.0000
  21 F= -.97868020E+03 E0= -.97867915E+03  d E =-.978680E+03  mag=    22.0000
  22 F= -.97866060E+03 E0= -.97865965E+03  d E =-.978661E+03  mag=    22.0000
  23 F= -.97867669E+03 E0= -.97867551E+03  d E =-.978677E+03  mag=    22.0000
  24 F= -.97865632E+03 E0= -.97865541E+03  d E =-.978656E+03  mag=    22.0000
  25 F= -.97866565E+03 E0= -.97866465E+03  d E =-.978666E+03  mag=    22.0000
  26 F= -.97861426E+03 E0= -.97861340E+03  d E =-.978614E+03  mag=    22.0000
  27 F= -.97867708E+03 E0= -.97867620E+03  d E =-.978677E+03  mag=    22.0000
  28 F= -.97863823E+03 E0= -.97863753E+03  d E =-.978638E+03  mag=    22.0000
   1 F= -.97868991E+03 E0= -.97868897E+03  d E =-.186883E-02  mag=    22.0000
   1 F= -.97862942E+03 E0= -.97862868E+03  d E =-.146680E-02  mag=    22.0000
   1 F= -.97867809E+03 E0= -.97867758E+03  d E =-.101515E-02  mag=    22.0000
   1 F= -.97866366E+03 E0= -.97866316E+03  d E =-.100350E-02  mag=    22.0000
   1 F= -.97867977E+03 E0= -.97867921E+03  d E =-.111298E-02  mag=    22.0000
   1 F= -.97868622E+03 E0= -.97868523E+03  d E =-.198113E-02  mag=    22.0000
   1 F= -.97869046E+03 E0= -.97868939E+03  d E =-.214238E-02  mag=    22.0000
   1 F= -.97867914E+03 E0= -.97867823E+03  d E =-.180969E-02  mag=    22.0000

       N       E                     dE             d eps       ncg     rms          rms(c)
DAV:   1    -0.978683211982E+03   -0.97868E+03   -0.43124E-02   856   0.335E-01    0.185E+00
DAV:   2    -0.978679975433E+03    0.32365E-02   -0.63940E-03   864   0.230E-01    0.153E+00
DAV:   3    -0.978679135252E+03    0.84018E-03   -0.42583E-03   612   0.177E-01
   1 F= -.97867914E+03 E0= -.97867823E+03  d E =-.180969E-02  mag=    22.0000

  free  energy   TOTEN  =      -978.67913525 eV
  energy  without entropy=     -978.67732557  energy(sigma->0) =     -978.67823041
```

It has 1 hole more than the nominal charges would give. It started from the perfect crystal's positions, with the bonds round one or two ions bent to hold the extra charge, slightly shaken. In 37 steps F fell by 4.06 eV, E0 ended at −978.6782 eV, and the largest force ended at 0.191 eV/Å. The cell's moment is 22.00 μB, against 28.00 without the defect. The relaxation and the second sampling of k took 372 min of wall time on 16 CPU cores.

Its atoms are O 1 to 56, Al 57 to 88, K 89 to 92 and Gd 93 to 95. These are the relaxed atoms nearest to the defect, and any others that moved far, with the moments that VASP found in their spheres.

| Atom | From the defect (Å) | Offset x, y, z (Å) | Moved (Å) | Moment (μB) |
|---|---|---|---|---|
| O29 | 2.71 | −0.07 −0.01 −2.70 | 0.41 | 0.10 |
| O20 | 2.77 | −0.88 −2.30 −1.27 | 0.21 | 0.22 |
| O25 | 2.78 | −0.88 2.31 −1.28 | 0.22 | 0.19 |
| O56 | 2.78 | 1.52 2.33 0.05 | 0.18 | 0.01 |
| O45 | 2.78 | 1.51 −2.34 0.05 | 0.19 | 0.01 |
| O24 | 2.79 | −0.78 2.24 1.47 | 0.17 | 0.01 |
| O21 | 2.79 | −0.77 −2.24 1.47 | 0.17 | 0.01 |
| O43 | 2.99 | 2.74 0.00 1.20 | 0.40 | −0.01 |
| Al57 | 3.17 | −0.03 −1.70 −2.68 | 0.01 | 0.00 |
| Al60 | 3.17 | −0.02 1.68 −2.69 | 0.03 | 0.00 |
| O15 | 3.19 | −2.86 0.00 1.40 | 0.44 | −0.01 |
| Al81 | 3.25 | 2.39 −1.69 1.40 | 0.04 | 0.00 |
| Al84 | 3.25 | 2.40 1.69 1.40 | 0.04 | 0.00 |
| Al65 | 3.29 | −2.43 −1.69 1.43 | 0.03 | 0.00 |

VASP's levels round the last filled one were these, in eV.

```
 spin component 1
 k-point     1 :       0.1880   -0.1470   -0.2920
  band No.  band energies     occupation
    264       2.5212      1.00000
    265       2.5665      1.00000
    266       2.5854      1.00000
    267       2.6280      1.00000
    268       2.6694      1.00000
    269       2.6925      1.00000
    270       7.8553      0.00000
    271       7.9907      0.00000
    272       8.4483      0.00000
    273       8.5718      0.00000
    274       8.7150      0.00000
    275       8.8372      0.00000
 spin component 2
 k-point     1 :       0.1880   -0.1470   -0.2920
  band No.  band energies     occupation
    242       2.5820      1.00000
    243       2.6043      1.00000
    244       2.6572      1.00000
    245       2.6824      1.00000
    246       2.7373      1.00000
    247       2.8526      0.97214
    248       2.9067      0.02786
    249       8.0347      0.00000
    250       8.2112      0.00000
    251       8.2377      0.00000
    252       8.2465      0.00000
    253       8.2751      0.00000
```

The mean potential at the atoms differs from the perfect cell's so that +0.268 eV is added to each, and the perfect cell's highest filled level, 2.980 eV, is taken away. The shares are from VASP's projections on the atoms.

| Spin | Band | Level (eV) | Filling | Atoms spanned | Largest shares |
|---|---|---|---|---|---|
| up | 269 | −0.02 | 1.00 | 12.6 | O45 22%, O40 11%, O37 6% |
| up | 270 | 5.14 | 0.00 | 2.3 | Gd95 63%, Gd94 18%, O16 3% |
| down | 247 | 0.14 | 0.97 | 8 | O25 22%, O20 17%, O4 16% |
| down | 248 | 0.19 | 0.03 | 7.7 | O20 24%, O25 19%, O13 11% |

VASP's potentials at the atoms were these, in eV.

```
       1 -74.2268       2 -74.3250       3 -73.6792       4 -73.9521       5 -73.6701
       6 -73.7202       7 -73.4594       8 -73.8086       9 -73.7612      10 -73.4742
      11 -73.7050      12 -73.6426      13 -73.7643      14 -73.6910      15 -74.2331
      16 -74.4505      17 -73.9311      18 -74.1024      19 -73.8869      20 -73.9559
      21 -73.5546      22 -73.9548      23 -73.9702      24 -73.6160      25 -74.2473
      26 -73.9446      27 -74.1568      28 -74.0137      29 -73.5073      30 -74.3201
      31 -73.4955      32 -73.6107      33 -73.7178      34 -73.7836      35 -73.5672
      36 -73.5920      37 -73.5804      38 -73.6054      39 -73.8222      40 -73.6902
      41 -73.6024      42 -73.5205      43 -74.2520      44 -74.5101      45 -73.4184
      46 -74.0262      47 -73.9190      48 -73.7553      49 -73.8572      50 -73.9879
      51 -74.0052      52 -73.8911      53 -73.8190      54 -73.9329      55 -74.0083
      56 -73.4897      57 -76.7220      58 -77.2648      59 -77.2292      60 -76.8006
      61 -77.1484      62 -77.2321      63 -77.2514      64 -77.2481      65 -77.2290
      66 -77.3845      67 -77.4006      68 -77.2469      69 -77.3117      70 -77.2114
      71 -77.1266      72 -77.2926      73 -77.1533      74 -77.2399      75 -77.2415
      76 -77.1838      77 -77.0897      78 -77.2927      79 -77.2478      80 -77.1238
      81 -77.1827      82 -77.4033      83 -77.4003      84 -77.2077      85 -77.3171
      86 -77.4163      87 -77.3772      88 -77.3405      89 -11.4401      90 -11.4443
      91 -11.3964      92 -11.4001      93 -48.2650      94 -48.3914      95 -48.4997
```

The point-charge model gives +0.607 eV for the images. Beyond 4.84 Å the 51 far atoms' potentials differ from the model's by +0.236 V, with a scatter of 0.105 V. So E_corr = 0.607 − (−2)(0.236) = +1.079 eV.

E_defect − E_perfect = −978.6782 − (−1037.3774) = 58.699 eV.

With the second sampling of k the same atoms gave this.

```
   1 F= -.97870901E+03 E0= -.97870831E+03  d E =-.140208E-02  mag=    22.0000
```

There the difference is −978.7083 − (−1037.4058) = 58.698 eV. The error bar is √(0.002² + 0.211² + 0.017²), which is rounded to 0.21 eV.

Against the pure elements, with E_F = 0, E_f = 58.699 + (1.079) + (−40.399) + (−2)(3.011) = 13.36 ± 0.21 eV. It becomes 13.36 + (−9.89) = 3.47 eV when O-rich and 13.36 + (−1.39) = 11.97 eV when O-poor.

##### Charge −3

VASP printed this energy after each step of the relaxation, in eV, and then these last iterations.

```
   1 F= -.97135008E+03 E0= -.97135008E+03  d E =-.285600E-25  mag=    21.0000
   1 F= -.97518163E+03 E0= -.97518163E+03  d E =-.975182E+03  mag=    21.0000
   2 F= -.97524551E+03 E0= -.97524551E+03  d E =-.975246E+03  mag=    21.0000
   3 F= -.97563337E+03 E0= -.97563337E+03  d E =-.975633E+03  mag=    21.0000
   4 F= -.97526716E+03 E0= -.97526716E+03  d E =-.975267E+03  mag=    21.0000
   5 F= -.97569155E+03 E0= -.97569155E+03  d E =-.975692E+03  mag=    21.0000
   6 F= -.97569107E+03 E0= -.97569107E+03  d E =-.975691E+03  mag=    21.0000
   7 F= -.97575563E+03 E0= -.97575563E+03  d E =-.975756E+03  mag=    21.0000
   8 F= -.97574348E+03 E0= -.97574348E+03  d E =-.975743E+03  mag=    21.0000
   9 F= -.97578438E+03 E0= -.97578438E+03  d E =-.975784E+03  mag=    21.0000
  10 F= -.97573967E+03 E0= -.97573967E+03  d E =-.975740E+03  mag=    21.0000
  11 F= -.97579305E+03 E0= -.97579305E+03  d E =-.975793E+03  mag=    21.0000
  12 F= -.97575795E+03 E0= -.97575795E+03  d E =-.975758E+03  mag=    21.0000
  13 F= -.97579377E+03 E0= -.97579377E+03  d E =-.975794E+03  mag=    21.0000
  14 F= -.97577810E+03 E0= -.97577810E+03  d E =-.975778E+03  mag=    21.0000
  15 F= -.97578855E+03 E0= -.97578855E+03  d E =-.975789E+03  mag=    21.0000
  16 F= -.97576808E+03 E0= -.97576808E+03  d E =-.975768E+03  mag=    21.0000
  17 F= -.97579634E+03 E0= -.97579634E+03  d E =-.975796E+03  mag=    21.0000
  18 F= -.97577683E+03 E0= -.97577683E+03  d E =-.975777E+03  mag=    21.0000
   1 F= -.97578038E+03 E0= -.97578038E+03  d E =-.438243E-18  mag=    21.0000
   1 F= -.97580046E+03 E0= -.97580046E+03  d E =-.160106E-13  mag=    21.0000

       N       E                     dE             d eps       ncg     rms          rms(c)
DAV:   1    -0.975800412943E+03   -0.97580E+03   -0.27226E-03   840   0.196E-01    0.161E-01
DAV:   2    -0.975800441504E+03   -0.28561E-04   -0.29106E-04   688   0.109E-01    0.108E-01
DAV:   3    -0.975800460929E+03   -0.19425E-04   -0.19187E-04   640   0.772E-02
   1 F= -.97580046E+03 E0= -.97580046E+03  d E =-.160106E-13  mag=    21.0000

  free  energy   TOTEN  =      -975.80046093 eV
  energy  without entropy=     -975.80046093  energy(sigma->0) =     -975.80046093
```

At this charge every ion could keep its nominal one. It started from the perfect crystal's positions, slightly shaken. In 21 steps F fell by 4.45 eV, E0 ended at −975.8005 eV, and the largest force ended at 0.211 eV/Å. The relaxation hadn't ended, with about 0.06 eV still to gain, so the energy is an upper bound. The cell's moment is 21.00 μB, against 28.00 without the defect. The relaxation and the second sampling of k took 87 min of wall time on 16 CPU cores.

Its atoms are O 1 to 56, Al 57 to 88, K 89 to 92 and Gd 93 to 95. These are the relaxed atoms nearest to the defect, and any others that moved far, with the moments that VASP found in their spheres.

| Atom | From the defect (Å) | Offset x, y, z (Å) | Moved (Å) | Moment (μB) |
|---|---|---|---|---|
| O25 | 2.73 | −0.90 2.26 −1.25 | 0.16 | 0.00 |
| O20 | 2.73 | −0.90 −2.26 −1.25 | 0.16 | 0.00 |
| O56 | 2.78 | 1.52 2.33 0.05 | 0.19 | 0.00 |
| O45 | 2.79 | 1.52 −2.33 0.05 | 0.19 | 0.00 |
| O21 | 2.79 | −0.77 −2.23 1.49 | 0.16 | 0.00 |
| O24 | 2.79 | −0.78 2.23 1.49 | 0.16 | 0.00 |
| O29 | 2.83 | −0.03 0.00 −2.83 | 0.51 | 0.00 |
| O43 | 3.02 | 2.76 0.00 1.23 | 0.43 | −0.01 |
| Al60 | 3.14 | −0.03 1.68 −2.66 | 0.03 | 0.00 |
| Al57 | 3.14 | −0.03 −1.68 −2.66 | 0.03 | 0.00 |
| O15 | 3.19 | −2.87 0.00 1.39 | 0.44 | −0.01 |
| Al84 | 3.26 | 2.40 1.69 1.41 | 0.03 | 0.00 |
| Al81 | 3.26 | 2.40 −1.70 1.41 | 0.03 | 0.00 |
| Al68 | 3.28 | −2.43 1.69 1.42 | 0.03 | 0.00 |

VASP's levels round the last filled one were these, in eV.

```
 spin component 1
 k-point     1 :       0.1880   -0.1470   -0.2920
  band No.  band energies     occupation
    264       2.6382      1.00000
    265       2.6893      1.00000
    266       2.7050      1.00000
    267       2.8292      1.00000
    268       2.8478      1.00000
    269       2.9037      1.00000
    270       7.7297      0.00000
    271       7.9565      0.00000
    272       8.3913      0.00000
    273       8.5159      0.00000
    274       8.6490      0.00000
    275       8.7440      0.00000
 spin component 2
 k-point     1 :       0.1880   -0.1470   -0.2920
  band No.  band energies     occupation
    243       2.6355      1.00000
    244       2.6874      1.00000
    245       2.7025      1.00000
    246       2.8275      1.00000
    247       2.8440      1.00000
    248       2.9025      1.00000
    249       7.9679      0.00000
    250       8.1364      0.00000
    251       8.1662      0.00000
    252       8.1821      0.00000
    253       8.2084      0.00000
    254       8.2140      0.00000
```

The mean potential at the atoms differs from the perfect cell's so that +0.238 eV is added to each, and the perfect cell's highest filled level, 2.980 eV, is taken away. The shares are from VASP's projections on the atoms.

| Spin | Band | Level (eV) | Filling | Atoms spanned | Largest shares |
|---|---|---|---|---|---|
| up | 268 | 0.11 | 1.00 | 12.7 | O4 16%, O25 14%, O20 10% |
| up | 269 | 0.16 | 1.00 | 7.4 | O25 23%, O20 19%, O29 19% |
| up | 270 | 4.99 | 0.00 | 2.2 | Gd95 65%, Gd94 16%, O16 4% |
| down | 247 | 0.10 | 1.00 | 11.6 | O4 17%, O25 15%, O20 11% |
| down | 248 | 0.16 | 1.00 | 7.3 | O25 23%, O20 20%, O29 19% |
| down | 249 | 5.23 | 0.00 | 2.2 | Gd95 60%, Gd94 28% |

VASP's potentials at the atoms were these, in eV.

```
       1 -74.3459       2 -74.4006       3 -73.7331       4 -73.4265       5 -73.5830
       6 -73.7471       7 -73.4365       8 -73.7506       9 -73.7727      10 -73.4236
      11 -73.7146      12 -73.6199      13 -73.4372      14 -73.7101      15 -74.2999
      16 -74.4876      17 -73.9419      18 -74.1050      19 -73.8891      20 -73.1769
      21 -73.5572      22 -73.9412      23 -73.9794      24 -73.5183      25 -73.1624
      26 -73.9316      27 -74.1544      28 -73.9012      29 -72.9185      30 -74.2065
      31 -73.4210      32 -73.6163      33 -73.7394      34 -73.8241      35 -73.5764
      36 -73.4866      37 -73.4871      38 -73.5610      39 -73.8248      40 -73.7469
      41 -73.6426      42 -73.4098      43 -74.3460      44 -74.5403      45 -73.4640
      46 -73.9643      47 -73.9649      48 -73.8807      49 -73.9349      50 -74.0240
      51 -74.0637      52 -73.9213      53 -73.8571      54 -73.9810      55 -73.9682
      56 -73.4775      57 -76.5297      58 -77.1730      59 -77.1879      60 -76.5197
      61 -77.1053      62 -77.2838      63 -77.3152      64 -77.0801      65 -77.3013
      66 -77.3844      67 -77.4190      68 -77.2752      69 -77.3576      70 -77.0875
      71 -77.0994      72 -77.3238      73 -77.2677      74 -77.3029      75 -77.3198
      76 -77.2531      77 -77.1557      78 -77.2482      79 -77.2616      80 -77.1496
      81 -77.2743      82 -77.4439      83 -77.4565      84 -77.2728      85 -77.3515
      86 -77.4200      87 -77.4471      88 -77.3309      89 -11.4290      90 -11.4468
      91 -11.4425      92 -11.4315      93 -48.3525      94 -48.4614      95 -48.5651
```

The point-charge model gives +1.365 eV for the images. Beyond 4.84 Å the 51 far atoms' potentials differ from the model's by +0.191 V, with a scatter of 0.091 V. So E_corr = 1.365 − (−3)(0.191) = +1.938 eV.

E_defect − E_perfect = −975.8005 − (−1037.3774) = 61.577 eV.

With the second sampling of k the same atoms gave this.

```
   1 F= -.97582683E+03 E0= -.97582683E+03  d E =-.148959E-13  mag=    21.0000
```

There the difference is −975.8268 − (−1037.4058) = 61.579 eV. The error bar is √(0.002² + 0.274² + 0.058²), which is rounded to 0.28 eV.

Against the pure elements, with E_F = 0, E_f = 61.577 + (1.938) + (−40.399) + (−3)(3.011) = 14.08 ± 0.28 eV. It becomes 14.08 + (−9.89) = 4.19 eV when O-rich and 14.08 + (−1.39) = 12.69 eV when O-poor.

##### Its transition levels

Its lowest states cross where E_F = (13.36 − (12.77))/1 = 0.59 eV, from −1 to −2 and E_F = (14.08 − (13.36))/1 = 0.73 eV, from −2 to −3.

#### The Gd interstitial, from void 2

##### Charge +3

VASP printed this energy after each step of the relaxation, in eV, and then these last iterations.

```
   1 F= -.10962115E+04 E0= -.10962115E+04  d E =-.103509E-35  mag=    35.0000
   1 F= -.10956244E+04 E0= -.10956244E+04  d E =-.106617E-11  mag=    35.0000
   1 F= -.10967792E+04 E0= -.10967792E+04  d E =-.355161E-51  mag=    35.0000
   1 F= -.10967216E+04 E0= -.10967216E+04  d E =-.443936E-11  mag=    35.0000
   1 F= -.10971982E+04 E0= -.10971982E+04  d E =-.204773E-16  mag=    35.0000
   1 F= -.10968127E+04 E0= -.10968127E+04  d E =-.148745E-24  mag=    35.0000
   1 F= -.10971959E+04 E0= -.10971959E+04  d E =-.687816E-41  mag=    35.0000
   1 F= -.10971905E+04 E0= -.10971905E+04  d E =-.869298E-22  mag=    35.0000
   1 F= -.10972496E+04 E0= -.10972496E+04  d E =-.112323E-14  mag=    35.0000
   1 F= -.10972603E+04 E0= -.10972603E+04  d E =-.926817E-13  mag=    35.0000
   1 F= -.10972847E+04 E0= -.10972847E+04  d E =-.525381E-20  mag=    35.0000
   1 F= -.10972692E+04 E0= -.10972692E+04  d E =-.338485E-11  mag=    35.0000
   1 F= -.10972891E+04 E0= -.10972891E+04  d E =-.415842E-15  mag=    35.0000
   1 F= -.10972867E+04 E0= -.10972867E+04  d E =-.264341E-18  mag=    35.0000
   1 F= -.10972928E+04 E0= -.10972928E+04  d E =-.416478E-14  mag=    35.0000
   1 F= -.10972934E+04 E0= -.10972934E+04  d E =-.745177E-17  mag=    35.0000
   1 F= -.10973015E+04 E0= -.10973015E+04  d E =-.360997E-16  mag=    35.0000
   1 F= -.10972350E+04 E0= -.10972350E+04  d E =-.937323E-50  mag=    35.0000
   1 F= -.10972927E+04 E0= -.10972927E+04  d E =-.792661E-17  mag=    35.0000
   1 F= -.10972823E+04 E0= -.10972823E+04  d E =-.663098E-16  mag=    35.0000
   1 F= -.10972985E+04 E0= -.10972985E+04  d E =-.296147E-16  mag=    35.0000
   1 F= -.10969267E+04 E0= -.10969267E+04  d E =-.249260E-12  mag=    35.0000
   1 F= -.10972872E+04 E0= -.10972872E+04  d E =-.371815E-13  mag=    35.0000
   1 F= -.10972950E+04 E0= -.10972950E+04  d E =-.478476E-18  mag=    35.0000

       N       E                     dE             d eps       ncg     rms          rms(c)
...
DAV:   7    -0.109732022506E+04    0.15247E-01   -0.53671E-02  2016   0.713E-01    0.176E+00
DAV:   8    -0.109730673731E+04    0.13488E-01   -0.76891E-03  1832   0.511E-01    0.109E+00
DAV:   9    -0.109729186973E+04    0.14868E-01   -0.28259E-02  1904   0.907E-01    0.494E-01
DAV:  10    -0.109729449982E+04   -0.26301E-02   -0.38561E-02  2128   0.584E-01    0.154E+00
DAV:  11    -0.109729480523E+04   -0.30542E-03   -0.37818E-03  1672   0.219E-01    0.256E+00
DAV:  12    -0.109729498334E+04   -0.17811E-03   -0.16812E-04   800   0.999E-02
   1 F= -.10972950E+04 E0= -.10972950E+04  d E =-.478476E-18  mag=    35.0000

  free  energy   TOTEN  =     -1097.29498334 eV
  energy  without entropy=    -1097.29498334  energy(sigma->0) =    -1097.29498334
```

At this charge every ion could keep its nominal one. It started from PET-OMat's structure, slightly shaken. In 24 steps F fell by 1.08 eV, E0 ended at −1097.2950 eV, and the largest force ended at 0.153 eV/Å. The cell's moment is 35.00 μB, against 28.00 without the defect. The relaxation and the second sampling of k took 265 min of wall time on 16 CPU cores.

Its atoms are O 1 to 56, Al 57 to 88, K 89 to 92 and Gd 93 to 97. These are the relaxed atoms nearest to the defect, and any others that moved far, with the moments that VASP found in their spheres.

| Atom | From the defect (Å) | Offset x, y, z (Å) | Moved (Å) | Moment (μB) |
|---|---|---|---|---|
| Gd97 (the defect's) | 0.00 | 0.00 0.00 0.00 |  | 6.80 |
| O29 | 2.34 | −2.20 −0.01 −0.78 | 0.15 | −0.02 |
| O1 | 2.40 | 2.22 −0.01 −0.93 | 0.31 | −0.02 |
| O43 | 2.46 | 0.34 −0.01 2.44 | 0.46 | −0.02 |
| O10 | 2.51 | −0.70 2.06 −1.25 | 0.21 | −0.01 |
| O53 | 2.51 | 1.48 2.01 0.32 | 0.12 | −0.01 |
| O7 | 2.52 | −0.70 −2.07 −1.25 | 0.21 | −0.01 |
| O48 | 2.52 | 1.47 −2.02 0.32 | 0.12 | −0.01 |
| O56 | 2.60 | −0.96 1.96 1.42 | 0.21 | −0.01 |
| O45 | 2.61 | −0.96 −1.97 1.42 | 0.22 | −0.01 |
| K89 | 3.04 | 0.10 −0.01 −3.04 | 0.43 | 0.00 |
| Gd93 | 3.13 | 2.65 0.00 1.65 | 0.28 | 6.80 |
| Al76 | 3.20 | 2.40 1.72 −1.22 | 0.03 | 0.00 |
| Gd95 | 3.20 | −2.80 0.00 1.56 | 0.39 | 6.80 |

These pairs are much closer than any of their kind in the perfect crystal: K–Gd at 3.04 Å, Gd–Gd at 3.13 Å and Gd–Gd at 3.20 Å.

VASP's levels round the last filled one were these, in eV.

```
 spin component 1
 k-point     1 :       0.1880   -0.1470   -0.2920
  band No.  band energies     occupation
    286       2.9700      1.00000
    287       2.9950      1.00000
    288       3.0497      1.00000
    289       3.1122      1.00000
    290       3.1372      1.00000
    291       3.2034      1.00000
    292       7.3647      0.00000
    293       7.6054      0.00000
    294       8.2380      0.00000
    295       8.3283      0.00000
    296       8.5695      0.00000
    297       8.6332      0.00000
 spin component 2
 k-point     1 :       0.1880   -0.1470   -0.2920
  band No.  band energies     occupation
    251       2.9677      1.00000
    252       2.9936      1.00000
    253       3.0441      1.00000
    254       3.1058      1.00000
    255       3.1326      1.00000
    256       3.1958      1.00000
    257       7.9262      0.00000
    258       8.0880      0.00000
    259       8.1844      0.00000
    260       8.5873      0.00000
    261       8.6174      0.00000
    262       8.6483      0.00000
```

The mean potential at the atoms differs from the perfect cell's so that −0.181 eV is added to each, and the perfect cell's highest filled level, 2.980 eV, is taken away. The shares are from VASP's projections on the atoms.

| Spin | Band | Level (eV) | Filling | Atoms spanned | Largest shares |
|---|---|---|---|---|---|
| up | 291 | 0.04 | 1.00 | 10.2 | O4 25%, O38 10%, O42 9% |
| up | 292 | 4.20 | 0.00 | 4.7 | Gd95 33%, Gd93 24%, Gd97 21% |
| up | 293 | 4.44 | 0.00 | 3.7 | Gd95 45%, Gd97 22%, Gd93 10% |
| down | 256 | 0.04 | 1.00 | 9.4 | O4 26%, O38 10%, O42 9% |
| down | 257 | 4.77 | 0.00 | 4.1 | Gd95 35%, Gd97 27%, Gd93 21% |
| down | 258 | 4.93 | 0.00 | 4.2 | Gd95 33%, Gd93 30%, Gd97 18% |
| down | 259 | 5.02 | 0.00 | 3 | Gd97 46%, Gd93 28%, Gd95 22% |

VASP's potentials at the atoms were these, in eV.

```
       1 -74.2094       2 -73.5474       3 -73.0483       4 -72.8169       5 -73.1845
       6 -73.3645       7 -73.5627       8 -73.0551       9 -73.1356      10 -73.5266
      11 -73.2937      12 -73.2663      13 -72.8981      14 -72.9765      15 -74.7053
      16 -73.7615      17 -73.7064      18 -73.3924      19 -73.1547      20 -73.5135
      21 -73.7604      22 -73.1806      23 -73.2490      24 -73.7087      25 -73.4676
      26 -73.2145      27 -73.4473      28 -73.6634      29 -74.4468      30 -73.6551
      31 -73.1274      32 -72.9865      33 -73.4037      34 -73.2757      35 -73.0327
      36 -73.3177      37 -73.3950      38 -72.9594      39 -73.2014      40 -73.4807
      41 -73.0652      42 -73.0532      43 -74.4810      44 -74.0300      45 -73.8817
      46 -73.4197      47 -73.1170      48 -73.7125      49 -73.4524      50 -73.3853
      51 -73.4361      52 -73.4039      53 -73.6948      54 -73.1848      55 -73.4889
      56 -73.8506      57 -76.9682      58 -76.4041      59 -76.4883      60 -76.8962
      61 -76.5587      62 -76.5509      63 -76.6522      64 -76.4564      65 -77.1894
      66 -76.4640      67 -76.5459      68 -77.1158      69 -76.6287      70 -76.8719
      71 -76.9685      72 -76.5317      73 -76.7115      74 -76.3954      75 -76.4809
      76 -76.6389      77 -76.8682      78 -76.5180      79 -76.6233      80 -76.7792
      81 -77.0965      82 -76.7410      83 -76.8222      84 -77.0247      85 -76.6922
      86 -76.8295      87 -76.9239      88 -76.5888      89 -11.1490      90 -10.6789
      91 -10.6963      92 -10.8513      93 -47.9774      94 -47.7443      95 -47.9656
      96 -47.9867      97 -47.7754
```

The point-charge model gives +1.365 eV for the images. Beyond 4.84 Å the 48 far atoms' potentials differ from the model's by −0.148 V, with a scatter of 0.153 V. So E_corr = 1.365 − (+3)(−0.148) = +1.807 eV.

E_defect − E_perfect = −1097.2950 − (−1037.3774) = −59.918 eV.

With the second sampling of k the same atoms gave this.

```
   1 F= -.10973201E+04 E0= -.10973201E+04  d E =-.164652E-22  mag=    35.0001
```

There the difference is −1097.3201 − (−1037.4058) = −59.914 eV. The error bar is √(0.003² + 0.459² + 0.013²), which is rounded to 0.46 eV.

Against the pure elements, with E_F = 0, E_f = −59.918 + (1.807) − (−40.399) + (+3)(3.011) = −8.68 ± 0.46 eV. It becomes −8.68 − (−9.89) = 1.21 eV when O-rich and −8.68 − (−1.39) = −7.29 eV when O-poor.

##### Charge +2

VASP printed this energy after each step of the relaxation, in eV, and then these last iterations.

```
   1 F= -.10886715E+04 E0= -.10886715E+04  d E =-.184692E-13  mag=    35.9999
   1 F= -.10893209E+04 E0= -.10893209E+04  d E =-.164188E-51  mag=    36.0023
   1 F= -.10897211E+04 E0= -.10897211E+04  d E =-.909683E-26  mag=    36.0000
   1 F= -.10888539E+04 E0= -.10888539E+04  d E =-.828361E-71  mag=    36.0000
   1 F= -.10901969E+04 E0= -.10901969E+04  d E =-.543200E-42  mag=    36.0000
   1 F= -.10898625E+04 E0= -.10898625E+04  d E =-.203830E-46  mag=    36.0006
   1 F= -.10903030E+04 E0= -.10903030E+04  d E =-.742402E-39  mag=    35.9980
   1 F= -.10903033E+04 E0= -.10903033E+04  d E =-.176910E-51  mag=    36.0000
   1 F= -.10903530E+04 E0= -.10903530E+04  d E =-.588791E-16  mag=    36.0000
   1 F= -.10903286E+04 E0= -.10903286E+04  d E =-.365129E-16  mag=    36.0000
   1 F= -.10903675E+04 E0= -.10903675E+04  d E =-.138330E-17  mag=    36.0000
   1 F= -.10903557E+04 E0= -.10903557E+04  d E =-.148339E-22  mag=    36.0000
   1 F= -.10903816E+04 E0= -.10903816E+04  d E =-.672050E-17  mag=    36.0000
   1 F= -.10903424E+04 E0= -.10903424E+04  d E =-.930236E-20  mag=    36.0000
   1 F= -.10903784E+04 E0= -.10903784E+04  d E =-.156429E-57  mag=    36.0000
   1 F= -.10903429E+04 E0= -.10903429E+04  d E =-.141166E-12  mag=    36.0000
   1 F= -.10903726E+04 E0= -.10903726E+04  d E =-.446992E-21  mag=    36.0000
   1 F= -.10903639E+04 E0= -.10903639E+04  d E =-.678285E-12  mag=    36.0000
   1 F= -.10903729E+04 E0= -.10903729E+04  d E =-.377826E-14  mag=    36.0000

       N       E                     dE             d eps       ncg     rms          rms(c)
DAV:   1    -0.109037276026E+04   -0.10904E+04   -0.13804E-02   816   0.380E-01    0.230E-01
DAV:   2    -0.109037287825E+04   -0.11799E-03   -0.12196E-03   800   0.216E-01    0.222E-01
DAV:   3    -0.109037293664E+04   -0.58390E-04   -0.57788E-04   728   0.156E-01
   1 F= -.10903729E+04 E0= -.10903729E+04  d E =-.377826E-14  mag=    36.0000

  free  energy   TOTEN  =     -1090.37293664 eV
  energy  without entropy=    -1090.37293664  energy(sigma->0) =    -1090.37293664
```

It has 1 electron more than the nominal charges would give. It started from PET-OMat's structure, with the bonds round one or two ions bent to hold the extra charge, slightly shaken. In 19 steps F fell by 1.70 eV, E0 ended at −1090.3729 eV, and the largest force ended at 0.177 eV/Å. The cell's moment is 36.00 μB, against 28.00 without the defect. The relaxation and the second sampling of k took 396 min of wall time on 16 CPU cores.

Its atoms are O 1 to 56, Al 57 to 88, K 89 to 92 and Gd 93 to 97. These are the relaxed atoms nearest to the defect, and any others that moved far, with the moments that VASP found in their spheres.

| Atom | From the defect (Å) | Offset x, y, z (Å) | Moved (Å) | Moment (μB) |
|---|---|---|---|---|
| Gd97 (the defect's) | 0.00 | 0.00 0.00 0.00 |  | 6.92 |
| O43 | 2.39 | 0.57 0.00 2.32 | 0.51 | −0.02 |
| O29 | 2.39 | −2.14 0.00 −1.07 | 0.09 | −0.02 |
| O10 | 2.54 | −0.54 2.08 −1.36 | 0.20 | −0.01 |
| O7 | 2.55 | −0.54 −2.09 −1.36 | 0.20 | −0.01 |
| O56 | 2.59 | −0.73 2.11 1.30 | 0.10 | 0.01 |
| O45 | 2.59 | −0.73 −2.12 1.30 | 0.10 | 0.01 |
| O1 | 2.64 | 2.45 0.00 −0.99 | 0.23 | −0.01 |
| O53 | 2.66 | 1.67 2.06 0.19 | 0.06 | −0.01 |
| O48 | 2.66 | 1.67 −2.06 0.19 | 0.06 | −0.01 |
| K89 | 3.08 | 0.25 0.00 −3.07 | 0.34 | 0.01 |
| Al60 | 3.19 | −2.28 1.74 −1.40 | 0.08 | 0.00 |
| Al57 | 3.19 | −2.28 −1.74 −1.41 | 0.08 | 0.00 |
| Gd93 | 3.20 | 2.84 0.00 1.47 | 0.28 | 6.83 |
| Gd95 | 3.20 | −2.99 0.00 1.13 | 0.77 | 7.02 |

These pairs are much closer than any of their kind in the perfect crystal: K–Gd at 3.08 Å, Gd–Gd at 3.20 Å, Gd–Gd at 3.20 Å and Gd–Gd at 3.87 Å.

VASP's levels round the last filled one were these, in eV.

```
 spin component 1
 k-point     1 :       0.1880   -0.1470   -0.2920
  band No.  band energies     occupation
    287       2.9307      1.00000
    288       2.9861      1.00000
    289       3.0396      1.00000
    290       3.0793      1.00000
    291       3.1348      1.00000
    292       6.2018      1.00000
    293       7.6834      0.00000
    294       8.0305      0.00000
    295       8.2612      0.00000
    296       8.2855      0.00000
    297       8.5062      0.00000
    298       8.8353      0.00000
 spin component 2
 k-point     1 :       0.1880   -0.1470   -0.2920
  band No.  band energies     occupation
    251       2.8991      1.00000
    252       2.9281      1.00000
    253       2.9825      1.00000
    254       3.0345      1.00000
    255       3.0789      1.00000
    256       3.1281      1.00000
    257       8.0427      0.00000
    258       8.3551      0.00000
    259       8.5337      0.00000
    260       8.6707      0.00000
    261       8.6958      0.00000
    262       8.6990      0.00000
```

The mean potential at the atoms differs from the perfect cell's so that −0.178 eV is added to each, and the perfect cell's highest filled level, 2.980 eV, is taken away. The shares are from VASP's projections on the atoms.

| Spin | Band | Level (eV) | Filling | Atoms spanned | Largest shares |
|---|---|---|---|---|---|
| up | 292 | 3.04 | 1.00 | 3.7 | Gd95 45%, Gd97 24%, Gd93 6% |
| up | 293 | 4.53 | 0.00 | 3.9 | Gd95 39%, Gd97 29%, Gd93 12% |
| up | 294 | 4.87 | 0.00 | 4.1 | Gd97 36%, Gd93 32%, Gd95 9% |
| down | 256 | −0.03 | 1.00 | 13.9 | O13 19%, O4 10%, O35 9% |
| down | 257 | 4.89 | 0.00 | 5.9 | Gd95 29%, Gd93 22%, Gd97 18% |

VASP's potentials at the atoms were these, in eV.

```
       1 -74.0439       2 -73.6474       3 -73.0759       4 -72.9171       5 -73.1765
       6 -73.3816       7 -73.5730       8 -73.1785       9 -73.1665      10 -73.6126
      11 -73.3994      12 -73.1524      13 -72.9015      14 -73.0978      15 -74.5043
      16 -73.8400      17 -73.6899      18 -73.5284      19 -73.2861      20 -73.6265
      21 -73.5305      22 -73.2965      23 -73.2794      24 -73.5630      25 -73.6826
      26 -73.2739      27 -73.5123      28 -73.7173      29 -74.5540      30 -73.7300
      31 -73.1833      32 -73.1417      33 -73.3290      34 -73.2617      35 -72.9986
      36 -73.2774      37 -73.2525      38 -73.0175      39 -73.2843      40 -73.3175
      41 -73.1273      42 -73.2026      43 -74.4759      44 -73.9794      45 -73.5674
      46 -73.4329      47 -73.2487      48 -73.5757      49 -73.3748      50 -73.4672
      51 -73.4526      52 -73.3973      53 -73.6054      54 -73.2302      55 -73.4201
      56 -73.6145      57 -76.9679      58 -76.4687      59 -76.4568      60 -76.9962
      61 -76.5784      62 -76.7127      63 -76.6949      64 -76.6029      65 -77.0540
      66 -76.5986      67 -76.5846      68 -77.0744      69 -76.6073      70 -76.8767
      71 -76.8455      72 -76.6227      73 -76.6621      74 -76.5740      75 -76.5630
      76 -76.6796      77 -76.7223      78 -76.6411      79 -76.6243      80 -76.7499
      81 -76.9848      82 -76.7686      83 -76.7587      84 -77.0082      85 -76.7121
      86 -76.9172      87 -76.9004      88 -76.7304      89 -11.1242      90 -10.7492
      91 -10.8437      92 -10.7943      93 -47.7518      94 -47.7638      95 -47.1042
      96 -48.0647      97 -47.6153
```

The point-charge model gives +0.607 eV for the images. Beyond 4.84 Å the 48 far atoms' potentials differ from the model's by −0.163 V, with a scatter of 0.110 V. So E_corr = 0.607 − (+2)(−0.163) = +0.932 eV.

E_defect − E_perfect = −1090.3729 − (−1037.3774) = −52.995 eV.

With the second sampling of k the same atoms gave this.

```
   1 F= -.10904177E+04 E0= -.10904177E+04  d E =-.191400E-11  mag=    36.0000
```

There the difference is −1090.4177 − (−1037.4058) = −53.012 eV. The error bar is √(0.016² + 0.221² + 0.013²), which is rounded to 0.22 eV.

Against the pure elements, with E_F = 0, E_f = −52.995 + (0.932) − (−40.399) + (+2)(3.011) = −5.64 ± 0.22 eV. It becomes −5.64 − (−9.89) = 4.25 eV when O-rich and −5.64 − (−1.39) = −4.25 eV when O-poor.

##### Charge +1

VASP printed this energy after each step of the relaxation, in eV, and then these last iterations.

```
   1 F= -.10806103E+04 E0= -.10806103E+04  d E =-.522076E-48  mag=    37.0000
   1 F= -.10819108E+04 E0= -.10819108E+04  d E =-.108191E+04  mag=    37.0000
   2 F= -.10822465E+04 E0= -.10822465E+04  d E =-.108225E+04  mag=    37.0000
   3 F= -.10821584E+04 E0= -.10821584E+04  d E =-.108216E+04  mag=    37.0000
   4 F= -.10827629E+04 E0= -.10827629E+04  d E =-.108276E+04  mag=    37.0000
   5 F= -.10827934E+04 E0= -.10827934E+04  d E =-.108279E+04  mag=    37.0000
   6 F= -.10828923E+04 E0= -.10828923E+04  d E =-.108289E+04  mag=    37.0000
   7 F= -.10827878E+04 E0= -.10827878E+04  d E =-.108279E+04  mag=    37.0000
   8 F= -.10829111E+04 E0= -.10829111E+04  d E =-.108291E+04  mag=    37.0000
   9 F= -.10829149E+04 E0= -.10829149E+04  d E =-.108291E+04  mag=    37.0000
  10 F= -.10829156E+04 E0= -.10829156E+04  d E =-.108292E+04  mag=    37.0000
  11 F= -.10829386E+04 E0= -.10829386E+04  d E =-.108294E+04  mag=    37.0000
  12 F= -.10829200E+04 E0= -.10829200E+04  d E =-.108292E+04  mag=    37.0000
  13 F= -.10829399E+04 E0= -.10829399E+04  d E =-.108294E+04  mag=    37.0000
  14 F= -.10829309E+04 E0= -.10829309E+04  d E =-.108293E+04  mag=    37.0000
  15 F= -.10829277E+04 E0= -.10829277E+04  d E =-.108293E+04  mag=    37.0000
  16 F= -.10829170E+04 E0= -.10829170E+04  d E =-.108292E+04  mag=    37.0000
  17 F= -.10829272E+04 E0= -.10829272E+04  d E =-.108293E+04  mag=    37.0000
  18 F= -.10829105E+04 E0= -.10829105E+04  d E =-.108291E+04  mag=    37.0000
   1 F= -.10829175E+04 E0= -.10829175E+04  d E =-.217314E-27  mag=    37.0000
   1 F= -.10829465E+04 E0= -.10829465E+04  d E =-.219262E-51  mag=    37.0000

       N       E                     dE             d eps       ncg     rms          rms(c)
DAV:   1    -0.108294638730E+04   -0.10829E+04   -0.48968E-03   912   0.313E-01    0.301E-01
DAV:   2    -0.108294645549E+04   -0.68193E-04   -0.69500E-04   784   0.153E-01    0.230E-01
DAV:   3    -0.108294648755E+04   -0.32059E-04   -0.31580E-04   704   0.118E-01
   1 F= -.10829465E+04 E0= -.10829465E+04  d E =-.219262E-51  mag=    37.0000

  free  energy   TOTEN  =     -1082.94648755 eV
  energy  without entropy=    -1082.94648755  energy(sigma->0) =    -1082.94648755
```

It has 2 electrons more than the nominal charges would give. It started from PET-OMat's structure, with the bonds round one or two ions bent to hold the extra charge, slightly shaken. In 21 steps F fell by 2.34 eV, E0 ended at −1082.9465 eV, and the largest force ended at 0.369 eV/Å. The optimiser still expected 0.57 eV from the forces, but its steps no longer bore that out: the lowest energy so far fell by only 0.008 eV over the last eight. That is taken as what is left in the error bar, and the energy is an upper bound. The cell's moment is 37.00 μB, against 28.00 without the defect. The relaxation and the second sampling of k took 212 min of wall time on 16 CPU cores.

Its atoms are O 1 to 56, Al 57 to 88, K 89 to 92 and Gd 93 to 97. These are the relaxed atoms nearest to the defect, and any others that moved far, with the moments that VASP found in their spheres.

| Atom | From the defect (Å) | Offset x, y, z (Å) | Moved (Å) | Moment (μB) |
|---|---|---|---|---|
| Gd97 (the defect's) | 0.00 | 0.00 0.00 0.00 |  | 7.17 |
| O43 | 2.35 | 0.48 −0.01 2.30 | 0.44 | −0.02 |
| O56 | 2.53 | −0.75 2.13 1.13 | 0.12 | 0.01 |
| O45 | 2.53 | −0.75 −2.14 1.13 | 0.12 | 0.01 |
| O53 | 2.69 | 1.64 2.12 −0.04 | 0.02 | −0.01 |
| O10 | 2.69 | −0.62 2.11 −1.55 | 0.17 | −0.01 |
| O1 | 2.69 | 2.38 0.00 −1.26 | 0.26 | −0.01 |
| O7 | 2.69 | −0.62 −2.11 −1.55 | 0.17 | −0.01 |
| O48 | 2.69 | 1.65 −2.13 −0.04 | 0.02 | −0.01 |
| O29 | 2.83 | −2.42 −0.01 −1.46 | 0.34 | 0.02 |
| Gd93 | 3.01 | 2.73 −0.01 1.27 | 0.23 | 7.01 |
| Al84 | 3.11 | 0.17 1.71 2.60 | 0.08 | 0.00 |
| Al81 | 3.12 | 0.17 −1.72 2.60 | 0.08 | 0.00 |
| Gd95 | 3.20 | −3.08 0.00 0.86 | 0.82 | 7.06 |

These pairs are much closer than any of their kind in the perfect crystal: Gd–Gd at 3.01 Å, Gd–Gd at 3.20 Å, K–Gd at 3.21 Å and Gd–Gd at 3.91 Å.

VASP's levels round the last filled one were these, in eV.

```
 spin component 1
 k-point     1 :       0.1880   -0.1470   -0.2920
  band No.  band energies     occupation
    288       2.9501      1.00000
    289       3.0045      1.00000
    290       3.0222      1.00000
    291       3.0739      1.00000
    292       6.1142      1.00000
    293       6.8511      1.00000
    294       7.9835      0.00000
    295       8.2184      0.00000
    296       8.2654      0.00000
    297       8.5224      0.00000
    298       8.7579      0.00000
    299       8.9189      0.00000
 spin component 2
 k-point     1 :       0.1880   -0.1470   -0.2920
  band No.  band energies     occupation
    251       2.8527      1.00000
    252       2.9037      1.00000
    253       2.9481      1.00000
    254       3.0015      1.00000
    255       3.0235      1.00000
    256       3.0675      1.00000
    257       8.2440      0.00000
    258       8.5485      0.00000
    259       8.6799      0.00000
    260       8.7153      0.00000
    261       8.7311      0.00000
    262       8.7339      0.00000
```

The mean potential at the atoms differs from the perfect cell's so that −0.165 eV is added to each, and the perfect cell's highest filled level, 2.980 eV, is taken away. The shares are from VASP's projections on the atoms.

| Spin | Band | Level (eV) | Filling | Atoms spanned | Largest shares |
|---|---|---|---|---|---|
| up | 292 | 2.97 | 1.00 | 3.6 | Gd95 45%, Gd97 26%, Gd93 5% |
| up | 293 | 3.71 | 1.00 | 3.6 | Gd97 41%, Gd93 32%, Gd95 8% |
| up | 294 | 4.84 | 0.00 | 4 | Gd95 39%, Gd97 26%, Gd93 17% |
| down | 256 | −0.08 | 1.00 | 13.7 | O4 17%, O13 15%, O38 6% |
| down | 257 | 5.10 | 0.00 | 6.5 | Gd95 31%, Gd93 18%, Gd97 14% |

VASP's potentials at the atoms were these, in eV.

```
       1 -73.8296       2 -73.6031       3 -73.1958       4 -72.9749       5 -73.1447
       6 -73.5081       7 -73.5049       8 -73.1715       9 -73.1839      10 -73.5204
      11 -73.4964      12 -73.1749      13 -72.9778      14 -73.1689      15 -74.3251
      16 -73.7263      17 -73.6770      18 -73.5398      19 -73.3314      20 -73.6508
      21 -73.5289      22 -73.2853      23 -73.3390      24 -73.5142      25 -73.6852
      26 -73.3669      27 -73.5831      28 -73.6554      29 -73.8737      30 -73.7076
      31 -73.2084      32 -73.1525      33 -73.3205      34 -73.4220      35 -73.1062
      36 -73.3138      37 -73.2991      38 -73.0975      39 -73.3999      40 -73.3420
      41 -73.1773      42 -73.2156      43 -74.5571      44 -73.9943      45 -73.6441
      46 -73.4433      47 -73.3087      48 -73.5256      49 -73.5304      50 -73.5019
      51 -73.5709      52 -73.5068      53 -73.5207      54 -73.3480      55 -73.4918
      56 -73.6779      57 -76.7854      58 -76.5509      59 -76.5592      60 -76.8113
      61 -76.6777      62 -76.7760      63 -76.7924      64 -76.6719      65 -77.0527
      66 -76.5983      67 -76.6294      68 -77.0421      69 -76.7192      70 -76.8981
      71 -76.8965      72 -76.6895      73 -76.6648      74 -76.6045      75 -76.6199
      76 -76.6357      77 -76.7851      78 -76.7070      79 -76.7251      80 -76.7830
      81 -77.0741      82 -76.8025      83 -76.8332      84 -77.0729      85 -76.8025
      86 -76.9153      87 -76.9354      88 -76.7647      89 -11.0720      90 -10.7151
      91 -10.8810      92 -10.7981      93 -47.3382      94 -47.7293      95 -46.9429
      96 -48.0472      97 -46.8490
```

The point-charge model gives +0.152 eV for the images. Beyond 4.84 Å the 52 far atoms' potentials differ from the model's by −0.169 V, with a scatter of 0.116 V. So E_corr = 0.152 − (+1)(−0.169) = +0.321 eV.

E_defect − E_perfect = −1082.9465 − (−1037.3774) = −45.569 eV.

With the second sampling of k the same atoms gave this.

```
   1 F= -.10829933E+04 E0= -.10829933E+04  d E =-.383855E-34  mag=    37.0000
```

There the difference is −1082.9932 − (−1037.4058) = −45.587 eV. The error bar is √(0.018² + 0.116² + 0.008²), which is rounded to 0.12 eV.

Against the pure elements, with E_F = 0, E_f = −45.569 + (0.321) − (−40.399) + (+1)(3.011) = −1.84 ± 0.12 eV. It becomes −1.84 − (−9.89) = 8.05 eV when O-rich and −1.84 − (−1.39) = −0.45 eV when O-poor.

##### Charge 0

VASP printed this energy after each step of the relaxation, in eV, and then these last iterations.

```
   1 F= -.10728599E+04 E0= -.10728599E+04  d E =-.155851E-11  mag=    37.9995
   1 F= -.10746945E+04 E0= -.10746945E+04  d E =-.721016E-17  mag=    38.0000
   1 F= -.10748134E+04 E0= -.10748134E+04  d E =-.739477E-17  mag=    38.0000
   1 F= -.10746430E+04 E0= -.10746430E+04  d E =-.502688E-74  mag=    38.0000
   1 F= -.10751217E+04 E0= -.10751217E+04  d E =-.282088E-28  mag=    37.9990
   1 F= -.10750095E+04 E0= -.10750095E+04  d E =-.258291E-15  mag=    37.9972
   1 F= -.10752328E+04 E0= -.10752328E+04  d E =-.207445E-15  mag=    38.0000
   1 F= -.10752186E+04 E0= -.10752186E+04  d E =-.108152E-29  mag=    38.0000
   1 F= -.10752797E+04 E0= -.10752797E+04  d E =-.238038E-24  mag=    38.0000
   1 F= -.10752706E+04 E0= -.10752706E+04  d E =-.208130E-30  mag=    38.0000
   1 F= -.10753127E+04 E0= -.10753127E+04  d E =-.326417E-17  mag=    38.0000
   1 F= -.10751820E+04 E0= -.10751820E+04  d E =-.429940E-57  mag=    38.0001
   1 F= -.10753088E+04 E0= -.10753088E+04  d E =-.316413E-55  mag=    38.0000
   1 F= -.10752958E+04 E0= -.10752958E+04  d E =-.308776E-72  mag=    38.0000
   1 F= -.10753079E+04 E0= -.10753079E+04  d E =-.333859E-11  mag=    38.0000
   1 F= -.10753102E+04 E0= -.10753102E+04  d E =-.854389E-12  mag=    38.0013
   1 F= -.10747819E+04 E0= -.10747819E+04  d E =-.512822E-16  mag=    38.0000
   1 F= -.10753056E+04 E0= -.10753056E+04  d E =-.111794E-24  mag=    38.0000

       N       E                     dE             d eps       ncg     rms          rms(c)
DAV:   1    -0.107530533606E+04   -0.10753E+04   -0.87568E-03   864   0.322E-01    0.158E-01
DAV:   2    -0.107530552089E+04   -0.18484E-03   -0.18784E-03   800   0.226E-01    0.129E-01
DAV:   3    -0.107530558363E+04   -0.62739E-04   -0.63242E-04   752   0.162E-01
   1 F= -.10753056E+04 E0= -.10753056E+04  d E =-.111794E-24  mag=    38.0000

  free  energy   TOTEN  =     -1075.30558363 eV
  energy  without entropy=    -1075.30558363  energy(sigma->0) =    -1075.30558363
```

It has 3 electrons more than the nominal charges would give. It started from PET-OMat's structure, with the bonds round one or two ions bent to hold the extra charge, slightly shaken. In 18 steps F fell by 2.45 eV, E0 ended at −1075.3056 eV, and the largest force ended at 0.216 eV/Å. The cell's moment is 38.00 μB, against 28.00 without the defect. The relaxation and the second sampling of k took 256 min of wall time on 16 CPU cores.

Its atoms are O 1 to 56, Al 57 to 88, K 89 to 92 and Gd 93 to 97. These are the relaxed atoms nearest to the defect, and any others that moved far, with the moments that VASP found in their spheres.

| Atom | From the defect (Å) | Offset x, y, z (Å) | Moved (Å) | Moment (μB) |
|---|---|---|---|---|
| Gd97 (the defect's) | 0.00 | 0.00 0.00 0.00 |  | 7.28 |
| O43 | 2.52 | 0.11 0.09 2.51 | 0.22 | 0.02 |
| O45 | 2.56 | −0.76 −2.13 1.21 | 0.16 | 0.00 |
| O48 | 2.60 | 1.62 −2.04 −0.03 | 0.06 | −0.01 |
| O7 | 2.63 | −0.67 −2.05 −1.50 | 0.14 | −0.01 |
| O56 | 2.68 | −0.81 2.27 1.17 | 0.10 | 0.00 |
| O1 | 2.72 | 2.36 0.09 −1.36 | 0.31 | 0.00 |
| O53 | 2.75 | 1.61 2.23 −0.04 | 0.06 | 0.00 |
| O29 | 2.77 | −2.37 0.11 −1.43 | 0.31 | 0.02 |
| O10 | 2.81 | −0.67 2.25 −1.54 | 0.12 | 0.00 |
| Gd93 | 3.09 | 2.89 0.09 1.07 | 0.42 | 7.16 |
| Al81 | 3.14 | 0.10 −1.62 2.68 | 0.09 | 0.00 |
| K89 | 3.14 | 0.02 0.10 −3.14 | 0.22 | 0.02 |
| Gd95 | 3.15 | −2.98 0.18 1.01 | 0.65 | 7.17 |

These pairs are much closer than any of their kind in the perfect crystal: Gd–Gd at 3.09 Å, K–Gd at 3.14 Å, Gd–Gd at 3.15 Å and Gd–Gd at 3.82 Å.

VASP's levels round the last filled one were these, in eV.

```
 spin component 1
 k-point     1 :       0.1880   -0.1470   -0.2920
  band No.  band energies     occupation
    289       2.9492      1.00000
    290       2.9838      1.00000
    291       3.0274      1.00000
    292       6.3455      1.00000
    293       7.1276      1.00000
    294       7.4562      1.00000
    295       8.1395      0.00000
    296       8.3926      0.00000
    297       8.4681      0.00000
    298       8.8134      0.00000
    299       8.8814      0.00000
    300       8.9531      0.00000
 spin component 2
 k-point     1 :       0.1880   -0.1470   -0.2920
  band No.  band energies     occupation
    251       2.8173      1.00000
    252       2.8588      1.00000
    253       2.8954      1.00000
    254       2.9487      1.00000
    255       2.9880      1.00000
    256       3.0237      1.00000
    257       8.4313      0.00000
    258       8.5917      0.00000
    259       8.6284      0.00000
    260       8.6383      0.00000
    261       8.6474      0.00000
    262       8.6529      0.00000
```

The mean potential at the atoms differs from the perfect cell's so that −0.148 eV is added to each, and the perfect cell's highest filled level, 2.980 eV, is taken away. The shares are from VASP's projections on the atoms.

| Spin | Band | Level (eV) | Filling | Atoms spanned | Largest shares |
|---|---|---|---|---|---|
| up | 292 | 3.22 | 1.00 | 5.1 | Gd95 29%, Gd97 23%, Gd93 22% |
| up | 293 | 4.00 | 1.00 | 4 | Gd97 37%, Gd93 26%, Gd95 20% |
| up | 294 | 4.33 | 1.00 | 4.4 | Gd97 32%, Gd95 26%, Gd93 23% |
| up | 295 | 5.01 | 0.00 | 1.8 | Gd96 75%, Gd94 6%, O16 5% |
| down | 256 | −0.10 | 1.00 | 13.4 | O4 19%, O13 11%, O38 9% |
| down | 257 | 5.30 | 0.00 | 1.7 | Gd96 77%, Gd94 9% |

E_defect − E_perfect = −1075.3056 − (−1037.3774) = −37.928 eV.

With the second sampling of k the same atoms gave this.

```
   1 F= -.10753472E+04 E0= -.10753472E+04  d E =-.243791E-18  mag=    38.0000
```

There the difference is −1075.3472 − (−1037.4058) = −37.941 eV. The error bar is √(0.013² + 0.013²), which is rounded to 0.02 eV.

Against the pure elements, with E_F = 0, E_f = −37.928 − (−40.399) = 2.47 ± 0.02 eV. It becomes 2.47 − (−9.89) = 12.36 eV when O-rich and 2.47 − (−1.39) = 3.86 eV when O-poor.

##### Charge −1

VASP printed this energy after each step of the relaxation, in eV, and then these last iterations.

```
   1 F= -.10639936E+04 E0= -.10639936E+04  d E =-.190952E-04  mag=    39.0000
   1 F= -.10667201E+04 E0= -.10667201E+04  d E =-.106672E+04  mag=    39.0000
   2 F= -.10668266E+04 E0= -.10668266E+04  d E =-.106683E+04  mag=    39.0000
   3 F= -.10669617E+04 E0= -.10669617E+04  d E =-.106696E+04  mag=    39.0000
   4 F= -.10671408E+04 E0= -.10671408E+04  d E =-.106714E+04  mag=    39.0000
   5 F= -.10672871E+04 E0= -.10672871E+04  d E =-.106729E+04  mag=    39.0000
   6 F= -.10673678E+04 E0= -.10673678E+04  d E =-.106737E+04  mag=    39.0000
   7 F= -.10667742E+04 E0= -.10667742E+04  d E =-.106677E+04  mag=    39.0000
   8 F= -.10675567E+04 E0= -.10675567E+04  d E =-.106756E+04  mag=    39.0000
   9 F= -.10673922E+04 E0= -.10673922E+04  d E =-.106739E+04  mag=    39.0000
  10 F= -.10676336E+04 E0= -.10676336E+04  d E =-.106763E+04  mag=    39.0000
  11 F= -.10675470E+04 E0= -.10675470E+04  d E =-.106755E+04  mag=    39.0000
  12 F= -.10676607E+04 E0= -.10676607E+04  d E =-.106766E+04  mag=    39.0000
  13 F= -.10676081E+04 E0= -.10676081E+04  d E =-.106761E+04  mag=    39.0000
  14 F= -.10676708E+04 E0= -.10676708E+04  d E =-.106767E+04  mag=    39.0000
  15 F= -.10676490E+04 E0= -.10676490E+04  d E =-.106765E+04  mag=    39.0000
  16 F= -.10676771E+04 E0= -.10676771E+04  d E =-.106768E+04  mag=    39.0000
  17 F= -.10676670E+04 E0= -.10676670E+04  d E =-.106767E+04  mag=    39.0000
  18 F= -.10676853E+04 E0= -.10676853E+04  d E =-.106769E+04  mag=    39.0000
  19 F= -.10676710E+04 E0= -.10676710E+04  d E =-.106767E+04  mag=    39.0000
  20 F= -.10676991E+04 E0= -.10676991E+04  d E =-.106770E+04  mag=    39.0000
  21 F= -.10677017E+04 E0= -.10677017E+04  d E =-.106770E+04  mag=    39.0000
  22 F= -.10676955E+04 E0= -.10676955E+04  d E =-.106770E+04  mag=    39.0000
  23 F= -.10677020E+04 E0= -.10677020E+04  d E =-.106770E+04  mag=    39.0000
  24 F= -.10677054E+04 E0= -.10677054E+04  d E =-.106771E+04  mag=    39.0000
  25 F= -.10676995E+04 E0= -.10676995E+04  d E =-.106770E+04  mag=    39.0000
  26 F= -.10676918E+04 E0= -.10676918E+04  d E =-.106769E+04  mag=    39.0000
  27 F= -.10676979E+04 E0= -.10676979E+04  d E =-.106770E+04  mag=    39.0000
  28 F= -.10676551E+04 E0= -.10676551E+04  d E =-.106766E+04  mag=    39.0000
   1 F= -.10677055E+04 E0= -.10677055E+04  d E =-.249410E-41  mag=    39.0000

       N       E                     dE             d eps       ncg     rms          rms(c)
DAV:   1    -0.106770539326E+04   -0.10677E+04   -0.39256E-03   888   0.290E-01    0.209E-01
DAV:   2    -0.106770544691E+04   -0.53657E-04   -0.54003E-04   776   0.148E-01    0.146E-01
DAV:   3    -0.106770547568E+04   -0.28768E-04   -0.28530E-04   688   0.119E-01
   1 F= -.10677055E+04 E0= -.10677055E+04  d E =-.249410E-41  mag=    39.0000

  free  energy   TOTEN  =     -1067.70547568 eV
  energy  without entropy=    -1067.70547568  energy(sigma->0) =    -1067.70547568
```

It has 4 electrons more than the nominal charges would give. It started from PET-OMat's structure, with the bonds round one or two ions bent to hold the extra charge, slightly shaken. In 30 steps F fell by 3.71 eV, E0 ended at −1067.7055 eV, and the largest force ended at 0.296 eV/Å. The cell's moment is 39.00 μB, against 28.00 without the defect. The relaxation and the second sampling of k took 222 min of wall time on 16 CPU cores.

Its atoms are O 1 to 56, Al 57 to 88, K 89 to 92 and Gd 93 to 97. These are the relaxed atoms nearest to the defect, and any others that moved far, with the moments that VASP found in their spheres.

| Atom | From the defect (Å) | Offset x, y, z (Å) | Moved (Å) | Moment (μB) |
|---|---|---|---|---|
| Gd97 (the defect's) | 0.00 | 0.00 0.00 0.00 |  | 7.29 |
| O43 | 2.55 | −0.30 0.02 2.54 | 0.27 | 0.01 |
| O48 | 2.57 | 1.53 −2.07 −0.04 | 0.08 | −0.01 |
| O53 | 2.59 | 1.52 2.10 −0.04 | 0.08 | −0.01 |
| O45 | 2.61 | −0.92 −2.14 1.17 | 0.09 | 0.00 |
| O56 | 2.62 | −0.93 2.16 1.17 | 0.08 | 0.00 |
| O1 | 2.64 | 2.24 0.01 −1.40 | 0.37 | 0.00 |
| O7 | 2.70 | −0.76 −2.11 −1.50 | 0.15 | −0.01 |
| O10 | 2.75 | −0.77 2.16 −1.52 | 0.13 | 0.00 |
| O29 | 2.86 | −2.50 0.02 −1.38 | 0.29 | 0.03 |
| Gd93 | 3.06 | 2.85 0.01 1.11 | 0.45 | 7.18 |
| Gd95 | 3.09 | −2.90 0.07 1.08 | 0.47 | 7.15 |
| K89 | 3.11 | −0.09 0.02 −3.11 | 0.20 | 0.02 |
| Al81 | 3.17 | −0.05 −1.69 2.68 | 0.06 | 0.00 |
| O15 | 5.43 | 4.74 0.01 2.66 | 0.32 | 0.02 |
| O44 | 6.99 | 0.61 −6.46 2.60 | 0.73 | 0.03 |

These pairs are much closer than any of their kind in the perfect crystal: Gd–Gd at 3.06 Å, Gd–Gd at 3.09 Å, K–Gd at 3.11 Å and Gd–Gd at 3.95 Å.

VASP's levels round the last filled one were these, in eV.

```
 spin component 1
 k-point     1 :       0.1880   -0.1470   -0.2920
  band No.  band energies     occupation
    290       2.9410      1.00000
    291       3.0152      1.00000
    292       6.3996      1.00000
    293       6.9705      1.00000
    294       7.0831      1.00000
    295       7.4093      1.00000
    296       8.5585      0.00000
    297       8.6982      0.00000
    298       8.8134      0.00000
    299       8.9555      0.00000
    300       9.0606      0.00000
    301       9.1353      0.00000
 spin component 2
 k-point     1 :       0.1880   -0.1470   -0.2920
  band No.  band energies     occupation
    251       2.8327      1.00000
    252       2.8503      1.00000
    253       2.8803      1.00000
    254       2.9326      1.00000
    255       2.9464      1.00000
    256       3.0223      1.00000
    257       8.6062      0.00000
    258       8.8166      0.00000
    259       9.0616      0.00000
    260       9.0744      0.00000
    261       9.0806      0.00000
    262       9.0959      0.00000
```

The mean potential at the atoms differs from the perfect cell's so that −0.130 eV is added to each, and the perfect cell's highest filled level, 2.980 eV, is taken away. The shares are from VASP's projections on the atoms.

| Spin | Band | Level (eV) | Filling | Atoms spanned | Largest shares |
|---|---|---|---|---|---|
| up | 292 | 3.29 | 1.00 | 4.7 | Gd93 32%, Gd97 29%, Gd95 14% |
| up | 293 | 3.86 | 1.00 | 3.8 | Gd97 38%, Gd95 31%, Gd93 14% |
| up | 294 | 3.97 | 1.00 | 2.2 | Gd94 67%, O44 10%, O55 3% |
| up | 295 | 4.30 | 1.00 | 4.5 | Gd93 31%, Gd97 27%, Gd95 23% |
| up | 296 | 5.45 | 0.00 | 2.8 | Gd95 58%, Gd97 13%, Gd93 5% |
| down | 256 | −0.09 | 1.00 | 15.2 | O40 16%, O13 12%, O35 7% |
| down | 257 | 5.50 | 0.00 | 11.1 | Gd96 26%, Gd94 9%, Gd93 6% |

VASP's potentials at the atoms were these, in eV.

```
       1 -73.9179       2 -73.6758       3 -73.2880       4 -73.1205       5 -73.3633
       6 -73.4856       7 -73.5920       8 -73.3043       9 -73.3034      10 -73.6255
      11 -73.4745      12 -73.3624      13 -73.1137      14 -73.2957      15 -74.2183
      16 -74.0403      17 -73.8073      18 -73.5270      19 -73.4207      20 -73.5174
      21 -73.6353      22 -73.5515      23 -73.5582      24 -73.7658      25 -73.6712
      26 -73.5089      27 -73.6540      28 -73.7881      29 -73.7501      30 -73.6625
      31 -73.2628      32 -73.3351      33 -73.1986      34 -73.3105      35 -73.1886
      36 -73.4033      37 -73.3774      38 -73.2049      39 -73.3177      40 -73.1921
      41 -73.3595      42 -73.2921      43 -73.5542      44 -73.5096      45 -73.5539
      46 -73.5631      47 -73.4047      48 -73.7083      49 -73.4334      50 -73.3983
      51 -73.5088      52 -73.4111      53 -73.7210      54 -73.4007      55 -73.5287
      56 -73.7134      57 -76.8191      58 -76.6760      59 -76.6845      60 -76.8625
      61 -76.8409      62 -76.9394      63 -76.9542      64 -76.8665      65 -77.1162
      66 -76.8741      67 -76.9094      68 -77.1409      69 -76.8657      70 -77.1136
      71 -77.0275      72 -76.8048      73 -76.7986      74 -76.7250      75 -76.7314
      76 -76.8067      77 -76.8631      78 -76.7601      79 -76.7647      80 -76.9073
      81 -76.7544      82 -76.8098      83 -76.8298      84 -76.7952      85 -76.9004
      86 -76.9652      87 -76.9892      88 -76.9285      89 -11.2209      90 -10.9444
      91 -10.8741      92 -10.9541      93 -46.6343      94 -46.8971      95 -46.7806
      96 -47.6605      97 -46.4318
```

The point-charge model gives +0.152 eV for the images. Beyond 4.84 Å the 52 far atoms' potentials differ from the model's by −0.215 V, with a scatter of 0.226 V. So E_corr = 0.152 − (−1)(−0.215) = −0.063 eV.

E_defect − E_perfect = −1067.7055 − (−1037.3774) = −30.328 eV.

With the second sampling of k the same atoms gave this.

```
   1 F= -.10677502E+04 E0= -.10677502E+04  d E =-.170498E-13  mag=    39.0000
```

There the difference is −1067.7502 − (−1037.4058) = −30.344 eV. The error bar is √(0.016² + 0.226² + 0.006²), which is rounded to 0.23 eV.

Against the pure elements, with E_F = 0, E_f = −30.328 + (−0.063) − (−40.399) + (−1)(3.011) = 7.00 ± 0.23 eV. It becomes 7.00 − (−9.89) = 16.88 eV when O-rich and 7.00 − (−1.39) = 8.39 eV when O-poor.

##### Its transition levels

Its lowest states cross where E_F = (−5.64 − (−8.68))/1 = 3.04 eV, from +3 to +2, E_F = (−1.84 − (−5.64))/1 = 3.80 eV, from +2 to +1, E_F = (2.47 − (−1.84))/1 = 4.31 eV, from +1 to 0 and E_F = (7.00 − (2.47))/1 = 4.53 eV, from 0 to −1.

#### The Gd-on-K antisite, on site K1

##### Charge +2

VASP printed this energy after each step of the relaxation, in eV, and then these last iterations.

```
   1 F= -.10828055E+04 E0= -.10828055E+04  d E =-.244427E-54  mag=    35.0000
   1 F= -.10849898E+04 E0= -.10849898E+04  d E =-.108499E+04  mag=    35.0000
   2 F= -.10851746E+04 E0= -.10851746E+04  d E =-.108517E+04  mag=    35.0000
   3 F= -.10852182E+04 E0= -.10852182E+04  d E =-.108522E+04  mag=    35.0000
   4 F= -.10852691E+04 E0= -.10852691E+04  d E =-.108527E+04  mag=    35.0000
   5 F= -.10851068E+04 E0= -.10851068E+04  d E =-.108511E+04  mag=    35.0000
   6 F= -.10854876E+04 E0= -.10854876E+04  d E =-.108549E+04  mag=    35.0000
   7 F= -.10854450E+04 E0= -.10854450E+04  d E =-.108544E+04  mag=    35.0000
   8 F= -.10854778E+04 E0= -.10854778E+04  d E =-.108548E+04  mag=    35.0000
   9 F= -.10855430E+04 E0= -.10855430E+04  d E =-.108554E+04  mag=    35.0000
  10 F= -.10855255E+04 E0= -.10855255E+04  d E =-.108553E+04  mag=    35.0000
  11 F= -.10855747E+04 E0= -.10855747E+04  d E =-.108557E+04  mag=    35.0000
  12 F= -.10855456E+04 E0= -.10855456E+04  d E =-.108555E+04  mag=    35.0000
  13 F= -.10855901E+04 E0= -.10855901E+04  d E =-.108559E+04  mag=    35.0000
  14 F= -.10855831E+04 E0= -.10855831E+04  d E =-.108558E+04  mag=    35.0000
  15 F= -.10855806E+04 E0= -.10855806E+04  d E =-.108558E+04  mag=    35.0000
  16 F= -.10855767E+04 E0= -.10855767E+04  d E =-.108558E+04  mag=    35.0000
  17 F= -.10855890E+04 E0= -.10855890E+04  d E =-.108559E+04  mag=    35.0000
  18 F= -.10855846E+04 E0= -.10855846E+04  d E =-.108558E+04  mag=    35.0000
  19 F= -.10855926E+04 E0= -.10855926E+04  d E =-.108559E+04  mag=    35.0000
  20 F= -.10855873E+04 E0= -.10855873E+04  d E =-.108559E+04  mag=    35.0000
   1 F= -.10855874E+04 E0= -.10855874E+04  d E =-.790941E-19  mag=    35.0000

       N       E                     dE             d eps       ncg     rms          rms(c)
DAV:   1    -0.108558734679E+04   -0.10856E+04   -0.64721E-04   944   0.390E-01    0.874E-02
DAV:   2    -0.108558740210E+04   -0.55310E-04   -0.65509E-04   968   0.133E-01    0.625E-02
DAV:   3    -0.108558741101E+04   -0.89052E-05   -0.18696E-04   744   0.822E-02    0.731E-02
DAV:   4    -0.108558743001E+04   -0.19006E-04   -0.11549E-04   672   0.641E-02
   1 F= -.10855874E+04 E0= -.10855874E+04  d E =-.790941E-19  mag=    35.0000

  free  energy   TOTEN  =     -1085.58743001 eV
  energy  without entropy=    -1085.58743001  energy(sigma->0) =    -1085.58743001
```

At this charge every ion could keep its nominal one. It started from the perfect crystal's positions, slightly shaken. In 22 steps F fell by 2.78 eV, E0 ended at −1085.5874 eV, and the largest force ended at 0.188 eV/Å. The cell's moment is 35.00 μB, against 28.00 without the defect. The relaxation and the second sampling of k took 156 min of wall time on 16 CPU cores.

Its atoms are O 1 to 56, Al 57 to 88, K 89 to 91 and Gd 92 to 96. These are the relaxed atoms nearest to the defect, and any others that moved far, with the moments that VASP found in their spheres.

| Atom | From the defect (Å) | Offset x, y, z (Å) | Moved (Å) | Moment (μB) |
|---|---|---|---|---|
| Gd94 (the defect's) | 0.00 | 0.00 0.00 0.00 | 0.20 | 6.80 |
| O38 | 2.48 | −0.69 2.10 1.13 | 0.17 | −0.01 |
| O35 | 2.49 | −0.69 −2.11 1.13 | 0.17 | −0.01 |
| O1 | 2.51 | −2.11 −0.01 1.36 | 0.30 | −0.02 |
| O42 | 2.56 | 1.55 2.02 −0.29 | 0.17 | −0.01 |
| O31 | 2.57 | 1.55 −2.03 −0.29 | 0.17 | −0.01 |
| O29 | 2.59 | 2.15 −0.01 1.45 | 0.40 | −0.02 |
| O39 | 2.69 | −0.78 2.09 −1.51 | 0.20 | −0.01 |
| O34 | 2.70 | −0.78 −2.10 −1.50 | 0.20 | −0.01 |
| O43 | 3.17 | −0.04 −0.01 −3.17 | 0.17 | −0.02 |
| Al60 | 3.19 | 2.39 1.72 1.24 | 0.03 | 0.00 |
| Al57 | 3.20 | 2.39 −1.73 1.24 | 0.03 | 0.00 |
| Al76 | 3.22 | −2.43 1.71 1.22 | 0.02 | 0.00 |
| Al73 | 3.22 | −2.43 −1.73 1.22 | 0.02 | 0.00 |

VASP's levels round the last filled one were these, in eV.

```
 spin component 1
 k-point     1 :       0.1880   -0.1470   -0.2920
  band No.  band energies     occupation
    283       2.8634      1.00000
    284       2.8940      1.00000
    285       2.9871      1.00000
    286       3.0421      1.00000
    287       3.0679      1.00000
    288       3.1145      1.00000
    289       7.8606      0.00000
    290       8.0076      0.00000
    291       8.2247      0.00000
    292       8.2465      0.00000
    293       8.3680      0.00000
    294       8.4739      0.00000
 spin component 2
 k-point     1 :       0.1880   -0.1470   -0.2920
  band No.  band energies     occupation
    248       2.8517      1.00000
    249       2.8890      1.00000
    250       2.9821      1.00000
    251       3.0326      1.00000
    252       3.0645      1.00000
    253       3.1095      1.00000
    254       8.2221      0.00000
    255       8.3812      0.00000
    256       8.4094      0.00000
    257       8.4304      0.00000
    258       8.4806      0.00000
    259       8.4829      0.00000
```

The mean potential at the atoms differs from the perfect cell's so that −0.165 eV is added to each, and the perfect cell's highest filled level, 2.980 eV, is taken away. The shares are from VASP's projections on the atoms.

| Spin | Band | Level (eV) | Filling | Atoms spanned | Largest shares |
|---|---|---|---|---|---|
| up | 288 | −0.03 | 1.00 | 6.5 | O41 32%, O3 19%, O7 6% |
| up | 289 | 4.72 | 0.00 | 2.8 | Gd94 57%, Gd95 14%, Gd92 11% |
| up | 290 | 4.86 | 0.00 | 5.9 | Gd94 25%, Gd95 25%, Gd92 21% |
| down | 253 | −0.03 | 1.00 | 6.1 | O41 33%, O3 20%, O7 6% |
| down | 254 | 5.08 | 0.00 | 4 | Gd94 45%, Gd95 18%, Gd92 13% |

VASP's potentials at the atoms were these, in eV.

```
       1 -74.0384       2 -73.9351       3 -73.0649       4 -73.1452       5 -73.2823
       6 -73.2825       7 -73.0377       8 -73.2562       9 -73.2201      10 -73.0747
      11 -73.3235      12 -73.2487      13 -73.1219      14 -73.1124      15 -74.0823
      16 -74.0282      17 -73.4432      18 -73.5003      19 -73.3688      20 -73.3132
      21 -73.5187      22 -73.4045      23 -73.3876      24 -73.5777      25 -73.3743
      26 -73.3498      27 -73.4639      28 -73.5277      29 -74.0440      30 -73.8184
      31 -73.5336      32 -72.9854      33 -73.2662      34 -73.5421      35 -73.4808
      36 -73.0602      37 -73.0355      38 -73.5445      39 -73.5956      40 -73.2322
      41 -72.9512      42 -73.5748      43 -73.9266      44 -74.1172      45 -73.3797
      46 -73.5826      47 -73.3963      48 -73.3896      49 -73.5071      50 -73.5405
      51 -73.5131      52 -73.5807      53 -73.4699      54 -73.3756      55 -73.5666
      56 -73.4446      57 -76.6853      58 -76.5536      59 -76.5382      60 -76.7210
      61 -76.7387      62 -76.6404      63 -76.6081      64 -76.7882      65 -76.7700
      66 -76.7743      67 -76.7500      68 -76.8201      69 -76.8711      70 -76.7511
      71 -76.7075      72 -76.9117      73 -76.7149      74 -76.6249      75 -76.6021
      76 -76.7663      77 -76.6033      78 -76.7737      79 -76.7351      80 -76.6491
      81 -76.7522      82 -76.7967      83 -76.7738      84 -76.8003      85 -76.8090
      86 -76.8360      87 -76.7743      88 -76.8488      89 -10.7071      90 -10.9638
      91 -10.8055      92 -48.1199      93 -48.1685      94 -48.2900      95 -48.1262
      96 -48.0919
```

The point-charge model gives +0.607 eV for the images. Beyond 4.84 Å the 49 far atoms' potentials differ from the model's by −0.114 V, with a scatter of 0.072 V. So E_corr = 0.607 − (+2)(−0.114) = +0.834 eV.

E_defect − E_perfect = −1085.5874 − (−1037.3774) = −48.210 eV.

With the second sampling of k the same atoms gave this.

```
   1 F= -.10856146E+04 E0= -.10856146E+04  d E =-.323823E-51  mag=    34.9995
```

There the difference is −1085.6146 − (−1037.4058) = −48.209 eV. The error bar is √(0.001² + 0.144² + 0.011²), which is rounded to 0.15 eV.

Against the pure elements, with E_F = 0, E_f = −48.210 + (0.834) + (−5.710) − (−40.399) + (+2)(3.011) = −6.66 ± 0.15 eV. It becomes −6.66 + (−2.90) − (−9.89) = 0.32 eV when O-rich and −6.66 + (−0.07) − (−1.39) = −5.35 eV when O-poor.

##### Charge +1

VASP printed this energy after each step of the relaxation, in eV, and then these last iterations.

```
   1 F= -.10744524E+04 E0= -.10744524E+04  d E =-.551467E-12  mag=    35.9999
   1 F= -.10775540E+04 E0= -.10775540E+04  d E =-.107755E+04  mag=    35.9248
   2 F= -.10773361E+04 E0= -.10773361E+04  d E =-.107734E+04  mag=    35.9870
   3 F= -.10779414E+04 E0= -.10779414E+04  d E =-.107794E+04  mag=    35.9940
   4 F= -.10780489E+04 E0= -.10780489E+04  d E =-.107805E+04  mag=    36.0014
   5 F= -.10781012E+04 E0= -.10781012E+04  d E =-.107810E+04  mag=    36.0023
   6 F= -.10781055E+04 E0= -.10781055E+04  d E =-.107811E+04  mag=    35.9971
   7 F= -.10780904E+04 E0= -.10780904E+04  d E =-.107809E+04  mag=    35.9991
   8 F= -.10781488E+04 E0= -.10781488E+04  d E =-.107815E+04  mag=    35.9986
   9 F= -.10780362E+04 E0= -.10780362E+04  d E =-.107804E+04  mag=    35.9999
  10 F= -.10781369E+04 E0= -.10781369E+04  d E =-.107814E+04  mag=    35.9999
  11 F= -.10781722E+04 E0= -.10781722E+04  d E =-.107817E+04  mag=    35.9998
  12 F= -.10781642E+04 E0= -.10781642E+04  d E =-.107816E+04  mag=    35.9996
  13 F= -.10781727E+04 E0= -.10781727E+04  d E =-.107817E+04  mag=    35.9992
  14 F= -.10781613E+04 E0= -.10781613E+04  d E =-.107816E+04  mag=    35.9993
  15 F= -.10781675E+04 E0= -.10781675E+04  d E =-.107817E+04  mag=    36.0003
  16 F= -.10781767E+04 E0= -.10781767E+04  d E =-.107818E+04  mag=    36.0001
  17 F= -.10781873E+04 E0= -.10781873E+04  d E =-.107819E+04  mag=    36.0000
  18 F= -.10781833E+04 E0= -.10781833E+04  d E =-.107818E+04  mag=    36.0002
  19 F= -.10781905E+04 E0= -.10781905E+04  d E =-.107819E+04  mag=    36.0001
  20 F= -.10781907E+04 E0= -.10781907E+04  d E =-.107819E+04  mag=    36.0001
  21 F= -.10781849E+04 E0= -.10781849E+04  d E =-.107818E+04  mag=    36.0000
  22 F= -.10781887E+04 E0= -.10781887E+04  d E =-.107819E+04  mag=    36.0000
  23 F= -.10781742E+04 E0= -.10781742E+04  d E =-.107817E+04  mag=    36.0000
  24 F= -.10781855E+04 E0= -.10781855E+04  d E =-.107819E+04  mag=    36.0000
   1 F= -.10781855E+04 E0= -.10781855E+04  d E =-.801037E-16  mag=    36.0000

       N       E                     dE             d eps       ncg     rms          rms(c)
DAV:   1    -0.107818542954E+04   -0.10782E+04   -0.20397E-03  1432   0.574E-01    0.970E-02
DAV:   2    -0.107818550401E+04   -0.74469E-04   -0.10670E-03  1104   0.149E-01    0.201E-01
DAV:   3    -0.107818552669E+04   -0.22679E-04   -0.31299E-04   856   0.105E-01    0.239E-01
DAV:   4    -0.107818553735E+04   -0.10660E-04   -0.10913E-04   696   0.623E-02
   1 F= -.10781855E+04 E0= -.10781855E+04  d E =-.801037E-16  mag=    36.0000

  free  energy   TOTEN  =     -1078.18553735 eV
  energy  without entropy=    -1078.18553735  energy(sigma->0) =    -1078.18553735
```

It has 1 electron more than the nominal charges would give. It started from the perfect crystal's positions, with the bonds round one or two ions bent to hold the extra charge, slightly shaken. In 26 steps F fell by 3.73 eV, E0 ended at −1078.1855 eV, and the largest force ended at 0.205 eV/Å. The cell's moment is 36.00 μB, against 28.00 without the defect. The relaxation and the second sampling of k took 119 min of wall time on 16 CPU cores.

Its atoms are O 1 to 56, Al 57 to 88, K 89 to 91 and Gd 92 to 96. These are the relaxed atoms nearest to the defect, and any others that moved far, with the moments that VASP found in their spheres.

| Atom | From the defect (Å) | Offset x, y, z (Å) | Moved (Å) | Moment (μB) |
|---|---|---|---|---|
| Gd94 (the defect's) | 0.00 | 0.00 0.00 0.00 | 0.22 | 7.09 |
| O1 | 2.49 | −1.96 0.01 1.54 | 0.19 | −0.02 |
| O35 | 2.49 | −0.50 −2.12 1.22 | 0.14 | −0.01 |
| O38 | 2.51 | −0.49 2.13 1.22 | 0.14 | −0.01 |
| O34 | 2.63 | −0.52 −2.14 −1.43 | 0.13 | 0.00 |
| O39 | 2.64 | −0.52 2.15 −1.43 | 0.14 | 0.00 |
| O31 | 2.71 | 1.82 −2.01 −0.15 | 0.16 | 0.00 |
| O42 | 2.73 | 1.82 2.03 −0.16 | 0.16 | 0.00 |
| Al73 | 3.12 | −2.23 −1.72 1.35 | 0.04 | 0.00 |
| Al76 | 3.12 | −2.22 1.74 1.34 | 0.04 | 0.00 |
| O43 | 3.16 | 0.24 0.01 −3.15 | 0.09 | −0.01 |
| Al79 | 3.27 | 0.28 −3.26 −0.09 | 0.02 | 0.00 |
| Al78 | 3.29 | 0.28 3.27 −0.09 | 0.03 | 0.00 |
| Al57 | 3.42 | 2.67 −1.64 1.36 | 0.07 | 0.00 |
| O29 | 3.55 | 3.04 0.01 1.84 | 0.31 | 0.01 |

VASP's levels round the last filled one were these, in eV.

```
 spin component 1
 k-point     1 :       0.1880   -0.1470   -0.2920
  band No.  band energies     occupation
    284       2.8979      1.00000
    285       2.9692      1.00000
    286       3.0257      1.00000
    287       3.1227      1.00000
    288       3.1859      1.00000
    289       6.9465      1.00000
    290       8.1619      0.00000
    291       8.2057      0.00000
    292       8.3319      0.00000
    293       8.4055      0.00000
    294       8.6354      0.00000
    295       8.7466      0.00000
 spin component 2
 k-point     1 :       0.1880   -0.1470   -0.2920
  band No.  band energies     occupation
    248       2.8563      1.00000
    249       2.8957      1.00000
    250       2.9676      1.00000
    251       3.0228      1.00000
    252       3.1216      1.00000
    253       3.1841      1.00000
    254       8.2995      0.00000
    255       8.4212      0.00000
    256       8.5282      0.00000
    257       8.5520      0.00000
    258       8.5592      0.00000
    259       8.5890      0.00000
```

The mean potential at the atoms differs from the perfect cell's so that −0.131 eV is added to each, and the perfect cell's highest filled level, 2.980 eV, is taken away. The shares are from VASP's projections on the atoms.

| Spin | Band | Level (eV) | Filling | Atoms spanned | Largest shares |
|---|---|---|---|---|---|
| up | 289 | 3.83 | 1.00 | 2 | Gd94 69%, O29 7% |
| up | 290 | 5.05 | 0.00 | 3 | Gd93 52%, Gd96 25%, O44 3% |
| down | 253 | 0.07 | 1.00 | 8 | O10 29%, O36 12%, O7 11% |
| down | 254 | 5.19 | 0.00 | 5.1 | Gd93 38%, Gd96 15%, Gd92 15% |

VASP's potentials at the atoms were these, in eV.

```
       1 -74.1387       2 -73.8798       3 -73.2001       4 -73.1246       5 -73.3028
       6 -73.3369       7 -72.9266       8 -73.2575       9 -73.2967      10 -72.8971
      11 -73.3145      12 -73.3255      13 -73.1542      14 -73.1760      15 -74.0963
      16 -74.1480      17 -73.5803      18 -73.4911      19 -73.4132      20 -73.3085
      21 -73.6117      22 -73.4976      23 -73.5422      24 -73.5848      25 -73.2792
      26 -73.4616      27 -73.5342      28 -73.5494      29 -73.5398      30 -73.7284
      31 -73.4386      32 -72.9802      33 -73.2741      34 -73.6669      35 -73.5237
      36 -73.0498      37 -73.1022      38 -73.4898      39 -73.6291      40 -73.3124
      41 -73.0239      42 -73.3973      43 -74.1038      44 -74.1516      45 -73.5068
      46 -73.6107      47 -73.3974      48 -73.4728      49 -73.6524      50 -73.5493
      51 -73.5824      52 -73.6106      53 -73.4217      54 -73.4522      55 -73.6641
      56 -73.4511      57 -76.5977      58 -76.6162      59 -76.6433      60 -76.5819
      61 -76.8201      62 -76.6157      63 -76.6443      64 -76.7979      65 -76.8717
      66 -76.8540      67 -76.8802      68 -76.8542      69 -76.9808      70 -76.8001
      71 -76.8349      72 -76.9480      73 -76.8486      74 -76.6089      75 -76.6337
      76 -76.8179      77 -76.6950      78 -76.8168      79 -76.8512      80 -76.6585
      81 -76.9473      82 -76.8726      83 -76.8962      84 -76.9186      85 -76.9627
      86 -76.8535      87 -76.8886      88 -76.9254      89 -10.8070      90 -11.0172
      91 -10.8355      92 -48.1031      93 -48.1945      94 -47.1021      95 -47.7792
      96 -48.0887
```

The point-charge model gives +0.152 eV for the images. Beyond 4.84 Å the 51 far atoms' potentials differ from the model's by −0.124 V, with a scatter of 0.066 V. So E_corr = 0.152 − (+1)(−0.124) = +0.276 eV.

E_defect − E_perfect = −1078.1855 − (−1037.3774) = −40.808 eV.

With the second sampling of k the same atoms gave this.

```
   1 F= -.10782094E+04 E0= -.10782094E+04  d E =-.190285E-18  mag=    36.0000
```

There the difference is −1078.2094 − (−1037.4058) = −40.804 eV. The error bar is √(0.005² + 0.066² + 0.011²), which is rounded to 0.07 eV.

Against the pure elements, with E_F = 0, E_f = −40.808 + (0.276) + (−5.710) − (−40.399) + (+1)(3.011) = −2.83 ± 0.07 eV. It becomes −2.83 + (−2.90) − (−9.89) = 4.15 eV when O-rich and −2.83 + (−0.07) − (−1.39) = −1.51 eV when O-poor.

##### Charge 0

VASP printed this energy after each step of the relaxation, in eV, and then these last iterations.

```
   1 F= -.10685555E+04 E0= -.10685552E+04  d E =-.591811E-03  mag=    37.0000
   1 F= -.10686737E+04 E0= -.10686737E+04  d E =-.106867E+04  mag=    37.0000
   2 F= -.10699909E+04 E0= -.10699909E+04  d E =-.106999E+04  mag=    37.0000
   3 F= -.10697813E+04 E0= -.10697813E+04  d E =-.106978E+04  mag=    37.0000
   4 F= -.10703051E+04 E0= -.10703051E+04  d E =-.107031E+04  mag=    37.0000
   5 F= -.10704189E+04 E0= -.10704189E+04  d E =-.107042E+04  mag=    37.0000
   6 F= -.10704293E+04 E0= -.10704293E+04  d E =-.107043E+04  mag=    37.0000
   7 F= -.10704342E+04 E0= -.10704342E+04  d E =-.107043E+04  mag=    37.0000
   8 F= -.10705141E+04 E0= -.10705141E+04  d E =-.107051E+04  mag=    37.0000
   9 F= -.10704801E+04 E0= -.10704801E+04  d E =-.107048E+04  mag=    37.0000
  10 F= -.10705401E+04 E0= -.10705401E+04  d E =-.107054E+04  mag=    37.0000
  11 F= -.10704977E+04 E0= -.10704977E+04  d E =-.107050E+04  mag=    37.0000
  12 F= -.10705561E+04 E0= -.10705561E+04  d E =-.107056E+04  mag=    37.0000
  13 F= -.10704984E+04 E0= -.10704984E+04  d E =-.107050E+04  mag=    37.0000
  14 F= -.10705641E+04 E0= -.10705641E+04  d E =-.107056E+04  mag=    37.0000
  15 F= -.10705275E+04 E0= -.10705275E+04  d E =-.107053E+04  mag=    37.0000
  16 F= -.10705675E+04 E0= -.10705675E+04  d E =-.107057E+04  mag=    37.0000
  17 F= -.10705491E+04 E0= -.10705491E+04  d E =-.107055E+04  mag=    37.0000
  18 F= -.10705677E+04 E0= -.10705677E+04  d E =-.107057E+04  mag=    37.0000
  19 F= -.10705470E+04 E0= -.10705470E+04  d E =-.107055E+04  mag=    37.0000
  20 F= -.10705692E+04 E0= -.10705692E+04  d E =-.107057E+04  mag=    37.0000
  21 F= -.10705562E+04 E0= -.10705562E+04  d E =-.107056E+04  mag=    37.0000
   1 F= -.10705613E+04 E0= -.10705613E+04  d E =-.165119E-34  mag=    37.0000

       N       E                     dE             d eps       ncg     rms          rms(c)
DAV:   1    -0.107056124206E+04   -0.10706E+04   -0.29072E-04   832   0.920E-02    0.415E-02
DAV:   2    -0.107056125570E+04   -0.13643E-04   -0.14401E-04   760   0.833E-02    0.475E-02
DAV:   3    -0.107056126481E+04   -0.91098E-05   -0.95284E-05   704   0.537E-02
   1 F= -.10705613E+04 E0= -.10705613E+04  d E =-.165119E-34  mag=    37.0000

  free  energy   TOTEN  =     -1070.56126481 eV
  energy  without entropy=    -1070.56126481  energy(sigma->0) =    -1070.56126481
```

It has 2 electrons more than the nominal charges would give. It started from PET-OMat's structure, with the bonds round one or two ions bent to hold the extra charge, slightly shaken. In 23 steps F fell by 2.01 eV, E0 ended at −1070.5613 eV, and the largest force ended at 0.358 eV/Å. The cell's moment is 37.00 μB, against 28.00 without the defect. The relaxation and the second sampling of k took 288 min of wall time on 16 CPU cores.

Its atoms are O 1 to 56, Al 57 to 88, K 89 to 91 and Gd 92 to 96. These are the relaxed atoms nearest to the defect, and any others that moved far, with the moments that VASP found in their spheres.

| Atom | From the defect (Å) | Offset x, y, z (Å) | Moved (Å) | Moment (μB) |
|---|---|---|---|---|
| Gd94 (the defect's) | 0.00 | 0.00 0.00 0.00 | 0.61 | 7.07 |
| O38 | 2.42 | −0.81 2.16 0.74 | 0.10 | −0.01 |
| O35 | 2.43 | −0.81 −2.16 0.74 | 0.11 | −0.01 |
| O1 | 2.45 | −2.30 0.00 0.83 | 0.36 | −0.01 |
| O29 | 2.50 | 2.28 0.00 1.03 | 0.23 | −0.01 |
| O42 | 2.62 | 1.49 2.07 −0.64 | 0.11 | −0.01 |
| O31 | 2.63 | 1.49 −2.08 −0.64 | 0.11 | −0.01 |
| Al60 | 3.07 | 2.38 1.74 0.85 | 0.06 | 0.00 |
| O39 | 3.07 | −0.89 2.22 −1.93 | 0.10 | 0.01 |
| Al57 | 3.07 | 2.38 −1.75 0.85 | 0.06 | 0.00 |
| O34 | 3.08 | −0.89 −2.23 −1.93 | 0.10 | 0.01 |
| Al76 | 3.16 | −2.54 1.72 0.79 | 0.05 | 0.00 |
| Al73 | 3.17 | −2.54 −1.73 0.79 | 0.05 | 0.00 |
| Al78 | 3.34 | −0.06 3.29 −0.60 | 0.02 | 0.00 |
| Gd92 | 4.45 | −2.68 0.00 3.55 | 0.21 | 7.08 |
| O15 | 4.77 | 0.46 −0.01 4.75 | 0.61 | 0.01 |

VASP's levels round the last filled one were these, in eV.

```
 spin component 1
 k-point     1 :       0.1880   -0.1470   -0.2920
  band No.  band energies     occupation
    285       2.9083      1.00000
    286       2.9428      1.00000
    287       2.9724      1.00000
    288       3.0149      1.00000
    289       6.9676      1.00000
    290       7.3182      1.00000
    291       8.0441      0.00000
    292       8.3023      0.00000
    293       8.6368      0.00000
    294       8.6888      0.00000
    295       8.7410      0.00000
    296       8.8199      0.00000
 spin component 2
 k-point     1 :       0.1880   -0.1470   -0.2920
  band No.  band energies     occupation
    248       2.8405      1.00000
    249       2.8748      1.00000
    250       2.9025      1.00000
    251       2.9353      1.00000
    252       2.9713      1.00000
    253       3.0113      1.00000
    254       8.3184      0.00000
    255       8.5238      0.00000
    256       8.5358      0.00000
    257       8.5661      0.00000
    258       8.5737      0.00000
    259       8.5899      0.00000
```

The mean potential at the atoms differs from the perfect cell's so that −0.112 eV is added to each, and the perfect cell's highest filled level, 2.980 eV, is taken away. The shares are from VASP's projections on the atoms.

| Spin | Band | Level (eV) | Filling | Atoms spanned | Largest shares |
|---|---|---|---|---|---|
| up | 289 | 3.88 | 1.00 | 3.7 | Gd94 46%, Gd92 22%, Gd95 5% |
| up | 290 | 4.23 | 1.00 | 3.8 | Gd92 46%, Gd94 21%, Gd95 6% |
| up | 291 | 4.95 | 0.00 | 1.8 | Gd93 73%, Gd96 6%, O44 5% |
| down | 253 | −0.08 | 1.00 | 11.2 | O41 23%, O3 13%, O32 11% |
| down | 254 | 5.23 | 0.00 | 2.6 | Gd93 59%, Gd96 20% |

E_defect − E_perfect = −1070.5613 − (−1037.3774) = −33.184 eV.

With the second sampling of k the same atoms gave this.

```
   1 F= -.10705836E+04 E0= -.10705836E+04  d E =-.112393E-20  mag=    37.0000
```

There the difference is −1070.5836 − (−1037.4058) = −33.178 eV. The error bar is √(0.006² + 0.014²), which is rounded to 0.02 eV.

Against the pure elements, with E_F = 0, E_f = −33.184 + (−5.710) − (−40.399) = 1.51 ± 0.02 eV. It becomes 1.51 + (−2.90) − (−9.89) = 8.49 eV when O-rich and 1.51 + (−0.07) − (−1.39) = 2.82 eV when O-poor.

##### Charge −1

VASP printed this energy after each step of the relaxation, in eV, and then these last iterations.

```
   1 F= -.10587992E+04 E0= -.10587992E+04  d E =-.513276E-11  mag=    38.0000
   1 F= -.10608912E+04 E0= -.10608901E+04  d E =-.106089E+04  mag=    38.0000
   2 F= -.10615774E+04 E0= -.10615755E+04  d E =-.106158E+04  mag=    38.0000
   3 F= -.10613452E+04 E0= -.10613429E+04  d E =-.106135E+04  mag=    38.0000
   4 F= -.10620731E+04 E0= -.10620711E+04  d E =-.106207E+04  mag=    38.0000
   5 F= -.10619825E+04 E0= -.10619821E+04  d E =-.106198E+04  mag=    38.0000
   6 F= -.10622414E+04 E0= -.10622407E+04  d E =-.106224E+04  mag=    38.0000
   7 F= -.10621836E+04 E0= -.10621836E+04  d E =-.106218E+04  mag=    38.0000
   8 F= -.10623290E+04 E0= -.10623286E+04  d E =-.106233E+04  mag=    38.0000
   9 F= -.10624315E+04 E0= -.10624315E+04  d E =-.106243E+04  mag=    38.0000
  10 F= -.10624099E+04 E0= -.10624099E+04  d E =-.106241E+04  mag=    38.0000
  11 F= -.10625003E+04 E0= -.10625003E+04  d E =-.106250E+04  mag=    38.0000
  12 F= -.10624313E+04 E0= -.10624313E+04  d E =-.106243E+04  mag=    38.0000
  13 F= -.10625339E+04 E0= -.10625339E+04  d E =-.106253E+04  mag=    38.0000
  14 F= -.10625494E+04 E0= -.10625494E+04  d E =-.106255E+04  mag=    38.0000
  15 F= -.10625358E+04 E0= -.10625358E+04  d E =-.106254E+04  mag=    38.0000
  16 F= -.10625543E+04 E0= -.10625543E+04  d E =-.106255E+04  mag=    38.0000
  17 F= -.10625183E+04 E0= -.10625183E+04  d E =-.106252E+04  mag=    38.0000
  18 F= -.10625689E+04 E0= -.10625689E+04  d E =-.106257E+04  mag=    38.0000
  19 F= -.10625666E+04 E0= -.10625666E+04  d E =-.106257E+04  mag=    38.0000
  20 F= -.10625653E+04 E0= -.10625653E+04  d E =-.106257E+04  mag=    38.0000
  21 F= -.10625576E+04 E0= -.10625576E+04  d E =-.106256E+04  mag=    38.0000
  22 F= -.10625653E+04 E0= -.10625653E+04  d E =-.106257E+04  mag=    38.0000
  23 F= -.10625503E+04 E0= -.10625503E+04  d E =-.106255E+04  mag=    38.0000
  24 F= -.10625638E+04 E0= -.10625638E+04  d E =-.106256E+04  mag=    38.0000
  25 F= -.10625494E+04 E0= -.10625494E+04  d E =-.106255E+04  mag=    38.0000
   1 F= -.10625572E+04 E0= -.10625572E+04  d E =-.215234E-48  mag=    38.0000

       N       E                     dE             d eps       ncg     rms          rms(c)
DAV:   1    -0.106255713357E+04   -0.10626E+04   -0.17260E-03   872   0.289E-01    0.159E-01
DAV:   2    -0.106255719546E+04   -0.61886E-04   -0.61863E-04   832   0.132E-01    0.173E-01
DAV:   3    -0.106255722149E+04   -0.26033E-04   -0.25947E-04   744   0.122E-01
   1 F= -.10625572E+04 E0= -.10625572E+04  d E =-.215234E-48  mag=    38.0000

  free  energy   TOTEN  =     -1062.55722149 eV
  energy  without entropy=    -1062.55722149  energy(sigma->0) =    -1062.55722149
```

It has 3 electrons more than the nominal charges would give. It started from the perfect crystal's positions, with the bonds round one or two ions bent to hold the extra charge, slightly shaken. In 27 steps F fell by 3.76 eV, E0 ended at −1062.5572 eV, and the largest force ended at 0.447 eV/Å. The cell's moment is 38.00 μB, against 28.00 without the defect. The relaxation and the second sampling of k took 189 min of wall time on 16 CPU cores.

Its atoms are O 1 to 56, Al 57 to 88, K 89 to 91 and Gd 92 to 96. These are the relaxed atoms nearest to the defect, and any others that moved far, with the moments that VASP found in their spheres.

| Atom | From the defect (Å) | Offset x, y, z (Å) | Moved (Å) | Moment (μB) |
|---|---|---|---|---|
| Gd94 (the defect's) | 0.00 | 0.00 0.00 0.00 | 0.15 | 7.26 |
| O38 | 2.53 | −0.62 2.13 1.21 | 0.12 | −0.01 |
| O35 | 2.55 | −0.62 −2.16 1.21 | 0.12 | −0.01 |
| O1 | 2.64 | −2.19 −0.02 1.49 | 0.18 | −0.01 |
| O39 | 2.70 | −0.62 2.17 −1.48 | 0.09 | 0.03 |
| O42 | 2.71 | 1.73 2.08 −0.16 | 0.08 | 0.01 |
| O34 | 2.73 | −0.62 −2.20 −1.48 | 0.09 | 0.03 |
| O31 | 2.73 | 1.72 −2.11 −0.16 | 0.08 | 0.01 |
| Al76 | 3.18 | −2.34 1.72 1.30 | 0.06 | 0.00 |
| Al73 | 3.20 | −2.34 −1.75 1.30 | 0.06 | 0.00 |
| Al78 | 3.26 | 0.17 3.26 −0.12 | 0.02 | 0.00 |
| Al79 | 3.29 | 0.17 −3.28 −0.12 | 0.03 | 0.00 |
| Al60 | 3.32 | 2.58 1.61 1.34 | 0.08 | 0.00 |
| Al84 | 3.33 | 0.17 1.49 −2.97 | 0.21 | 0.02 |
| O29 | 3.51 | 3.02 −0.02 1.78 | 0.38 | 0.05 |
| O43 | 3.89 | 0.54 −0.01 −3.86 | 0.76 | 0.08 |
| Gd95 | 4.72 | 2.44 −0.01 4.04 | 0.15 | 7.03 |

VASP's levels round the last filled one were these, in eV.

```
 spin component 1
 k-point     1 :       0.1880   -0.1470   -0.2920
  band No.  band energies     occupation
    286       2.9943      1.00000
    287       3.0803      1.00000
    288       3.1448      1.00000
    289       6.1328      1.00000
    290       7.2103      1.00000
    291       7.5590      1.00000
    292       8.0990      0.00000
    293       8.2375      0.00000
    294       8.5140      0.00000
    295       8.6400      0.00000
    296       8.8187      0.00000
    297       8.9852      0.00000
 spin component 2
 k-point     1 :       0.1880   -0.1470   -0.2920
  band No.  band energies     occupation
    248       2.8199      1.00000
    249       2.8455      1.00000
    250       2.9208      1.00000
    251       2.9951      1.00000
    252       3.0828      1.00000
    253       3.1564      1.00000
    254       8.1322      0.00000
    255       8.3033      0.00000
    256       8.4308      0.00000
    257       8.4756      0.00000
    258       8.4839      0.00000
    259       8.5012      0.00000
```

The mean potential at the atoms differs from the perfect cell's so that −0.100 eV is added to each, and the perfect cell's highest filled level, 2.980 eV, is taken away. The shares are from VASP's projections on the atoms.

| Spin | Band | Level (eV) | Filling | Atoms spanned | Largest shares |
|---|---|---|---|---|---|
| up | 289 | 3.05 | 1.00 | 7.8 | Gd94 23%, O43 19%, Gd95 14% |
| up | 290 | 4.13 | 1.00 | 2.2 | Gd94 66%, O29 8%, O43 5% |
| up | 291 | 4.48 | 1.00 | 4.1 | Gd95 41%, Gd94 25%, Gd92 8% |
| up | 292 | 5.02 | 0.00 | 2.7 | Gd96 53%, Gd93 29% |
| down | 253 | 0.08 | 1.00 | 9 | O7 25%, O10 15%, O29 10% |
| down | 254 | 5.05 | 0.00 | 15.4 | Gd93 15%, Gd94 10%, O43 9% |

VASP's potentials at the atoms were these, in eV.

```
       1 -74.0921       2 -73.9469       3 -73.3249       4 -73.2631       5 -73.3636
       6 -73.4434       7 -72.9462       8 -73.3582       9 -73.3444      10 -72.9591
      11 -73.4408      12 -73.3576      13 -73.2342      14 -73.3365      15 -74.1056
      16 -74.1409      17 -73.5941      18 -73.6634      19 -73.5052      20 -73.3389
      21 -73.5647      22 -73.6234      23 -73.5493      24 -73.6062      25 -73.3848
      26 -73.4384      27 -73.6248      28 -73.6168      29 -73.2816      30 -73.8640
      31 -73.4235      32 -73.1113      33 -73.3466      34 -73.3980      35 -73.5564
      36 -73.1812      37 -73.1824      38 -73.6078      39 -73.4395      40 -73.3162
      41 -73.0754      42 -73.4649      43 -73.4567      44 -74.3273      45 -73.1012
      46 -73.8243      47 -73.5958      48 -73.4329      49 -73.2726      50 -73.8072
      51 -73.7086      52 -73.2972      53 -73.4758      54 -73.5317      55 -73.7626
      56 -73.1457      57 -76.6202      58 -76.7995      59 -76.7788      60 -76.6462
      61 -76.9197      62 -76.7863      63 -76.7535      64 -76.9500      65 -76.9498
      66 -76.9576      67 -76.9282      68 -76.9695      69 -76.9749      70 -76.8789
      71 -76.8433      72 -77.0244      73 -76.8714      74 -76.7936      75 -76.7689
      76 -76.9090      77 -76.7652      78 -76.9993      79 -76.9284      80 -76.7946
      81 -76.8214      82 -77.1578      83 -77.1090      84 -76.8417      85 -77.0177
      86 -76.9481      87 -76.9156      88 -77.0759      89 -10.9691      90 -11.1644
      91 -10.9380      92 -47.3983      93 -48.2711      94 -46.3634      95 -46.9028
      96 -48.2087
```

The point-charge model gives +0.152 eV for the images. Beyond 4.84 Å the 51 far atoms' potentials differ from the model's by −0.148 V, with a scatter of 0.121 V. So E_corr = 0.152 − (−1)(−0.148) = +0.004 eV.

E_defect − E_perfect = −1062.5572 − (−1037.3774) = −25.180 eV.

With the second sampling of k the same atoms gave this.

```
   1 F= -.10626365E+04 E0= -.10626365E+04  d E =-.608394E-16  mag=    38.0000
```

There the difference is −1062.6365 − (−1037.4058) = −25.231 eV. The error bar is √(0.051² + 0.121² + 0.018²), which is rounded to 0.13 eV.

Against the pure elements, with E_F = 0, E_f = −25.180 + (0.004) + (−5.710) − (−40.399) + (−1)(3.011) = 6.50 ± 0.13 eV. It becomes 6.50 + (−2.90) − (−9.89) = 13.48 eV when O-rich and 6.50 + (−0.07) − (−1.39) = 7.82 eV when O-poor.

##### Its transition levels

Its lowest states cross where E_F = (−2.83 − (−6.66))/1 = 3.83 eV, from +2 to +1 and E_F = (1.51 − (−2.83))/1 = 4.34 eV, from +1 to 0.

#### The Gd-on-Al antisite, on site Al4

##### Charge 0

VASP printed this energy after each step of the relaxation, in eV, and then these last iterations.

```
   1 F= -.10693893E+04 E0= -.10693893E+04  d E =-.665008E-52  mag=    35.0000
   1 F= -.10693793E+04 E0= -.10693793E+04  d E =-.106938E+04  mag=    35.0000
   2 F= -.10694633E+04 E0= -.10694633E+04  d E =-.106946E+04  mag=    35.0000
   3 F= -.10695330E+04 E0= -.10695330E+04  d E =-.106953E+04  mag=    35.0000
   4 F= -.10695706E+04 E0= -.10695706E+04  d E =-.106957E+04  mag=    35.0000
   5 F= -.10695846E+04 E0= -.10695846E+04  d E =-.106958E+04  mag=    35.0000
   6 F= -.10696229E+04 E0= -.10696229E+04  d E =-.106962E+04  mag=    35.0000
   7 F= -.10695869E+04 E0= -.10695869E+04  d E =-.106959E+04  mag=    35.0000
   8 F= -.10696839E+04 E0= -.10696839E+04  d E =-.106968E+04  mag=    35.0000
   9 F= -.10697230E+04 E0= -.10697230E+04  d E =-.106972E+04  mag=    35.0000
  10 F= -.10697090E+04 E0= -.10697090E+04  d E =-.106971E+04  mag=    35.0000
  11 F= -.10697446E+04 E0= -.10697446E+04  d E =-.106974E+04  mag=    35.0000
  12 F= -.10697315E+04 E0= -.10697315E+04  d E =-.106973E+04  mag=    35.0000
  13 F= -.10697564E+04 E0= -.10697564E+04  d E =-.106976E+04  mag=    35.0000
  14 F= -.10697265E+04 E0= -.10697265E+04  d E =-.106973E+04  mag=    35.0000
  15 F= -.10697673E+04 E0= -.10697673E+04  d E =-.106977E+04  mag=    35.0000
  16 F= -.10697391E+04 E0= -.10697391E+04  d E =-.106974E+04  mag=    35.0000
  17 F= -.10697825E+04 E0= -.10697825E+04  d E =-.106978E+04  mag=    35.0000
  18 F= -.10697623E+04 E0= -.10697623E+04  d E =-.106976E+04  mag=    35.0000
  19 F= -.10697732E+04 E0= -.10697732E+04  d E =-.106977E+04  mag=    35.0000
  20 F= -.10697750E+04 E0= -.10697750E+04  d E =-.106978E+04  mag=    35.0000
  21 F= -.10697255E+04 E0= -.10697255E+04  d E =-.106973E+04  mag=    35.0000
  22 F= -.10697715E+04 E0= -.10697715E+04  d E =-.106977E+04  mag=    35.0000
  23 F= -.10697576E+04 E0= -.10697576E+04  d E =-.106976E+04  mag=    35.0000
  24 F= -.10697565E+04 E0= -.10697565E+04  d E =-.106976E+04  mag=    35.0000
   1 F= -.10697701E+04 E0= -.10697701E+04  d E =-.216271E-37  mag=    35.0000

       N       E                     dE             d eps       ncg     rms          rms(c)
DAV:   1    -0.106976994376E+04   -0.10698E+04   -0.51450E-03   896   0.335E-01    0.281E-01
DAV:   2    -0.106977009510E+04   -0.15134E-03   -0.14222E-03   848   0.257E-01    0.292E-01
DAV:   3    -0.106977014611E+04   -0.51003E-04   -0.50767E-04   680   0.189E-01
   1 F= -.10697701E+04 E0= -.10697701E+04  d E =-.216271E-37  mag=    35.0000

  free  energy   TOTEN  =     -1069.77014611 eV
  energy  without entropy=    -1069.77014611  energy(sigma->0) =    -1069.77014611
```

At this charge every ion could keep its nominal one. It started from PET-OMat's structure, slightly shaken. In 26 steps F fell by 0.38 eV, E0 ended at −1069.7702 eV, and the largest force ended at 0.662 eV/Å. The cell's moment is 35.00 μB, against 28.00 without the defect. The relaxation and the second sampling of k took 173 min of wall time on 16 CPU cores.

Its atoms are O 1 to 56, Al 57 to 87, K 88 to 91 and Gd 92 to 96. These are the relaxed atoms nearest to the defect, and any others that moved far, with the moments that VASP found in their spheres.

| Atom | From the defect (Å) | Offset x, y, z (Å) | Moved (Å) | Moment (μB) |
|---|---|---|---|---|
| Gd94 (the defect's) | 0.00 | 0.00 0.00 0.00 | 0.43 | 6.79 |
| O3 | 2.12 | −0.85 0.69 1.82 | 0.27 | −0.01 |
| O34 | 2.13 | 2.00 0.69 0.29 | 0.31 | −0.01 |
| O21 | 2.24 | −0.82 1.67 −1.24 | 0.99 | −0.03 |
| O23 | 2.31 | −1.43 −1.75 0.46 | 0.29 | −0.02 |
| O55 | 2.37 | 0.81 −1.82 −1.28 | 0.28 | −0.02 |
| O54 | 2.43 | 1.06 −1.59 1.51 | 0.13 | −0.01 |
| Al71 | 2.88 | 0.17 −0.77 −2.77 | 0.33 | 0.00 |
| Al63 | 2.94 | −2.30 −0.59 1.74 | 0.14 | 0.00 |
| O45 | 2.95 | 1.52 0.48 −2.48 | 0.23 | −0.01 |
| O6 | 2.97 | −2.95 0.37 0.19 | 0.24 | 0.00 |
| O12 | 3.07 | −1.51 −1.23 −2.37 | 0.28 | 0.00 |
| Al65 | 3.11 | −2.54 1.32 −1.22 | 0.32 | 0.00 |
| Al79 | 3.12 | 2.59 −0.50 1.67 | 0.06 | 0.00 |
| O15 | 4.45 | −3.18 2.91 −1.12 | 0.87 | −0.01 |

These pairs are much closer than any of their kind in the perfect crystal: Gd–Gd at 3.66 Å and Gd–Gd at 3.97 Å.

VASP's levels round the last filled one were these, in eV.

```
 spin component 1
 k-point     1 :       0.1880   -0.1470   -0.2920
  band No.  band energies     occupation
    286       2.7864      1.00000
    287       2.8218      1.00000
    288       2.8899      1.00000
    289       2.9172      1.00000
    290       2.9827      1.00000
    291       3.0178      1.00000
    292       7.9175      0.00000
    293       8.2543      0.00000
    294       8.4154      0.00000
    295       8.4702      0.00000
    296       8.8364      0.00000
    297       8.9059      0.00000
 spin component 2
 k-point     1 :       0.1880   -0.1470   -0.2920
  band No.  band energies     occupation
    251       2.7750      1.00000
    252       2.8126      1.00000
    253       2.8741      1.00000
    254       2.9054      1.00000
    255       2.9647      1.00000
    256       2.9958      1.00000
    257       8.2068      0.00000
    258       8.5024      0.00000
    259       8.6793      0.00000
    260       8.7194      0.00000
    261       8.7392      0.00000
    262       8.7599      0.00000
```

The mean potential at the atoms differs from the perfect cell's so that +0.001 eV is added to each, and the perfect cell's highest filled level, 2.980 eV, is taken away. The shares are from VASP's projections on the atoms.

| Spin | Band | Level (eV) | Filling | Atoms spanned | Largest shares |
|---|---|---|---|---|---|
| up | 291 | 0.04 | 1.00 | 9.4 | O13 26%, O54 14%, O31 8% |
| up | 292 | 4.94 | 0.00 | 3 | Gd95 57%, Gd92 5%, O43 4% |
| down | 256 | 0.02 | 1.00 | 9 | O13 28%, O54 10%, O31 9% |
| down | 257 | 5.23 | 0.00 | 4.8 | Gd95 43%, Gd92 14%, K90 3% |

E_defect − E_perfect = −1069.7702 − (−1037.3774) = −32.393 eV.

With the second sampling of k the same atoms gave this.

```
   1 F= -.10697975E+04 E0= -.10697975E+04  d E =-.455629E-13  mag=    35.0000
```

There the difference is −1069.7975 − (−1037.4058) = −32.392 eV. The error bar is √(0.001² + 0.018²), which is rounded to 0.02 eV.

Against the pure elements, with E_F = 0, E_f = −32.393 − (−40.399) + (−6.668) = 1.34 ± 0.02 eV. It becomes 1.34 − (−9.89) + (−8.56) = 2.67 eV when O-rich and 1.34 − (−1.39) + (−0.06) = 2.67 eV when O-poor.

##### Its transition levels

Only charge 0 counts as a state of its own, so no level is found.

#### The Al vacancy, on site Al3

##### Charge 0

VASP printed this energy after each step of the relaxation, in eV, and then these last iterations.

```
   1 F= -.10177526E+04 E0= -.10177526E+04  d E =-.237306E-05  mag=    31.0000
   1 F= -.10173404E+04 E0= -.10173404E+04  d E =-.101734E+04  mag=    31.0000
   2 F= -.10185918E+04 E0= -.10185918E+04  d E =-.101859E+04  mag=    31.0000
   3 F= -.10185504E+04 E0= -.10185504E+04  d E =-.101855E+04  mag=    31.0000
   4 F= -.10188211E+04 E0= -.10188211E+04  d E =-.101882E+04  mag=    31.0000
   5 F= -.10187719E+04 E0= -.10187719E+04  d E =-.101877E+04  mag=    31.0000
   6 F= -.10188604E+04 E0= -.10188604E+04  d E =-.101886E+04  mag=    31.0000
   7 F= -.10188135E+04 E0= -.10188135E+04  d E =-.101881E+04  mag=    31.0000
   8 F= -.10188620E+04 E0= -.10188620E+04  d E =-.101886E+04  mag=    31.0000
   9 F= -.10188369E+04 E0= -.10188369E+04  d E =-.101884E+04  mag=    31.0000
  10 F= -.10188648E+04 E0= -.10188648E+04  d E =-.101886E+04  mag=    31.0000
  11 F= -.10188320E+04 E0= -.10188320E+04  d E =-.101883E+04  mag=    31.0000
  12 F= -.10188662E+04 E0= -.10188662E+04  d E =-.101887E+04  mag=    31.0000
  13 F= -.10188418E+04 E0= -.10188418E+04  d E =-.101884E+04  mag=    31.0000
   1 F= -.10188695E+04 E0= -.10188695E+04  d E =-.278277E-31  mag=    31.0000
   1 F= -.10188273E+04 E0= -.10188273E+04  d E =-.333846E-34  mag=    31.0000
   1 F= -.10188686E+04 E0= -.10188686E+04  d E =-.225163E-31  mag=    31.0000

       N       E                     dE             d eps       ncg     rms          rms(c)
DAV:   1    -0.101886852553E+04   -0.10189E+04   -0.40574E-03   872   0.211E-01    0.234E-01
DAV:   2    -0.101886855946E+04   -0.33936E-04   -0.33000E-04   696   0.130E-01    0.176E-01
DAV:   3    -0.101886858031E+04   -0.20849E-04   -0.20608E-04   632   0.859E-02
   1 F= -.10188686E+04 E0= -.10188686E+04  d E =-.225163E-31  mag=    31.0000

  free  energy   TOTEN  =     -1018.86858031 eV
  energy  without entropy=    -1018.86858031  energy(sigma->0) =    -1018.86858031
```

It has 3 holes more than the nominal charges would give. It started from PET-OMat's structure, with the bonds round one or two ions bent to hold the extra charge, slightly shaken. In 17 steps F fell by 1.12 eV, E0 ended at −1018.8686 eV, and the largest force ended at 0.154 eV/Å. The cell's moment is 31.00 μB, against 28.00 without the defect. The relaxation and the second sampling of k took 129 min of wall time on 16 CPU cores.

Its atoms are O 1 to 56, Al 57 to 87, K 88 to 91 and Gd 92 to 95. These are the relaxed atoms nearest to the defect, and any others that moved far, with the moments that VASP found in their spheres.

| Atom | From the defect (Å) | Offset x, y, z (Å) | Moved (Å) | Moment (μB) |
|---|---|---|---|---|
| O43 | 1.84 | 0.04 1.76 −0.53 | 0.28 | 0.04 |
| O34 | 1.92 | −0.90 −0.46 1.64 | 0.24 | 0.68 |
| O49 | 2.01 | 1.98 −0.37 0.01 | 0.25 | 0.64 |
| O45 | 2.03 | −1.09 −0.38 −1.67 | 0.29 | 0.61 |
| O40 | 2.90 | 0.73 −2.46 −1.36 | 0.05 | 0.03 |
| Al82 | 2.99 | −0.04 −2.99 0.10 | 0.06 | 0.00 |
| O51 | 3.01 | 0.88 −2.46 1.50 | 0.16 | 0.04 |
| Gd94 | 3.05 | −2.13 1.73 −1.34 | 0.29 | 6.79 |
| O55 | 3.06 | −1.73 −2.53 0.07 | 0.16 | 0.02 |
| O48 | 3.07 | 1.55 −0.46 −2.61 | 0.05 | 0.00 |
| Gd92 | 3.09 | 2.21 1.66 −1.37 | 0.23 | 6.79 |
| Al77 | 3.17 | −0.03 −1.50 −2.79 | 0.04 | −0.01 |
| O21 | 3.17 | −3.15 −0.36 0.01 | 0.04 | −0.01 |
| Al84 | 3.20 | −2.45 −1.45 1.44 | 0.05 | −0.01 |

VASP's levels round the last filled one were these, in eV.

```
 spin component 1
 k-point     1 :       0.1880   -0.1470   -0.2920
  band No.  band energies     occupation
    275       2.5544      1.00000
    276       2.5752      1.00000
    277       2.6112      1.00000
    278       2.6485      1.00000
    279       2.7773      1.00000
    280       2.8332      1.00000
    281       7.8851      0.00000
    282       7.9420      0.00000
    283       8.0532      0.00000
    284       8.4068      0.00000
    285       8.4841      0.00000
    286       8.5492      0.00000
 spin component 2
 k-point     1 :       0.1880   -0.1470   -0.2920
  band No.  band energies     occupation
    244       2.5594      1.00000
    245       2.5808      1.00000
    246       2.6339      1.00000
    247       2.6557      1.00000
    248       2.7756      1.00000
    249       2.8240      1.00000
    250       3.6248      0.00000
    251       3.9083      0.00000
    252       4.1114      0.00000
    253       8.0675      0.00000
    254       8.2342      0.00000
    255       8.2845      0.00000
```

The mean potential at the atoms differs from the perfect cell's so that +0.222 eV is added to each, and the perfect cell's highest filled level, 2.980 eV, is taken away. The shares are from VASP's projections on the atoms.

| Spin | Band | Level (eV) | Filling | Atoms spanned | Largest shares |
|---|---|---|---|---|---|
| up | 280 | 0.07 | 1.00 | 14.7 | O4 14%, O10 11%, O38 10% |
| up | 281 | 5.13 | 0.00 | 4 | Gd95 40%, Gd93 28%, Gd94 8% |
| down | 249 | 0.07 | 1.00 | 14.3 | O4 14%, O10 11%, O38 10% |
| down | 250 | 0.87 | 0.00 | 5 | O45 39%, O49 17%, O34 9% |
| down | 251 | 1.15 | 0.00 | 3.6 | O49 45%, O45 25%, O17 8% |
| down | 252 | 1.35 | 0.00 | 2.2 | O34 65%, O49 10%, O3 5% |

E_defect − E_perfect = −1018.8686 − (−1037.3774) = 18.509 eV.

With the second sampling of k the same atoms gave this.

```
   1 F= -.10188991E+04 E0= -.10188991E+04  d E =-.638399E-22  mag=    31.0000
```

There the difference is −1018.8991 − (−1037.4058) = 18.507 eV. The error bar is √(0.002² + 0.004²), which is rounded to 0.01 eV.

Against the pure elements, with E_F = 0, E_f = 18.509 + (−6.668) = 11.84 ± 0.01 eV. It becomes 11.84 + (−8.56) = 3.28 eV when O-rich and 11.84 + (−0.06) = 11.78 eV when O-poor.

##### Charge −1

VASP printed this energy after each step of the relaxation, in eV, and then these last iterations.

```
   1 F= -.10125382E+04 E0= -.10125382E+04  d E =-.325276E-05  mag=    29.9477
   1 F= -.10146823E+04 E0= -.10146823E+04  d E =-.856674E-33  mag=    30.0000
   1 F= -.10152450E+04 E0= -.10152450E+04  d E =-.209938E-28  mag=    30.0000
   1 F= -.10153269E+04 E0= -.10153269E+04  d E =-.369470E-33  mag=    29.9984
   1 F= -.10153475E+04 E0= -.10153475E+04  d E =-.653485E-17  mag=    30.0000
   1 F= -.10154635E+04 E0= -.10154635E+04  d E =-.713256E-60  mag=    30.0000
   1 F= -.10154667E+04 E0= -.10154667E+04  d E =-.997572E-38  mag=    30.0000
   1 F= -.10155563E+04 E0= -.10155563E+04  d E =-.134986E-28  mag=    28.0000
   1 F= -.10155533E+04 E0= -.10155533E+04  d E =-.156849E-55  mag=    30.0000
   1 F= -.10155943E+04 E0= -.10155943E+04  d E =-.789727E-36  mag=    30.0000
   1 F= -.10155594E+04 E0= -.10155594E+04  d E =-.286211E-29  mag=    30.0000
   1 F= -.10156068E+04 E0= -.10156068E+04  d E =-.128671E-26  mag=    30.0000
   1 F= -.10156123E+04 E0= -.10156123E+04  d E =-.228086E-72  mag=    30.0000
   1 F= -.10156126E+04 E0= -.10156126E+04  d E =-.237692E-35  mag=    30.0000
   1 F= -.10155420E+04 E0= -.10155420E+04  d E =-.452133E-54  mag=    30.0000
   1 F= -.10156081E+04 E0= -.10156081E+04  d E =-.251158E-37  mag=    30.0000
   1 F= -.10156091E+04 E0= -.10156091E+04  d E =-.213410E-28  mag=    30.0000
   1 F= -.10156129E+04 E0= -.10156129E+04  d E =-.419058E-40  mag=    30.0000
   1 F= -.10156053E+04 E0= -.10156053E+04  d E =-.644143E-46  mag=    30.0000
   1 F= -.10155312E+04 E0= -.10155312E+04  d E =-.614391E-24  mag=    30.0000
   1 F= -.10156119E+04 E0= -.10156119E+04  d E =-.706299E-17  mag=    30.0007

       N       E                     dE             d eps       ncg     rms          rms(c)
...
DAV:  22    -0.101561574117E+04   -0.12501E-02   -0.68139E-02  1896   0.845E-01    0.143E+00
DAV:  23    -0.101561488785E+04    0.85332E-03   -0.88678E-03  1936   0.358E-01    0.184E+00
DAV:  24    -0.101561345315E+04    0.14347E-02   -0.12948E-03  1136   0.345E-01    0.144E+00
DAV:  25    -0.101561203940E+04    0.14137E-02   -0.39924E-03  1384   0.514E-01    0.104E+00
DAV:  26    -0.101561184051E+04    0.19889E-03   -0.35301E-03  1712   0.326E-01    0.643E-01
DAV:  27    -0.101561186492E+04   -0.24407E-04   -0.78172E-04   968   0.197E-01
   1 F= -.10156119E+04 E0= -.10156119E+04  d E =-.706299E-17  mag=    30.0007

  free  energy   TOTEN  =     -1015.61186492 eV
  energy  without entropy=    -1015.61186492  energy(sigma->0) =    -1015.61186492
```

It has 2 holes more than the nominal charges would give. It started from the perfect crystal's positions, with the bonds round one or two ions bent to hold the extra charge, slightly shaken. In 21 steps F fell by 3.07 eV, E0 ended at −1015.6119 eV, and the largest force ended at 0.089 eV/Å. The cell's moment is 30.00 μB, against 28.00 without the defect. The relaxation and the second sampling of k took 281 min of wall time on 16 CPU cores.

Its atoms are O 1 to 56, Al 57 to 87, K 88 to 91 and Gd 92 to 95. These are the relaxed atoms nearest to the defect, and any others that moved far, with the moments that VASP found in their spheres.

| Atom | From the defect (Å) | Offset x, y, z (Å) | Moved (Å) | Moment (μB) |
|---|---|---|---|---|
| O43 | 1.86 | 0.14 1.80 −0.45 | 0.29 | −0.01 |
| O34 | 1.92 | −0.92 −0.44 1.63 | 0.24 | 0.67 |
| O45 | 1.93 | −1.03 −0.48 −1.56 | 0.16 | 0.02 |
| O49 | 2.01 | 1.97 −0.39 0.00 | 0.24 | 0.63 |
| Gd94 | 2.75 | −1.94 1.46 −1.29 | 0.55 | 6.80 |
| Al82 | 2.97 | −0.06 −2.97 0.08 | 0.08 | 0.00 |
| O51 | 2.97 | 0.86 −2.43 1.48 | 0.18 | 0.04 |
| O40 | 2.98 | 0.75 −2.53 −1.39 | 0.06 | 0.01 |
| O48 | 3.06 | 1.55 −0.45 −2.60 | 0.06 | −0.01 |
| Gd92 | 3.08 | 2.22 1.65 −1.36 | 0.24 | 6.79 |
| Al77 | 3.11 | −0.06 −1.47 −2.74 | 0.01 | 0.00 |
| O55 | 3.13 | −1.77 −2.58 0.08 | 0.09 | 0.01 |
| O21 | 3.18 | −3.16 −0.33 0.01 | 0.06 | −0.01 |
| Al84 | 3.20 | −2.47 −1.44 1.43 | 0.07 | −0.01 |
| O15 | 4.77 | 4.45 1.72 −0.11 | 0.37 | −0.01 |

VASP's levels round the last filled one were these, in eV.

```
 spin component 1
 k-point     1 :       0.1880   -0.1470   -0.2920
  band No.  band energies     occupation
    275       2.5990      1.00000
    276       2.6506      1.00000
    277       2.7021      1.00000
    278       2.7778      1.00000
    279       2.8608      1.00000
    280       2.9760      1.00000
    281       7.8506      0.00000
    282       7.8893      0.00000
    283       8.0435      0.00000
    284       8.3674      0.00000
    285       8.4504      0.00000
    286       8.5308      0.00000
 spin component 2
 k-point     1 :       0.1880   -0.1470   -0.2920
  band No.  band energies     occupation
    245       2.5994      1.00000
    246       2.6535      1.00000
    247       2.7026      1.00000
    248       2.7752      1.00000
    249       2.8505      1.00000
    250       3.0277      1.00000
    251       3.8386      0.00000
    252       4.0725      0.00000
    253       8.0130      0.00000
    254       8.1828      0.00000
    255       8.2154      0.00000
    256       8.2337      0.00000
```

The mean potential at the atoms differs from the perfect cell's so that +0.195 eV is added to each, and the perfect cell's highest filled level, 2.980 eV, is taken away. The shares are from VASP's projections on the atoms.

| Spin | Band | Level (eV) | Filling | Atoms spanned | Largest shares |
|---|---|---|---|---|---|
| up | 280 | 0.19 | 1.00 | 3.3 | O45 53%, O20 12%, O7 6% |
| up | 281 | 5.07 | 0.00 | 3.3 | Gd95 45%, Gd93 31%, Gd94 4% |
| down | 250 | 0.24 | 1.00 | 3.4 | O45 52%, O20 11%, O7 6% |
| down | 251 | 1.05 | 0.00 | 3 | O49 55%, O34 13%, O17 10% |
| down | 252 | 1.29 | 0.00 | 2.4 | O34 63%, O49 16%, O3 5% |

VASP's potentials at the atoms were these, in eV.

```
       1 -74.0001       2 -74.2563       3 -73.7632       4 -73.3383       5 -73.5644
       6 -73.8624       7 -73.4217       8 -73.5048       9 -73.7952      10 -73.3102
      11 -73.5709      12 -73.8129      13 -73.6101      14 -73.4802      15 -74.0219
      16 -74.5086      17 -74.1490      18 -74.0214      19 -73.8592      20 -73.6230
      21 -74.0345      22 -73.8883      23 -74.0615      24 -73.6881      25 -73.2665
      26 -73.9987      27 -74.0562      28 -73.5286      29 -73.9288      30 -74.2014
      31 -73.5639      32 -73.4069      33 -73.6819      34 -74.5885      35 -73.7031
      36 -73.4322      37 -73.5051      38 -73.3207      39 -73.7386      40 -73.8042
      41 -73.4886      42 -73.5114      43 -73.4000      44 -74.5750      45 -72.9474
      46 -73.9646      47 -73.7855      48 -73.7235      49 -74.9216      50 -73.9787
      51 -74.2122      52 -73.8447      53 -73.5965      54 -73.7779      55 -74.1887
      56 -73.7040      57 -76.9685      58 -77.0180      59 -77.0937      60 -76.8502
      61 -77.2532      62 -77.0619      63 -77.2022      64 -76.8653      65 -77.2165
      66 -77.2683      67 -77.3939      68 -76.9917      69 -77.3638      70 -77.0653
      71 -77.1304      72 -77.2310      73 -77.0514      74 -77.0330      75 -77.1257
      76 -76.8997      77 -76.9395      78 -77.1492      79 -77.2088      80 -77.0127
      81 -77.3946      82 -77.3513      83 -77.0152      84 -77.3695      85 -77.1670
      86 -77.3772      87 -77.2537      88 -11.3614      89 -11.3378      90 -11.3149
      91 -11.2900      92 -47.8088      93 -48.4301      94 -47.7072      95 -48.5105
```

The point-charge model gives +0.152 eV for the images. Beyond 4.84 Å the 55 far atoms' potentials differ from the model's by +0.144 V, with a scatter of 0.145 V. So E_corr = 0.152 − (−1)(0.144) = +0.295 eV.

E_defect − E_perfect = −1015.6119 − (−1037.3774) = 21.766 eV.

With the second sampling of k the same atoms gave this.

```
   1 F= -.10156424E+04 E0= -.10156424E+04  d E =-.816575E-18  mag=    30.0000
```

There the difference is −1015.6424 − (−1037.4058) = 21.763 eV. The error bar is √(0.002² + 0.145² + 0.007²), which is rounded to 0.15 eV.

Against the pure elements, with E_F = 0, E_f = 21.766 + (0.295) + (−6.668) + (−1)(3.011) = 12.38 ± 0.15 eV. It becomes 12.38 + (−8.56) = 3.83 eV when O-rich and 12.38 + (−0.06) = 12.32 eV when O-poor.

##### Charge −2

VASP printed this energy after each step of the relaxation, in eV, and then these last iterations.

```
   1 F= -.10078447E+04 E0= -.10078447E+04  d E =-.351262E-16  mag=    29.0003
   1 F= -.10107654E+04 E0= -.10107654E+04  d E =-.625714E-26  mag=    29.0000
   1 F= -.10117077E+04 E0= -.10117077E+04  d E =-.675573E-56  mag=    29.0000
   1 F= -.10111279E+04 E0= -.10111279E+04  d E =-.276635E-72  mag=    29.0000
   1 F= -.10119402E+04 E0= -.10119402E+04  d E =-.115088E-51  mag=    29.0000
   1 F= -.10119351E+04 E0= -.10119351E+04  d E =-.583370E-37  mag=    29.0000
   1 F= -.10120619E+04 E0= -.10120619E+04  d E =-.403037E-50  mag=    29.0016
   1 F= -.10120608E+04 E0= -.10120608E+04  d E =-.267960E-22  mag=    28.9997
   1 F= -.10116851E+04 E0= -.10116851E+04  d E =-.101169E+04  mag=    29.0047
   2 F= -.10121053E+04 E0= -.10121053E+04  d E =-.101211E+04  mag=    28.9997
   3 F= -.10121105E+04 E0= -.10121105E+04  d E =-.101211E+04  mag=    28.9998
   4 F= -.10121230E+04 E0= -.10121230E+04  d E =-.101212E+04  mag=    29.0029
   5 F= -.10121138E+04 E0= -.10121138E+04  d E =-.101211E+04  mag=    29.0012
   6 F= -.10121325E+04 E0= -.10121325E+04  d E =-.101213E+04  mag=    28.9999
   7 F= -.10120937E+04 E0= -.10120937E+04  d E =-.101209E+04  mag=    29.0006
   8 F= -.10121381E+04 E0= -.10121381E+04  d E =-.101214E+04  mag=    29.0004
   9 F= -.10121312E+04 E0= -.10121312E+04  d E =-.101213E+04  mag=    29.0009
  10 F= -.10121369E+04 E0= -.10121369E+04  d E =-.101214E+04  mag=    29.0002
  11 F= -.10121185E+04 E0= -.10121185E+04  d E =-.101212E+04  mag=    28.9996
  12 F= -.10121353E+04 E0= -.10121353E+04  d E =-.101214E+04  mag=    29.0003
  13 F= -.10120902E+04 E0= -.10120902E+04  d E =-.101209E+04  mag=    28.9991
   1 F= -.10121352E+04 E0= -.10121352E+04  d E =-.693804E-24  mag=    29.0000

       N       E                     dE             d eps       ncg     rms          rms(c)
DAV:   1    -0.101213513038E+04   -0.10121E+04   -0.25978E-03   960   0.292E-01    0.119E+00
DAV:   2    -0.101213519008E+04   -0.59697E-04   -0.63736E-04   870   0.151E-01    0.117E+00
DAV:   3    -0.101213522951E+04   -0.39432E-04   -0.39425E-04   750   0.129E-01
   1 F= -.10121352E+04 E0= -.10121352E+04  d E =-.693804E-24  mag=    29.0000

  free  energy   TOTEN  =     -1012.13522951 eV
  energy  without entropy=    -1012.13522951  energy(sigma->0) =    -1012.13522951
```

It has 1 hole more than the nominal charges would give. It started from the perfect crystal's positions, with the bonds round one or two ions bent to hold the extra charge, slightly shaken. In 22 steps F fell by 4.29 eV, E0 ended at −1012.1352 eV, and the largest force ended at 0.316 eV/Å. The cell's moment is 29.00 μB, against 28.00 without the defect. The last 15 of those steps, a run of their own, and the second sampling of k took 37 min of wall time on 60 CPU cores.

Its atoms are O 1 to 56, Al 57 to 87, K 88 to 91 and Gd 92 to 95. These are the relaxed atoms nearest to the defect, and any others that moved far, with the moments that VASP found in their spheres.

| Atom | From the defect (Å) | Offset x, y, z (Å) | Moved (Å) | Moment (μB) |
|---|---|---|---|---|
| O43 | 1.84 | 0.05 1.80 −0.38 | 0.18 | −0.03 |
| O34 | 1.91 | −0.90 −0.46 1.62 | 0.21 | 0.66 |
| O45 | 1.93 | −1.02 −0.48 −1.57 | 0.17 | 0.00 |
| O49 | 1.95 | 1.90 −0.44 0.00 | 0.19 | 0.00 |
| Gd94 | 2.75 | −1.98 1.41 −1.30 | 0.55 | 6.80 |
| Gd92 | 2.82 | 2.12 1.41 −1.22 | 0.50 | 6.79 |
| Al82 | 2.95 | −0.03 −2.95 0.08 | 0.09 | 0.00 |
| O40 | 3.02 | 0.77 −2.56 −1.40 | 0.11 | 0.00 |
| O51 | 3.07 | 0.90 −2.51 1.51 | 0.08 | 0.01 |
| O48 | 3.08 | 1.56 −0.47 −2.62 | 0.10 | −0.01 |
| O55 | 3.10 | −1.74 −2.56 0.08 | 0.10 | 0.01 |
| Al77 | 3.12 | −0.04 −1.49 −2.74 | 0.03 | 0.00 |
| Al69 | 3.14 | 2.42 −1.39 1.43 | 0.04 | 0.00 |
| O21 | 3.17 | −3.15 −0.34 0.00 | 0.05 | −0.01 |
| O15 | 4.76 | 4.45 1.70 −0.09 | 0.37 | −0.01 |

These pairs are much closer than any of their kind in the perfect crystal: Gd–Gd at 4.10 Å.

VASP's levels round the last filled one were these, in eV.

```
 spin component 1
 k-point     1 :       0.1880   -0.1470   -0.2920
  band No.  band energies     occupation
    275       2.6257      1.00000
    276       2.6826      1.00000
    277       2.7653      1.00000
    278       2.8205      1.00000
    279       2.9772      1.00000
    280       3.2709      1.00000
    281       7.8356      0.00000
    282       7.8442      0.00000
    283       8.0007      0.00000
    284       8.3203      0.00000
    285       8.4363      0.00000
    286       8.5891      0.00000
 spin component 2
 k-point     1 :       0.1880   -0.1470   -0.2920
  band No.  band energies     occupation
    246       2.6252      1.00000
    247       2.6792      1.00000
    248       2.7610      1.00000
    249       2.8117      1.00000
    250       2.9678      1.00000
    251       3.2976      1.00000
    252       3.9933      0.00000
    253       7.9992      0.00000
    254       8.1722      0.00000
    255       8.2142      0.00000
    256       8.2322      0.00000
    257       8.2466      0.00000
```

The mean potential at the atoms differs from the perfect cell's so that +0.169 eV is added to each, and the perfect cell's highest filled level, 2.980 eV, is taken away. The shares are from VASP's projections on the atoms.

| Spin | Band | Level (eV) | Filling | Atoms spanned | Largest shares |
|---|---|---|---|---|---|
| up | 279 | 0.17 | 1.00 | 4.1 | O45 47%, O20 10%, O40 7% |
| up | 280 | 0.46 | 1.00 | 2.8 | O49 58%, O17 11%, O45 6% |
| up | 281 | 5.03 | 0.00 | 7.9 | Gd94 29%, Gd95 14%, Gd93 11% |
| up | 282 | 5.03 | 0.00 | 2.4 | Gd95 59%, Gd93 24% |
| down | 250 | 0.16 | 1.00 | 4.4 | O45 45%, O20 9%, O40 7% |
| down | 251 | 0.49 | 1.00 | 2.8 | O49 58%, O17 10%, O45 7% |
| down | 252 | 1.18 | 0.00 | 1.8 | O34 74%, O35 6%, O3 5% |

VASP's potentials at the atoms were these, in eV.

```
       1 -73.8418       2 -74.2694       3 -73.7839       4 -73.4239       5 -73.5729
       6 -73.6945       7 -73.4292       8 -73.5057       9 -73.6249      10 -73.3923
      11 -73.6164      12 -73.7746      13 -73.6077      14 -73.5050      15 -74.0545
      16 -74.4721      17 -73.6872      18 -74.0075      19 -73.8296      20 -73.6380
      21 -74.1481      22 -73.9067      23 -74.0868      24 -73.7219      25 -73.3584
      26 -73.8329      27 -73.9905      28 -73.4643      29 -74.0497      30 -74.1936
      31 -73.5788      32 -73.4390      33 -73.6872      34 -74.6108      35 -73.7089
      36 -73.4692      37 -73.5563      38 -73.3741      39 -73.7772      40 -73.6492
      41 -73.4874      42 -73.5958      43 -73.3905      44 -74.5821      45 -72.9754
      46 -73.9844      47 -73.8465      48 -73.7983      49 -72.6757      50 -74.0022
      51 -74.0832      52 -73.8245      53 -73.4411      54 -73.7996      55 -74.2323
      56 -73.7088      57 -77.0097      58 -77.0749      59 -77.1055      60 -76.9694
      61 -77.0986      62 -77.1278      63 -77.1481      64 -76.9296      65 -77.1854
      66 -77.3097      67 -77.3848      68 -77.0410      69 -77.0749      70 -77.1455
      71 -77.2022      72 -77.2899      73 -77.0510      74 -77.0958      75 -77.1281
      76 -76.8705      77 -76.9785      78 -77.2411      79 -77.2415      80 -77.0332
      81 -77.4335      82 -77.3730      83 -77.0095      84 -77.4330      85 -77.1594
      86 -77.0994      87 -77.3256      88 -11.4814      89 -11.3857      90 -11.4212
      91 -11.3133      92 -47.5599      93 -48.4497      94 -47.7422      95 -48.5099
```

The point-charge model gives +0.607 eV for the images. Beyond 4.84 Å the 55 far atoms' potentials differ from the model's by +0.104 V, with a scatter of 0.135 V. So E_corr = 0.607 − (−2)(0.104) = +0.814 eV.

E_defect − E_perfect = −1012.1352 − (−1037.3774) = 25.242 eV.

With the second sampling of k the same atoms gave this.

```
   1 F= -.10121634E+04 E0= -.10121634E+04  d E =-.113454E-17  mag=    29.0001
```

There the difference is −1012.1634 − (−1037.4058) = 25.242 eV. The error bar is √(0.000² + 0.270² + 0.009²), which is rounded to 0.27 eV.

Against the pure elements, with E_F = 0, E_f = 25.242 + (0.814) + (−6.668) + (−2)(3.011) = 13.36 ± 0.27 eV. It becomes 13.36 + (−8.56) = 4.81 eV when O-rich and 13.36 + (−0.06) = 13.31 eV when O-poor.

##### Its transition levels

Its lowest states cross where E_F = (12.38 − (11.84))/1 = 0.54 eV, from 0 to −1 and E_F = (13.36 − (12.38))/1 = 0.98 eV, from −1 to −2. This leaves out charge −3, for which no run reached a usable energy, and which could add a level or replace one.

#### The Al interstitial, from void 7

##### Charge +3

VASP printed this energy after each step of the relaxation, in eV, and then these last iterations.

```
   1 F= -.10564792E+04 E0= -.10564760E+04  d E =-.643653E-02  mag=    28.0000
   1 F= -.10578320E+04 E0= -.10578320E+04  d E =-.105783E+04  mag=    28.0000
   2 F= -.10567632E+04 E0= -.10567632E+04  d E =-.105676E+04  mag=    28.0000
   3 F= -.10584526E+04 E0= -.10584526E+04  d E =-.105845E+04  mag=    28.0000
   4 F= -.10580810E+04 E0= -.10580810E+04  d E =-.105808E+04  mag=    28.0000
   5 F= -.10586379E+04 E0= -.10586379E+04  d E =-.105864E+04  mag=    28.0000
   6 F= -.10585949E+04 E0= -.10585949E+04  d E =-.105859E+04  mag=    28.0000
   7 F= -.10586955E+04 E0= -.10586955E+04  d E =-.105870E+04  mag=    28.0000
   8 F= -.10586908E+04 E0= -.10586908E+04  d E =-.105869E+04  mag=    28.0000
   9 F= -.10587471E+04 E0= -.10587471E+04  d E =-.105875E+04  mag=    28.0000
  10 F= -.10587511E+04 E0= -.10587511E+04  d E =-.105875E+04  mag=    28.0000
  11 F= -.10588543E+04 E0= -.10588543E+04  d E =-.105885E+04  mag=    28.0000
  12 F= -.10587499E+04 E0= -.10587499E+04  d E =-.105875E+04  mag=    28.0000
  13 F= -.10589242E+04 E0= -.10589242E+04  d E =-.105892E+04  mag=    28.0000
  14 F= -.10589350E+04 E0= -.10589350E+04  d E =-.105893E+04  mag=    28.0000
  15 F= -.10589175E+04 E0= -.10589175E+04  d E =-.105892E+04  mag=    28.0000
  16 F= -.10589579E+04 E0= -.10589579E+04  d E =-.105896E+04  mag=    28.0000
  17 F= -.10591002E+04 E0= -.10591002E+04  d E =-.105910E+04  mag=    28.0000
  18 F= -.10592863E+04 E0= -.10592863E+04  d E =-.105929E+04  mag=    28.0000
  19 F= -.10592447E+04 E0= -.10592447E+04  d E =-.105924E+04  mag=    28.0000
  20 F= -.10594735E+04 E0= -.10594735E+04  d E =-.105947E+04  mag=    28.0000
  21 F= -.10596068E+04 E0= -.10596068E+04  d E =-.105961E+04  mag=    28.0000
  22 F= -.10594788E+04 E0= -.10594788E+04  d E =-.105948E+04  mag=    28.0000
  23 F= -.10597173E+04 E0= -.10597173E+04  d E =-.105972E+04  mag=    28.0000
  24 F= -.10596589E+04 E0= -.10596589E+04  d E =-.105966E+04  mag=    28.0000
  25 F= -.10597629E+04 E0= -.10597629E+04  d E =-.105976E+04  mag=    28.0000
  26 F= -.10597836E+04 E0= -.10597836E+04  d E =-.105978E+04  mag=    28.0000
  27 F= -.10598026E+04 E0= -.10598026E+04  d E =-.105980E+04  mag=    28.0000
  28 F= -.10598141E+04 E0= -.10598141E+04  d E =-.105981E+04  mag=    28.0000
  29 F= -.10598454E+04 E0= -.10598454E+04  d E =-.105985E+04  mag=    28.0000
  30 F= -.10598361E+04 E0= -.10598361E+04  d E =-.105984E+04  mag=    28.0000
  31 F= -.10598869E+04 E0= -.10598869E+04  d E =-.105989E+04  mag=    28.0000
  32 F= -.10598456E+04 E0= -.10598456E+04  d E =-.105985E+04  mag=    28.0000
  33 F= -.10599004E+04 E0= -.10599004E+04  d E =-.105990E+04  mag=    28.0000
  34 F= -.10599186E+04 E0= -.10599186E+04  d E =-.105992E+04  mag=    28.0000
  35 F= -.10599187E+04 E0= -.10599187E+04  d E =-.105992E+04  mag=    28.0000
  36 F= -.10599178E+04 E0= -.10599178E+04  d E =-.105992E+04  mag=    28.0000
  37 F= -.10598856E+04 E0= -.10598856E+04  d E =-.105989E+04  mag=    28.0000
  38 F= -.10599210E+04 E0= -.10599210E+04  d E =-.105992E+04  mag=    28.0000
  39 F= -.10599218E+04 E0= -.10599218E+04  d E =-.105992E+04  mag=    28.0000
  40 F= -.10599229E+04 E0= -.10599229E+04  d E =-.105992E+04  mag=    28.0000
  41 F= -.10599310E+04 E0= -.10599310E+04  d E =-.105993E+04  mag=    28.0000
  42 F= -.10599321E+04 E0= -.10599321E+04  d E =-.105993E+04  mag=    28.0000
  43 F= -.10599176E+04 E0= -.10599176E+04  d E =-.105992E+04  mag=    28.0000
  44 F= -.10599254E+04 E0= -.10599254E+04  d E =-.105993E+04  mag=    28.0000
  45 F= -.10599303E+04 E0= -.10599303E+04  d E =-.105993E+04  mag=    28.0000
  46 F= -.10599364E+04 E0= -.10599364E+04  d E =-.105994E+04  mag=    28.0000
  47 F= -.10599391E+04 E0= -.10599391E+04  d E =-.105994E+04  mag=    28.0000
  48 F= -.10586183E+04 E0= -.10586183E+04  d E =-.105862E+04  mag=    28.0000
  49 F= -.10599253E+04 E0= -.10599253E+04  d E =-.105993E+04  mag=    28.0000
  50 F= -.10599258E+04 E0= -.10599258E+04  d E =-.105993E+04  mag=    28.0000
  51 F= -.10599084E+04 E0= -.10599084E+04  d E =-.105991E+04  mag=    28.0000
  52 F= -.10599279E+04 E0= -.10599279E+04  d E =-.105993E+04  mag=    28.0000
  53 F= -.10599232E+04 E0= -.10599232E+04  d E =-.105992E+04  mag=    28.0000
   1 F= -.10599278E+04 E0= -.10599278E+04  d E =-.109215E-14  mag=    28.0000

       N       E                     dE             d eps       ncg     rms          rms(c)
DAV:   1    -0.105992782093E+04   -0.10599E+04   -0.19287E-04   728   0.908E-02    0.467E-02
DAV:   2    -0.105992783144E+04   -0.10509E-04   -0.10831E-04   704   0.652E-02    0.728E-02
DAV:   3    -0.105992783876E+04   -0.73216E-05   -0.75112E-05   656   0.501E-02
   1 F= -.10599278E+04 E0= -.10599278E+04  d E =-.109215E-14  mag=    28.0000

  free  energy   TOTEN  =     -1059.92783876 eV
  energy  without entropy=    -1059.92783876  energy(sigma->0) =    -1059.92783876
```

At this charge every ion could keep its nominal one. It started from PET-OMat's structure, slightly shaken. In 55 steps F fell by 3.45 eV, E0 ended at −1059.9278 eV, and the largest force ended at 0.344 eV/Å. The cell's moment is 28.00 μB, against 28.00 without the defect. The relaxation and the second sampling of k took 271 min of wall time on 16 CPU cores.

Its atoms are O 1 to 56, Al 57 to 89, K 90 to 93 and Gd 94 to 97. These are the relaxed atoms nearest to the defect, and any others that moved far, with the moments that VASP found in their spheres.

| Atom | From the defect (Å) | Offset x, y, z (Å) | Moved (Å) | Moment (μB) |
|---|---|---|---|---|
| Al89 (the defect's) | 0.00 | 0.00 0.00 0.00 |  | 0.00 |
| O9 | 1.76 | 0.90 0.71 −1.33 | 0.56 | 0.00 |
| O27 | 1.79 | 0.98 0.88 1.22 | 0.22 | −0.01 |
| O40 | 1.80 | −1.25 1.28 −0.11 | 0.08 | 0.00 |
| O44 | 1.83 | −1.23 −0.92 0.99 | 0.98 | −0.01 |
| Al87 | 2.49 | 0.26 2.47 −0.13 | 0.34 | 0.00 |
| Al83 | 2.61 | −2.10 0.71 1.38 | 0.08 | 0.00 |
| K93 | 3.06 | −2.22 −1.09 −1.80 | 0.32 | 0.00 |
| Al75 | 3.09 | 0.28 0.63 −3.01 | 0.11 | 0.00 |
| Gd97 | 3.14 | 0.51 −1.14 2.88 | 0.28 | 6.79 |
| Al67 | 3.15 | 2.78 0.69 1.32 | 0.04 | 0.00 |
| O51 | 3.21 | −1.15 1.07 2.80 | 0.13 | −0.01 |
| O16 | 3.38 | 2.79 −1.04 1.59 | 0.06 | −0.02 |
| O41 | 3.41 | −1.32 1.28 −2.87 | 0.06 | 0.00 |

VASP's levels round the last filled one were these, in eV.

```
 spin component 1
 k-point     1 :       0.1880   -0.1470   -0.2920
  band No.  band energies     occupation
    275       2.9593      1.00000
    276       3.0545      1.00000
    277       3.0808      1.00000
    278       3.1637      1.00000
    279       3.2598      1.00000
    280       3.3207      1.00000
    281       6.8084      0.00000
    282       7.7693      0.00000
    283       8.3911      0.00000
    284       8.4199      0.00000
    285       8.6410      0.00000
    286       8.7192      0.00000
 spin component 2
 k-point     1 :       0.1880   -0.1470   -0.2920
  band No.  band energies     occupation
    247       2.9537      1.00000
    248       3.0485      1.00000
    249       3.0778      1.00000
    250       3.1620      1.00000
    251       3.2569      1.00000
    252       3.3141      1.00000
    253       6.8690      0.00000
    254       8.1256      0.00000
    255       8.5750      0.00000
    256       8.7421      0.00000
    257       8.7760      0.00000
    258       8.8055      0.00000
```

The mean potential at the atoms differs from the perfect cell's so that −0.147 eV is added to each, and the perfect cell's highest filled level, 2.980 eV, is taken away. The shares are from VASP's projections on the atoms.

| Spin | Band | Level (eV) | Filling | Atoms spanned | Largest shares |
|---|---|---|---|---|---|
| up | 279 | 0.13 | 1.00 | 13.4 | O32 14%, O38 13%, O4 10% |
| up | 280 | 0.19 | 1.00 | 10.9 | O32 18%, O10 14%, O14 10% |
| up | 281 | 3.68 | 0.00 | 8.6 | Al89 28%, Gd95 11%, O9 10% |
| up | 282 | 4.64 | 0.00 | 4.1 | Gd95 47%, O44 10%, Al89 6% |
| down | 251 | 0.13 | 1.00 | 13.1 | O38 14%, O32 14%, O4 11% |
| down | 252 | 0.19 | 1.00 | 10.3 | O32 19%, O10 15%, O14 10% |
| down | 253 | 3.74 | 0.00 | 7.8 | Al89 30%, O9 11%, O44 8% |
| down | 254 | 5.00 | 0.00 | 5.4 | Gd95 40%, O44 12%, Gd97 7% |

VASP's potentials at the atoms were these, in eV.

```
       1 -73.6670       2 -73.5569       3 -73.0923       4 -72.8072       5 -73.1861
       6 -73.4767       7 -73.0715       8 -73.0881       9 -74.4559      10 -72.7181
      11 -73.2274      12 -73.4841      13 -73.0967      14 -72.9760      15 -74.0408
      16 -74.2512      17 -74.0634      18 -73.6419      19 -73.4680      20 -73.5320
      21 -73.4485      22 -73.5455      23 -73.5345      24 -73.5206      25 -73.0984
      26 -73.4544      27 -74.9169      28 -73.6142      29 -73.5299      30 -73.6970
      31 -73.2496      32 -72.7156      33 -73.1824      34 -73.3762      35 -73.3373
      36 -72.9789      37 -73.1738      38 -72.7582      39 -73.1652      40 -74.8349
      41 -73.0685      42 -72.9521      43 -73.9240      44 -75.3690      45 -73.4575
      46 -73.4340      47 -73.1491      48 -73.8204      49 -73.9815      50 -73.4495
      51 -73.6913      52 -73.6253      53 -73.4966      54 -73.3320      55 -73.8265
      56 -73.3547      57 -76.4409      58 -76.4116      59 -76.6108      60 -76.2759
      61 -76.9714      62 -76.4433      63 -76.6357      64 -76.4782      65 -76.9922
      66 -76.8144      67 -77.2652      68 -76.8334      69 -77.1824      70 -76.7036
      71 -76.8995      72 -76.8180      73 -76.5899      74 -76.2942      75 -76.7283
      76 -76.4207      77 -76.8213      78 -76.3788      79 -76.6704      80 -76.3476
      81 -76.8165      82 -77.1416      83 -77.8286      84 -76.6027      85 -76.7723
      86 -76.7401      87 -77.7564      88 -76.7033      89 -79.0871      90 -10.6166
      91 -10.5302      92 -10.7535      93 -10.8623      94 -47.9326      95 -47.5330
      96 -47.8439      97 -47.5939
```

The point-charge model gives +1.365 eV for the images. Beyond 4.84 Å the 53 far atoms' potentials differ from the model's by −0.140 V, with a scatter of 0.134 V. So E_corr = 1.365 − (+3)(−0.140) = +1.785 eV.

E_defect − E_perfect = −1059.9278 − (−1037.3774) = −22.550 eV.

With the second sampling of k the same atoms gave this.

```
   1 F= -.10599526E+04 E0= -.10599526E+04  d E =-.405381E-12  mag=    28.0000
```

There the difference is −1059.9526 − (−1037.4058) = −22.547 eV. The error bar is √(0.004² + 0.401² + 0.017²), which is rounded to 0.40 eV.

Against the pure elements, with E_F = 0, E_f = −22.550 + (1.785) − (−6.668) + (+3)(3.011) = −5.06 ± 0.40 eV. It becomes −5.06 − (−8.56) = 3.49 eV when O-rich and −5.06 − (−0.06) = −5.00 eV when O-poor.

##### Charge +3, another start, from the atoms of charge +2

VASP printed this energy after each step of the relaxation, in eV, and then these last iterations.

```
   1 F= -.10578561E+04 E0= -.10578504E+04  d E =-.114724E-01  mag=    29.0000
   1 F= -.10574101E+04 E0= -.10574045E+04  d E =-.105741E+04  mag=    29.0000
   2 F= -.10579714E+04 E0= -.10579658E+04  d E =-.105797E+04  mag=    29.0000
   3 F= -.10579742E+04 E0= -.10579686E+04  d E =-.105797E+04  mag=    29.0000
   4 F= -.10580375E+04 E0= -.10580318E+04  d E =-.105804E+04  mag=    29.0000
   5 F= -.10580171E+04 E0= -.10580114E+04  d E =-.105802E+04  mag=    29.0000
   6 F= -.10580617E+04 E0= -.10580561E+04  d E =-.105806E+04  mag=    29.0000
   7 F= -.10580467E+04 E0= -.10580411E+04  d E =-.105805E+04  mag=    29.0000
   8 F= -.10580564E+04 E0= -.10580508E+04  d E =-.105806E+04  mag=    29.0000
   9 F= -.10580451E+04 E0= -.10580394E+04  d E =-.105805E+04  mag=    29.0000
  10 F= -.10580683E+04 E0= -.10580627E+04  d E =-.105807E+04  mag=    29.0000
  11 F= -.10580223E+04 E0= -.10580166E+04  d E =-.105802E+04  mag=    29.0000
  12 F= -.10580775E+04 E0= -.10580719E+04  d E =-.105808E+04  mag=    29.0000
  13 F= -.10580717E+04 E0= -.10580660E+04  d E =-.105807E+04  mag=    29.0000
  14 F= -.10580756E+04 E0= -.10580700E+04  d E =-.105808E+04  mag=    29.0000
  15 F= -.10580667E+04 E0= -.10580610E+04  d E =-.105807E+04  mag=    29.0000
  16 F= -.10580809E+04 E0= -.10580752E+04  d E =-.105808E+04  mag=    29.0000
  17 F= -.10580536E+04 E0= -.10580480E+04  d E =-.105805E+04  mag=    29.0000
  18 F= -.10580905E+04 E0= -.10580849E+04  d E =-.105809E+04  mag=    29.0000
  19 F= -.10580918E+04 E0= -.10580861E+04  d E =-.105809E+04  mag=    29.0000
  20 F= -.10580941E+04 E0= -.10580884E+04  d E =-.105809E+04  mag=    29.0000
  21 F= -.10581037E+04 E0= -.10580981E+04  d E =-.105810E+04  mag=    29.0000
  22 F= -.10581107E+04 E0= -.10581050E+04  d E =-.105811E+04  mag=    29.0000
  23 F= -.10581147E+04 E0= -.10581090E+04  d E =-.105811E+04  mag=    29.0000
  24 F= -.10581219E+04 E0= -.10581162E+04  d E =-.105812E+04  mag=    29.0000
  25 F= -.10581410E+04 E0= -.10581354E+04  d E =-.105814E+04  mag=    29.0000
  26 F= -.10581453E+04 E0= -.10581396E+04  d E =-.105815E+04  mag=    29.0000
  27 F= -.10581590E+04 E0= -.10581534E+04  d E =-.105816E+04  mag=    29.0000
  28 F= -.10581793E+04 E0= -.10581737E+04  d E =-.105818E+04  mag=    29.0000
  29 F= -.10582117E+04 E0= -.10582061E+04  d E =-.105821E+04  mag=    29.0000
  30 F= -.10582409E+04 E0= -.10582352E+04  d E =-.105824E+04  mag=    29.0000
  31 F= -.10582318E+04 E0= -.10582262E+04  d E =-.105823E+04  mag=    29.0000
  32 F= -.10582663E+04 E0= -.10582606E+04  d E =-.105827E+04  mag=    29.0000
  33 F= -.10582469E+04 E0= -.10582412E+04  d E =-.105825E+04  mag=    29.0000
  34 F= -.10583362E+04 E0= -.10583306E+04  d E =-.105834E+04  mag=    29.0000
  35 F= -.10583348E+04 E0= -.10583292E+04  d E =-.105833E+04  mag=    29.0000
  36 F= -.10583713E+04 E0= -.10583657E+04  d E =-.105837E+04  mag=    29.0000
  37 F= -.10583599E+04 E0= -.10583543E+04  d E =-.105836E+04  mag=    29.0000
  38 F= -.10584177E+04 E0= -.10584121E+04  d E =-.105842E+04  mag=    29.0000
  39 F= -.10584203E+04 E0= -.10584147E+04  d E =-.105842E+04  mag=    29.0000
  40 F= -.10584714E+04 E0= -.10584658E+04  d E =-.105847E+04  mag=    29.0000
  41 F= -.10584636E+04 E0= -.10584579E+04  d E =-.105846E+04  mag=    29.0000
  42 F= -.10584988E+04 E0= -.10584931E+04  d E =-.105850E+04  mag=    29.0000
  43 F= -.10584821E+04 E0= -.10584764E+04  d E =-.105848E+04  mag=    29.0000
  44 F= -.10584961E+04 E0= -.10584904E+04  d E =-.105850E+04  mag=    29.0000
  45 F= -.10584913E+04 E0= -.10584856E+04  d E =-.105849E+04  mag=    29.0000
  46 F= -.10585001E+04 E0= -.10584944E+04  d E =-.105850E+04  mag=    29.0000
  47 F= -.10584728E+04 E0= -.10584671E+04  d E =-.105847E+04  mag=    29.0000
  48 F= -.10584993E+04 E0= -.10584936E+04  d E =-.105850E+04  mag=    29.0000
  49 F= -.10584974E+04 E0= -.10584918E+04  d E =-.105850E+04  mag=    29.0000
   1 F= -.10584976E+04 E0= -.10584919E+04  d E =-.112840E-01  mag=    29.0000

       N       E                     dE             d eps       ncg     rms          rms(c)
DAV:   1    -0.105849810772E+04   -0.10585E+04   -0.64749E-03  1112   0.205E-01    0.369E-01
DAV:   2    -0.105849731897E+04    0.78875E-03   -0.76803E-03  1088   0.211E-01    0.172E-01
DAV:   3    -0.105849759195E+04   -0.27298E-03   -0.69399E-04   816   0.101E-01    0.196E-01
DAV:   4    -0.105849756035E+04    0.31603E-04   -0.17752E-04   648   0.782E-02
   1 F= -.10584976E+04 E0= -.10584919E+04  d E =-.112840E-01  mag=    29.0000

  free  energy   TOTEN  =     -1058.49756035 eV
  energy  without entropy=    -1058.48627635  energy(sigma->0) =    -1058.49191835
```

It started from an earlier relaxed structure of charge +2, whose atoms had ended in other places. In 51 steps F fell by 0.64 eV, E0 ended at −1058.4919 eV, and the largest force ended at 0.138 eV/Å. The cell's moment is 29.00 μB, against 28.00 without the defect. The relaxation and the second sampling of k took 127 min of wall time on 16 CPU cores.

Its atoms are O 1 to 56, Al 57 to 89, K 90 to 93 and Gd 94 to 97. These are the relaxed atoms nearest to the defect, and any others that moved far, with the moments that VASP found in their spheres.

| Atom | From the defect (Å) | Offset x, y, z (Å) | Moved (Å) | Moment (μB) |
|---|---|---|---|---|
| Al89 (the defect's) | 0.00 | 0.00 0.00 0.00 |  | 0.11 |
| O27 | 1.82 | 0.93 0.92 1.27 | 0.23 | 0.00 |
| O40 | 1.83 | −1.28 1.30 −0.08 | 0.06 | 0.00 |
| O9 | 1.85 | 0.91 0.98 −1.28 | 0.37 | 0.02 |
| O44 | 1.95 | −1.34 −0.88 1.12 | 0.88 | 0.01 |
| Al87 | 2.51 | 0.23 2.49 −0.12 | 0.31 | 0.00 |
| Al83 | 2.66 | −2.13 0.75 1.42 | 0.05 | 0.00 |
| K93 | 3.02 | −2.26 −1.02 −1.72 | 0.31 | 0.02 |
| Al75 | 3.04 | 0.27 0.73 −2.94 | 0.07 | 0.00 |
| Gd97 | 3.14 | 0.42 −1.07 2.92 | 0.22 | 6.80 |
| Al67 | 3.15 | 2.73 0.75 1.39 | 0.03 | 0.00 |
| O51 | 3.29 | −1.20 1.14 2.85 | 0.11 | 0.00 |
| O2 | 3.36 | 0.08 −0.98 −3.21 | 0.15 | 0.00 |
| O16 | 3.38 | 2.77 −0.98 1.67 | 0.05 | −0.01 |

VASP's levels round the last filled one were these, in eV.

```
 spin component 1
 k-point     1 :       0.1880   -0.1470   -0.2920
  band No.  band energies     occupation
    275       2.8846      1.00000
    276       2.9455      1.00000
    277       2.9626      1.00000
    278       3.0322      1.00000
    279       3.0622      1.00000
    280       3.1056      1.00000
    281       5.6900      0.50000
    282       7.6491      0.00000
    283       8.3837      0.00000
    284       8.4315      0.00000
    285       8.5860      0.00000
    286       8.7259      0.00000
 spin component 2
 k-point     1 :       0.1880   -0.1470   -0.2920
  band No.  band energies     occupation
    247       2.9781      1.00000
    248       2.9983      1.00000
    249       3.0779      1.00000
    250       3.0995      1.00000
    251       3.1797      1.00000
    252       3.2436      0.50000
    253       7.0588      0.00000
    254       8.2001      0.00000
    255       8.5637      0.00000
    256       8.6988      0.00000
    257       8.7388      0.00000
    258       8.7519      0.00000
```

The mean potential at the atoms differs from the perfect cell's so that −0.132 eV is added to each, and the perfect cell's highest filled level, 2.980 eV, is taken away. The shares are from VASP's projections on the atoms.

| Spin | Band | Level (eV) | Filling | Atoms spanned | Largest shares |
|---|---|---|---|---|---|
| up | 280 | −0.01 | 1.00 | 16.6 | O7 15%, O41 12%, O3 8% |
| up | 281 | 2.58 | 0.50 | 5.6 | Al89 37%, O9 13%, O44 9% |
| up | 282 | 4.54 | 0.00 | 2.7 | Gd95 60%, O44 8%, O16 4% |
| down | 252 | 0.13 | 0.50 | 11.8 | O38 16%, O32 14%, O14 10% |
| down | 253 | 3.95 | 0.00 | 7.2 | Al89 33%, O9 9%, K93 9% |

The defect, or an ion beside it, has taken one or more electrons from the host, each of which leaves a hole. The orbital that holds the hole, or part of it, spans 11.8 atoms and lies near the valence band's edge, so the hole has gone to the band. Another start for this charge left no carrier in a band, and that one counts as the defect's own state. Its cell's energy is 1.44 eV lower than this.

##### Charge +2

VASP printed this energy after each step of the relaxation, in eV, and then these last iterations.

```
   1 F= -.10522397E+04 E0= -.10522397E+04  d E =-.284289E-16  mag=    29.0000
   1 F= -.10535870E+04 E0= -.10535870E+04  d E =-.105359E+04  mag=    29.0000
   2 F= -.10539206E+04 E0= -.10539206E+04  d E =-.105392E+04  mag=    29.0000
   3 F= -.10540605E+04 E0= -.10540605E+04  d E =-.105406E+04  mag=    29.0000
   4 F= -.10541209E+04 E0= -.10541209E+04  d E =-.105412E+04  mag=    29.0000
   5 F= -.10541319E+04 E0= -.10541319E+04  d E =-.105413E+04  mag=    29.0000
   6 F= -.10541908E+04 E0= -.10541908E+04  d E =-.105419E+04  mag=    29.0000
   7 F= -.10541638E+04 E0= -.10541638E+04  d E =-.105416E+04  mag=    29.0000
   8 F= -.10542400E+04 E0= -.10542400E+04  d E =-.105424E+04  mag=    29.0000
   9 F= -.10542326E+04 E0= -.10542326E+04  d E =-.105423E+04  mag=    29.0000
  10 F= -.10542335E+04 E0= -.10542335E+04  d E =-.105423E+04  mag=    29.0000
  11 F= -.10542377E+04 E0= -.10542377E+04  d E =-.105424E+04  mag=    29.0000
  12 F= -.10542424E+04 E0= -.10542424E+04  d E =-.105424E+04  mag=    29.0000
  13 F= -.10542133E+04 E0= -.10542133E+04  d E =-.105421E+04  mag=    29.0000
  14 F= -.10542524E+04 E0= -.10542524E+04  d E =-.105425E+04  mag=    29.0000
  15 F= -.10542417E+04 E0= -.10542417E+04  d E =-.105424E+04  mag=    29.0000
  16 F= -.10542523E+04 E0= -.10542523E+04  d E =-.105425E+04  mag=    29.0000
  17 F= -.10542453E+04 E0= -.10542453E+04  d E =-.105425E+04  mag=    29.0000
  18 F= -.10542488E+04 E0= -.10542488E+04  d E =-.105425E+04  mag=    29.0000
  19 F= -.10542385E+04 E0= -.10542385E+04  d E =-.105424E+04  mag=    29.0000
  20 F= -.10542532E+04 E0= -.10542532E+04  d E =-.105425E+04  mag=    29.0000
  21 F= -.10542361E+04 E0= -.10542361E+04  d E =-.105424E+04  mag=    29.0000
   1 F= -.10542404E+04 E0= -.10542404E+04  d E =-.176627E-29  mag=    29.0000

       N       E                     dE             d eps       ncg     rms          rms(c)
DAV:   1    -0.105424042294E+04   -0.10542E+04   -0.42653E-04   776   0.965E-02    0.141E-01
DAV:   2    -0.105424043177E+04   -0.88308E-05   -0.89816E-05   688   0.604E-02    0.121E-01
DAV:   3    -0.105424043778E+04   -0.60107E-05   -0.60184E-05   640   0.431E-02
   1 F= -.10542404E+04 E0= -.10542404E+04  d E =-.176627E-29  mag=    29.0000

  free  energy   TOTEN  =     -1054.24043778 eV
  energy  without entropy=    -1054.24043778  energy(sigma->0) =    -1054.24043778
```

It has 1 electron more than the nominal charges would give. It started from PET-OMat's structure, with the bonds round one or two ions bent to hold the extra charge, slightly shaken. In 23 steps F fell by 2.00 eV, E0 ended at −1054.2404 eV, and the largest force ended at 0.375 eV/Å. The cell's moment is 29.00 μB, against 28.00 without the defect. The relaxation and the second sampling of k took 152 min of wall time on 16 CPU cores.

Its atoms are O 1 to 56, Al 57 to 89, K 90 to 93 and Gd 94 to 97. These are the relaxed atoms nearest to the defect, and any others that moved far, with the moments that VASP found in their spheres.

| Atom | From the defect (Å) | Offset x, y, z (Å) | Moved (Å) | Moment (μB) |
|---|---|---|---|---|
| Al89 (the defect's) | 0.00 | 0.00 0.00 0.00 |  | 0.22 |
| O9 | 1.80 | 0.76 0.99 −1.29 | 0.21 | 0.03 |
| O27 | 1.81 | 0.75 1.03 1.29 | 0.15 | 0.04 |
| O40 | 1.82 | −1.48 1.06 0.04 | 0.24 | 0.04 |
| Al87 | 2.45 | 0.01 2.45 0.01 | 0.31 | 0.00 |
| Al83 | 2.96 | −2.44 0.69 1.53 | 0.08 | 0.00 |
| Al75 | 3.00 | 0.04 0.69 −2.92 | 0.09 | 0.00 |
| Al67 | 3.00 | 2.52 0.70 1.47 | 0.07 | 0.00 |
| K93 | 3.14 | −2.50 −1.07 −1.58 | 0.25 | 0.01 |
| O16 | 3.18 | 2.48 −1.02 1.70 | 0.06 | 0.00 |
| Gd97 | 3.20 | 0.03 −1.22 2.96 | 0.22 | 6.82 |
| O44 | 3.21 | −2.42 −1.03 1.83 | 0.14 | 0.00 |
| K91 | 3.22 | 2.68 −1.05 −1.44 | 0.18 | 0.01 |
| O2 | 3.33 | −0.07 −1.02 −3.17 | 0.02 | −0.01 |

VASP's levels round the last filled one were these, in eV.

```
 spin component 1
 k-point     1 :       0.1880   -0.1470   -0.2920
  band No.  band energies     occupation
    276       2.9588      1.00000
    277       3.0398      1.00000
    278       3.0621      1.00000
    279       3.1486      1.00000
    280       3.2185      1.00000
    281       4.2931      1.00000
    282       7.8884      0.00000
    283       8.3475      0.00000
    284       8.4243      0.00000
    285       8.5127      0.00000
    286       8.5782      0.00000
    287       8.8035      0.00000
 spin component 2
 k-point     1 :       0.1880   -0.1470   -0.2920
  band No.  band energies     occupation
    247       2.9356      1.00000
    248       2.9582      1.00000
    249       3.0350      1.00000
    250       3.0644      1.00000
    251       3.1517      1.00000
    252       3.2148      1.00000
    253       6.4269      0.00000
    254       8.5595      0.00000
    255       8.6645      0.00000
    256       8.7272      0.00000
    257       8.7783      0.00000
    258       8.7987      0.00000
```

The mean potential at the atoms differs from the perfect cell's so that −0.148 eV is added to each, and the perfect cell's highest filled level, 2.980 eV, is taken away. The shares are from VASP's projections on the atoms.

| Spin | Band | Level (eV) | Filling | Atoms spanned | Largest shares |
|---|---|---|---|---|---|
| up | 281 | 1.17 | 1.00 | 6.3 | Al89 35%, O27 10%, O40 8% |
| up | 282 | 4.76 | 0.00 | 4.3 | Gd97 45%, Al89 11%, Gd95 8% |
| down | 252 | 0.09 | 1.00 | 9.4 | O10 24%, O36 12%, O32 11% |
| down | 253 | 3.30 | 0.00 | 5.7 | Al89 38%, Gd97 9%, O27 8% |

VASP's potentials at the atoms were these, in eV.

```
       1 -73.7779       2 -73.7276       3 -73.0761       4 -72.9192       5 -73.2644
       6 -73.4652       7 -73.1035       8 -73.1116       9 -74.6184      10 -72.8128
      11 -73.2232      12 -73.4615      13 -73.1145      14 -73.0432      15 -74.0219
      16 -74.0533      17 -73.9677      18 -73.6138      19 -73.4940      20 -73.4356
      21 -73.4411      22 -73.4295      23 -73.4590      24 -73.5748      25 -73.2333
      26 -73.3746      27 -74.8434      28 -73.5532      29 -73.5539      30 -73.7834
      31 -73.2470      32 -72.8807      33 -73.2679      34 -73.2573      35 -73.2452
      36 -73.0676      37 -73.2109      38 -72.8844      39 -73.2177      40 -74.7505
      41 -73.1423      42 -72.9988      43 -73.9848      44 -74.0758      45 -73.4977
      46 -73.4975      47 -73.3122      48 -73.8473      49 -74.1021      50 -73.5008
      51 -73.4937      52 -73.5529      53 -73.3724      54 -73.3647      55 -73.5021
      56 -73.3763      57 -76.4824      58 -76.5478      59 -76.6600      60 -76.3702
      61 -77.0053      62 -76.5360      63 -76.6533      64 -76.5586      65 -76.9176
      66 -76.7573      67 -77.1217      68 -76.7972      69 -77.0734      70 -76.6636
      71 -76.7571      72 -76.7545      73 -76.6687      74 -76.4702      75 -76.9040
      76 -76.4917      77 -76.9179      78 -76.5152      79 -76.6646      80 -76.5249
      81 -76.8103      82 -76.7920      83 -77.1493      84 -76.6919      85 -76.7131
      86 -76.7999      87 -77.7446      88 -76.7105      89 -78.4419      90 -10.6981
      91 -10.8556      92 -10.7483      93 -10.8323      94 -47.9135      95 -47.7998
      96 -47.8490      97 -47.8533
```

The point-charge model gives +0.607 eV for the images. Beyond 4.84 Å the 52 far atoms' potentials differ from the model's by −0.162 V, with a scatter of 0.089 V. So E_corr = 0.607 − (+2)(−0.162) = +0.932 eV.

E_defect − E_perfect = −1054.2404 − (−1037.3774) = −16.863 eV.

With the second sampling of k the same atoms gave this.

```
   1 F= -.10542680E+04 E0= -.10542680E+04  d E =-.581419E-25  mag=    29.0000
```

There the difference is −1054.2680 − (−1037.4058) = −16.862 eV. The error bar is √(0.001² + 0.177² + 0.019²), which is rounded to 0.18 eV.

Against the pure elements, with E_F = 0, E_f = −16.863 + (0.932) − (−6.668) + (+2)(3.011) = −3.24 ± 0.18 eV. It becomes −3.24 − (−8.56) = 5.32 eV when O-rich and −3.24 − (−0.06) = −3.18 eV when O-poor.

##### Charge +2, another start, from the atoms of charge +3

VASP printed this energy after each step of the relaxation, in eV, and then these last iterations.

```
   1 F= -.10530669E+04 E0= -.10530669E+04  d E =-.583570E-13  mag=    29.0001
   1 F= -.10523737E+04 E0= -.10523737E+04  d E =-.125949E-28  mag=    29.0000
   1 F= -.10537203E+04 E0= -.10537203E+04  d E =-.223621E-32  mag=    29.0000
   1 F= -.10539062E+04 E0= -.10539062E+04  d E =-.277346E-32  mag=    29.0000
   1 F= -.10540639E+04 E0= -.10540639E+04  d E =-.301421E-16  mag=    29.0000
   1 F= -.10540725E+04 E0= -.10540725E+04  d E =-.467076E-21  mag=    29.0000
   1 F= -.10541526E+04 E0= -.10541526E+04  d E =-.960684E-21  mag=    29.0000
   1 F= -.10541321E+04 E0= -.10541321E+04  d E =-.693704E-20  mag=    29.0000
   1 F= -.10541747E+04 E0= -.10541747E+04  d E =-.971674E-34  mag=    29.0000
   1 F= -.10541736E+04 E0= -.10541736E+04  d E =-.242161E-46  mag=    29.0000
   1 F= -.10541816E+04 E0= -.10541816E+04  d E =-.203832E-43  mag=    29.0000
   1 F= -.10541734E+04 E0= -.10541734E+04  d E =-.199461E-56  mag=    29.0000
   1 F= -.10541829E+04 E0= -.10541829E+04  d E =-.488463E-12  mag=    29.0000

       N       E                     dE             d eps       ncg     rms          rms(c)
DAV:   1    -0.105418276056E+04   -0.10542E+04   -0.29023E-03   848   0.257E-01    0.130E-01
DAV:   2    -0.105418284611E+04   -0.85543E-04   -0.85380E-04   752   0.208E-01    0.957E-02
DAV:   3    -0.105418290500E+04   -0.58895E-04   -0.58993E-04   656   0.132E-01
   1 F= -.10541829E+04 E0= -.10541829E+04  d E =-.488463E-12  mag=    29.0000

  free  energy   TOTEN  =     -1054.18290500 eV
  energy  without entropy=    -1054.18290500  energy(sigma->0) =    -1054.18290500
```

It has 1 electron more than the nominal charges would give. It started from an earlier relaxed structure of charge +3, whose atoms had ended in other places. In 13 steps F fell by 1.12 eV, E0 ended at −1054.1829 eV, and the largest force ended at 0.120 eV/Å. The cell's moment is 29.00 μB, against 28.00 without the defect. The relaxation and the second sampling of k took 183 min of wall time on 16 CPU cores.

Its atoms are O 1 to 56, Al 57 to 89, K 90 to 93 and Gd 94 to 97. These are the relaxed atoms nearest to the defect, and any others that moved far, with the moments that VASP found in their spheres.

| Atom | From the defect (Å) | Offset x, y, z (Å) | Moved (Å) | Moment (μB) |
|---|---|---|---|---|
| Al89 (the defect's) | 0.00 | 0.00 0.00 0.00 |  | 0.22 |
| O40 | 1.85 | −1.34 1.28 −0.04 | 0.11 | 0.01 |
| O27 | 1.86 | 0.84 1.04 1.29 | 0.16 | 0.02 |
| O9 | 1.91 | 0.89 1.12 −1.27 | 0.22 | 0.05 |
| O44 | 2.18 | −1.53 −0.88 1.28 | 0.74 | 0.03 |
| Al87 | 2.51 | 0.16 2.51 −0.05 | 0.31 | 0.00 |
| Al83 | 2.76 | −2.21 0.77 1.46 | 0.04 | 0.00 |
| Al75 | 3.00 | 0.20 0.77 −2.89 | 0.04 | 0.00 |
| K93 | 3.03 | −2.34 −1.00 −1.63 | 0.28 | 0.03 |
| Al67 | 3.10 | 2.63 0.77 1.45 | 0.03 | 0.00 |
| Gd97 | 3.15 | 0.30 −1.08 2.94 | 0.20 | 6.80 |
| K91 | 3.30 | 2.77 −0.99 −1.49 | 0.11 | 0.02 |
| O16 | 3.30 | 2.62 −0.96 1.75 | 0.10 | −0.01 |
| O2 | 3.30 | 0.04 −0.94 −3.16 | 0.10 | 0.00 |

VASP's levels round the last filled one were these, in eV.

```
 spin component 1
 k-point     1 :       0.1880   -0.1470   -0.2920
  band No.  band energies     occupation
    276       2.9887      1.00000
    277       3.0520      1.00000
    278       3.0872      1.00000
    279       3.1754      1.00000
    280       3.2363      1.00000
    281       5.1287      1.00000
    282       7.6971      0.00000
    283       8.3009      0.00000
    284       8.3565      0.00000
    285       8.4102      0.00000
    286       8.6537      0.00000
    287       8.7519      0.00000
 spin component 2
 k-point     1 :       0.1880   -0.1470   -0.2920
  band No.  band energies     occupation
    247       2.9573      1.00000
    248       2.9906      1.00000
    249       3.0449      1.00000
    250       3.0932      1.00000
    251       3.1757      1.00000
    252       3.2410      1.00000
    253       7.1590      0.00000
    254       8.3112      0.00000
    255       8.5377      0.00000
    256       8.6618      0.00000
    257       8.7142      0.00000
    258       8.7276      0.00000
```

The mean potential at the atoms differs from the perfect cell's so that −0.145 eV is added to each, and the perfect cell's highest filled level, 2.980 eV, is taken away. The shares are from VASP's projections on the atoms.

| Spin | Band | Level (eV) | Filling | Atoms spanned | Largest shares |
|---|---|---|---|---|---|
| up | 280 | 0.11 | 1.00 | 11.4 | O38 20%, O32 11%, O4 10% |
| up | 281 | 2.00 | 1.00 | 5.4 | Al89 39%, O9 11%, O44 9% |
| up | 282 | 4.57 | 0.00 | 2.2 | Gd95 67%, O44 7%, O16 3% |
| down | 252 | 0.12 | 1.00 | 9.3 | O38 25%, O8 11%, O32 10% |
| down | 253 | 4.03 | 0.00 | 6.9 | Al89 34%, K93 8%, O9 7% |

VASP's potentials at the atoms were these, in eV.

```
       1 -73.6715       2 -73.7086       3 -73.1324       4 -72.9034       5 -73.2515
       6 -73.5235       7 -73.0584       8 -73.0544       9 -74.3074      10 -72.8428
      11 -73.2344      12 -73.4850      13 -73.1025      14 -73.0136      15 -74.0690
      16 -74.2978      17 -73.9258      18 -73.5844      19 -73.4561      20 -73.3469
      21 -73.4550      22 -73.5553      23 -73.6195      24 -73.5371      25 -73.2148
      26 -73.4500      27 -74.7023      28 -73.5962      29 -73.5900      30 -73.7243
      31 -73.2195      32 -72.8611      33 -73.1573      34 -73.2905      35 -73.2060
      36 -73.0573      37 -73.1589      38 -72.7969      39 -73.2040      40 -74.5983
      41 -73.1434      42 -73.0324      43 -73.9646      44 -74.5917      45 -73.4508
      46 -73.4924      47 -73.2279      48 -73.7308      49 -73.9646      50 -73.4578
      51 -73.5619      52 -73.6136      53 -73.4412      54 -73.3882      55 -73.7150
      56 -73.3678      57 -76.4657      58 -76.5048      59 -76.6533      60 -76.4299
      61 -76.9912      62 -76.5558      63 -76.7173      64 -76.5305      65 -76.9646
      66 -76.8756      67 -77.2754      68 -76.8467      69 -77.1369      70 -76.7700
      71 -76.8548      72 -76.8332      73 -76.6105      74 -76.4221      75 -76.8611
      76 -76.4456      77 -76.8487      78 -76.4822      79 -76.6301      80 -76.4694
      81 -76.7972      82 -76.9366      83 -77.4036      84 -76.6927      85 -76.7901
      86 -76.7554      87 -77.5289      88 -76.7400      89 -78.2689      90 -10.7252
      91 -10.7312      92 -10.7540      93 -10.8029      94 -48.0260      95 -47.7991
      96 -47.8072      97 -47.6488
```

The point-charge model gives +0.607 eV for the images. Beyond 4.84 Å the 53 far atoms' potentials differ from the model's by −0.156 V, with a scatter of 0.087 V. So E_corr = 0.607 − (+2)(−0.156) = +0.918 eV.

E_defect − E_perfect = −1054.1829 − (−1037.3774) = −16.805 eV.

With the second sampling of k the same atoms gave this.

```
   1 F= -.10542104E+04 E0= -.10542104E+04  d E =-.134020E-16  mag=    29.0001
```

There the difference is −1054.2104 − (−1037.4058) = −16.805 eV. The error bar is √(0.001² + 0.174² + 0.008²), which is rounded to 0.18 eV.

Against the pure elements, with E_F = 0, E_f = −16.805 + (0.918) − (−6.668) + (+2)(3.011) = −3.20 ± 0.18 eV. It becomes −3.20 − (−8.56) = 5.36 eV when O-rich and −3.20 − (−0.06) = −3.14 eV when O-poor. The first start shown for this charge has a formation energy lower by 0.044 eV, and that one counts.

##### Charge +1

VASP printed this energy after each step of the relaxation, in eV, and then these last iterations.

```
   1 F= -.10468773E+04 E0= -.10468773E+04  d E =-.875395E-49  mag=    28.0000
   1 F= -.10473909E+04 E0= -.10473909E+04  d E =-.104739E+04  mag=    28.0000
   2 F= -.10481831E+04 E0= -.10481831E+04  d E =-.104818E+04  mag=    28.0000
   3 F= -.10479706E+04 E0= -.10479706E+04  d E =-.104797E+04  mag=    28.0000
   4 F= -.10483999E+04 E0= -.10483999E+04  d E =-.104840E+04  mag=    28.0000
   5 F= -.10483485E+04 E0= -.10483485E+04  d E =-.104835E+04  mag=    28.0000
   6 F= -.10484652E+04 E0= -.10484652E+04  d E =-.104847E+04  mag=    28.0000
   7 F= -.10484685E+04 E0= -.10484685E+04  d E =-.104847E+04  mag=    28.0000
   8 F= -.10484733E+04 E0= -.10484733E+04  d E =-.104847E+04  mag=    28.0000
   9 F= -.10484761E+04 E0= -.10484761E+04  d E =-.104848E+04  mag=    28.0000
  10 F= -.10484691E+04 E0= -.10484691E+04  d E =-.104847E+04  mag=    28.0000
  11 F= -.10484649E+04 E0= -.10484649E+04  d E =-.104846E+04  mag=    28.0000
  12 F= -.10484779E+04 E0= -.10484779E+04  d E =-.104848E+04  mag=    28.0000
  13 F= -.10484678E+04 E0= -.10484678E+04  d E =-.104847E+04  mag=    28.0000
  14 F= -.10484758E+04 E0= -.10484758E+04  d E =-.104848E+04  mag=    28.0000
  15 F= -.10484642E+04 E0= -.10484642E+04  d E =-.104846E+04  mag=    28.0000
   1 F= -.10484697E+04 E0= -.10484697E+04  d E =-.142932E-56  mag=    28.0000

       N       E                     dE             d eps       ncg     rms          rms(c)
DAV:   1    -0.104846964425E+04   -0.10485E+04   -0.43207E-04   776   0.941E-02    0.625E-02
DAV:   2    -0.104846965407E+04   -0.98147E-05   -0.98839E-05   760   0.643E-02    0.746E-02
DAV:   3    -0.104846965996E+04   -0.58969E-05   -0.60797E-05   640   0.480E-02
   1 F= -.10484697E+04 E0= -.10484697E+04  d E =-.142932E-56  mag=    28.0000

  free  energy   TOTEN  =     -1048.46965996 eV
  energy  without entropy=    -1048.46965996  energy(sigma->0) =    -1048.46965996
```

It has 2 electrons more than the nominal charges would give. It started from PET-OMat's structure, with the bonds round one or two ions bent to hold the extra charge, slightly shaken. In 17 steps F fell by 1.59 eV, E0 ended at −1048.4697 eV, and the largest force ended at 0.295 eV/Å. The cell's moment is 28.00 μB, against 28.00 without the defect. The relaxation and the second sampling of k took 92 min of wall time on 16 CPU cores.

Its atoms are O 1 to 56, Al 57 to 89, K 90 to 93 and Gd 94 to 97. These are the relaxed atoms nearest to the defect, and any others that moved far, with the moments that VASP found in their spheres.

| Atom | From the defect (Å) | Offset x, y, z (Å) | Moved (Å) | Moment (μB) |
|---|---|---|---|---|
| Al89 (the defect's) | 0.00 | 0.00 0.00 0.00 |  | −0.02 |
| O9 | 1.90 | 0.78 1.12 −1.32 | 0.19 | −0.01 |
| O40 | 1.92 | −1.48 1.23 −0.02 | 0.15 | 0.00 |
| O27 | 1.93 | 0.78 1.24 1.25 | 0.16 | 0.00 |
| Al87 | 2.50 | 0.04 2.50 −0.07 | 0.30 | 0.00 |
| Al83 | 2.92 | −2.42 0.75 1.45 | 0.08 | 0.00 |
| Al67 | 3.00 | 2.53 0.80 1.41 | 0.05 | 0.00 |
| Al75 | 3.05 | 0.07 0.78 −2.95 | 0.05 | 0.00 |
| Gd97 | 3.05 | 0.12 −1.13 2.83 | 0.21 | 6.81 |
| K93 | 3.11 | −2.46 −0.99 −1.62 | 0.22 | −0.01 |
| O16 | 3.18 | 2.52 −0.93 1.69 | 0.04 | −0.02 |
| K91 | 3.21 | 2.65 −0.98 −1.53 | 0.13 | 0.00 |
| O44 | 3.30 | −2.60 −0.95 1.79 | 0.33 | −0.01 |
| O51 | 3.36 | −1.40 1.25 2.79 | 0.03 | −0.01 |

VASP's levels round the last filled one were these, in eV.

```
 spin component 1
 k-point     1 :       0.1880   -0.1470   -0.2920
  band No.  band energies     occupation
    276       2.9278      1.00000
    277       2.9980      1.00000
    278       3.0270      1.00000
    279       3.1052      1.00000
    280       3.1590      1.00000
    281       5.3170      1.00000
    282       8.0678      0.00000
    283       8.3399      0.00000
    284       8.4043      0.00000
    285       8.5018      0.00000
    286       8.6499      0.00000
    287       8.7921      0.00000
 spin component 2
 k-point     1 :       0.1880   -0.1470   -0.2920
  band No.  band energies     occupation
    248       2.9238      1.00000
    249       2.9957      1.00000
    250       3.0191      1.00000
    251       3.1010      1.00000
    252       3.1492      1.00000
    253       5.3557      1.00000
    254       8.4286      0.00000
    255       8.5443      0.00000
    256       8.7086      0.00000
    257       8.7250      0.00000
    258       8.7369      0.00000
    259       8.7577      0.00000
```

The mean potential at the atoms differs from the perfect cell's so that −0.137 eV is added to each, and the perfect cell's highest filled level, 2.980 eV, is taken away. The shares are from VASP's projections on the atoms.

| Spin | Band | Level (eV) | Filling | Atoms spanned | Largest shares |
|---|---|---|---|---|---|
| up | 281 | 2.20 | 1.00 | 5.8 | Al89 37%, Gd97 10%, O27 10% |
| up | 282 | 4.95 | 0.00 | 4.1 | Gd97 46%, Gd95 15%, Al89 7% |
| down | 253 | 2.24 | 1.00 | 5.3 | Al89 40%, O27 8%, O40 8% |
| down | 254 | 5.31 | 0.00 | 5.6 | Gd97 39%, Al89 9%, Gd94 7% |

VASP's potentials at the atoms were these, in eV.

```
       1 -73.7378       2 -73.7307       3 -73.2073       4 -72.9870       5 -73.2838
       6 -73.4410       7 -73.0785       8 -73.0805       9 -74.3437      10 -72.9087
      11 -73.2171      12 -73.5152      13 -73.0956      14 -73.1446      15 -74.1151
      16 -74.2098      17 -73.9102      18 -73.5293      19 -73.4227      20 -73.4237
      21 -73.5788      22 -73.4303      23 -73.5151      24 -73.5675      25 -73.3087
      26 -73.3221      27 -74.4585      28 -73.5236      29 -73.6677      30 -73.6263
      31 -73.2551      32 -72.9751      33 -73.2544      34 -73.3241      35 -73.3004
      36 -73.0675      37 -73.1536      38 -72.9408      39 -73.2577      40 -74.3794
      41 -73.2126      42 -73.1293      43 -74.0318      44 -73.9736      45 -73.4577
      46 -73.4139      47 -73.3491      48 -73.7915      49 -73.9999      50 -73.4911
      51 -73.4535      52 -73.6715      53 -73.4268      54 -73.3925      55 -73.4606
      56 -73.3932      57 -76.5416      58 -76.5352      59 -76.6440      60 -76.5073
      61 -77.0503      62 -76.6032      63 -76.7159      64 -76.5979      65 -76.9806
      66 -76.8401      67 -77.1745      68 -76.8044      69 -77.0497      70 -76.6765
      71 -76.7826      72 -76.8003      73 -76.7177      74 -76.5466      75 -76.9714
      76 -76.5534      77 -76.9183      78 -76.6329      79 -76.7319      80 -76.5922
      81 -76.8625      82 -76.8261      83 -77.1003      84 -76.7910      85 -76.7992
      86 -76.8630      87 -77.5004      88 -76.7360      89 -77.1064      90 -10.7794
      91 -10.8747      92 -10.8734      93 -10.8251      94 -47.9916      95 -47.7124
      96 -47.8868      97 -47.6912
```

The point-charge model gives +0.152 eV for the images. Beyond 4.84 Å the 52 far atoms' potentials differ from the model's by −0.175 V, with a scatter of 0.084 V. So E_corr = 0.152 − (+1)(−0.175) = +0.327 eV.

E_defect − E_perfect = −1048.4697 − (−1037.3774) = −11.092 eV.

With the second sampling of k the same atoms gave this.

```
   1 F= -.10484994E+04 E0= -.10484994E+04  d E =-.357901E-15  mag=    28.0000
```

There the difference is −1048.4994 − (−1037.4058) = −11.094 eV. The error bar is √(0.001² + 0.084² + 0.014²), which is rounded to 0.09 eV.

Against the pure elements, with E_F = 0, E_f = −11.092 + (0.327) − (−6.668) + (+1)(3.011) = −1.09 ± 0.09 eV. It becomes −1.09 − (−8.56) = 7.47 eV when O-rich and −1.09 − (−0.06) = −1.03 eV when O-poor.

##### Charge 0

VASP printed this energy after each step of the relaxation, in eV, and then these last iterations.

```
   1 F= -.10384132E+04 E0= -.10384132E+04  d E =-.692094E-12  mag=    29.0000
   1 F= -.10389725E+04 E0= -.10389725E+04  d E =-.103897E+04  mag=    29.0000
   2 F= -.10402909E+04 E0= -.10402909E+04  d E =-.104029E+04  mag=    29.0000
   3 F= -.10403738E+04 E0= -.10403738E+04  d E =-.104037E+04  mag=    29.0000
   4 F= -.10406824E+04 E0= -.10406824E+04  d E =-.104068E+04  mag=    29.0000
   5 F= -.10404990E+04 E0= -.10404990E+04  d E =-.104050E+04  mag=    29.0000
   6 F= -.10408103E+04 E0= -.10408103E+04  d E =-.104081E+04  mag=    29.0000
   7 F= -.10408361E+04 E0= -.10408361E+04  d E =-.104084E+04  mag=    29.0000
   8 F= -.10408637E+04 E0= -.10408637E+04  d E =-.104086E+04  mag=    29.0000
   9 F= -.10408498E+04 E0= -.10408498E+04  d E =-.104085E+04  mag=    29.0000
  10 F= -.10408702E+04 E0= -.10408702E+04  d E =-.104087E+04  mag=    29.0000
  11 F= -.10408200E+04 E0= -.10408200E+04  d E =-.104082E+04  mag=    29.0000
  12 F= -.10408855E+04 E0= -.10408855E+04  d E =-.104089E+04  mag=    29.0000
  13 F= -.10408665E+04 E0= -.10408665E+04  d E =-.104087E+04  mag=    29.0000
  14 F= -.10408890E+04 E0= -.10408890E+04  d E =-.104089E+04  mag=    29.0000
  15 F= -.10408684E+04 E0= -.10408684E+04  d E =-.104087E+04  mag=    29.0000
  16 F= -.10408919E+04 E0= -.10408919E+04  d E =-.104089E+04  mag=    29.0000
  17 F= -.10408799E+04 E0= -.10408799E+04  d E =-.104088E+04  mag=    29.0000
  18 F= -.10408946E+04 E0= -.10408946E+04  d E =-.104089E+04  mag=    29.0000
  19 F= -.10408893E+04 E0= -.10408893E+04  d E =-.104089E+04  mag=    29.0000
  20 F= -.10408957E+04 E0= -.10408957E+04  d E =-.104090E+04  mag=    29.0000
  21 F= -.10408908E+04 E0= -.10408908E+04  d E =-.104089E+04  mag=    29.0000
  22 F= -.10408971E+04 E0= -.10408971E+04  d E =-.104090E+04  mag=    29.0000
  23 F= -.10408874E+04 E0= -.10408874E+04  d E =-.104089E+04  mag=    29.0000
   1 F= -.10408919E+04 E0= -.10408919E+04  d E =-.107722E-61  mag=    29.0000

       N       E                     dE             d eps       ncg     rms          rms(c)
DAV:   1    -0.104089186986E+04   -0.10409E+04   -0.54040E-04   784   0.107E-01    0.812E-02
DAV:   2    -0.104089187859E+04   -0.87301E-05   -0.84583E-05   744   0.512E-02    0.721E-02
DAV:   3    -0.104089188410E+04   -0.55112E-05   -0.55041E-05   648   0.534E-02
   1 F= -.10408919E+04 E0= -.10408919E+04  d E =-.107722E-61  mag=    29.0000

  free  energy   TOTEN  =     -1040.89188410 eV
  energy  without entropy=    -1040.89188410  energy(sigma->0) =    -1040.89188410
```

It has 3 electrons more than the nominal charges would give. It started from PET-OMat's structure, with the bonds round one or two ions bent to hold the extra charge, slightly shaken. In 25 steps F fell by 2.48 eV, E0 ended at −1040.8919 eV, and the largest force ended at 0.353 eV/Å. The cell's moment is 29.00 μB, against 28.00 without the defect. The relaxation and the second sampling of k took 123 min of wall time on 16 CPU cores.

Its atoms are O 1 to 56, Al 57 to 89, K 90 to 93 and Gd 94 to 97. These are the relaxed atoms nearest to the defect, and any others that moved far, with the moments that VASP found in their spheres.

| Atom | From the defect (Å) | Offset x, y, z (Å) | Moved (Å) | Moment (μB) |
|---|---|---|---|---|
| Al89 (the defect's) | 0.00 | 0.00 0.00 0.00 |  | 0.05 |
| O40 | 1.97 | −1.41 1.37 −0.05 | 0.14 | 0.01 |
| O27 | 2.00 | 0.87 1.30 1.24 | 0.12 | −0.01 |
| O9 | 2.11 | 0.90 1.35 −1.35 | 0.10 | 0.03 |
| Al87 | 2.58 | 0.12 2.58 −0.09 | 0.24 | 0.00 |
| Al83 | 2.86 | −2.33 0.83 1.44 | 0.11 | 0.00 |
| Gd97 | 3.01 | 0.36 −0.88 2.85 | 0.26 | 6.98 |
| K93 | 3.05 | −2.42 −0.86 −1.65 | 0.25 | 0.02 |
| Al75 | 3.07 | 0.17 0.90 −2.94 | 0.02 | 0.00 |
| Al67 | 3.10 | 2.63 0.93 1.35 | 0.08 | 0.00 |
| K91 | 3.21 | 2.68 −0.83 −1.56 | 0.11 | 0.03 |
| O16 | 3.23 | 2.68 −0.80 1.61 | 0.07 | −0.01 |
| O2 | 3.37 | 0.09 −0.80 −3.28 | 0.04 | 0.00 |
| O18 | 3.38 | 0.88 −2.96 1.37 | 0.09 | −0.01 |
| O44 | 3.41 | −2.85 −0.81 1.69 | 0.63 | 0.01 |

VASP's levels round the last filled one were these, in eV.

```
 spin component 1
 k-point     1 :       0.1880   -0.1470   -0.2920
  band No.  band energies     occupation
    277       2.9768      1.00000
    278       2.9969      1.00000
    279       3.0689      1.00000
    280       3.1236      1.00000
    281       5.0543      1.00000
    282       7.1542      1.00000
    283       8.2108      0.00000
    284       8.4564      0.00000
    285       8.4885      0.00000
    286       8.7775      0.00000
    287       8.8515      0.00000
    288       9.0094      0.00000
 spin component 2
 k-point     1 :       0.1880   -0.1470   -0.2920
  band No.  band energies     occupation
    248       2.9221      1.00000
    249       2.9768      1.00000
    250       2.9919      1.00000
    251       3.0691      1.00000
    252       3.1199      1.00000
    253       5.4940      1.00000
    254       8.4841      0.00000
    255       8.5863      0.00000
    256       8.6955      0.00000
    257       8.7178      0.00000
    258       8.7343      0.00000
    259       8.7579      0.00000
```

The mean potential at the atoms differs from the perfect cell's so that −0.131 eV is added to each, and the perfect cell's highest filled level, 2.980 eV, is taken away. The shares are from VASP's projections on the atoms.

| Spin | Band | Level (eV) | Filling | Atoms spanned | Largest shares |
|---|---|---|---|---|---|
| up | 281 | 1.94 | 1.00 | 6.5 | Al89 34%, Gd97 10%, O40 9% |
| up | 282 | 4.04 | 1.00 | 5.1 | Gd97 39%, Al89 16%, O9 7% |
| up | 283 | 5.10 | 0.00 | 2 | Gd96 71%, Gd94 8%, O15 5% |
| down | 253 | 2.38 | 1.00 | 5.1 | Al89 41%, O40 9%, O27 9% |
| down | 254 | 5.37 | 0.00 | 3.6 | Gd96 49%, Gd94 20%, Gd97 4% |

E_defect − E_perfect = −1040.8919 − (−1037.3774) = −3.514 eV.

With the second sampling of k the same atoms gave this.

```
   1 F= -.10409217E+04 E0= -.10409217E+04  d E =-.354548E-14  mag=    29.0000
```

There the difference is −1040.9217 − (−1037.4058) = −3.516 eV. The error bar is √(0.001² + 0.011²), which is rounded to 0.01 eV.

Against the pure elements, with E_F = 0, E_f = −3.514 − (−6.668) = 3.15 ± 0.01 eV. It becomes 3.15 − (−8.56) = 11.71 eV when O-rich and 3.15 − (−0.06) = 3.21 eV when O-poor.

##### Charge −1

VASP printed this energy after each step of the relaxation, in eV, and then these last iterations.

```
   1 F= -.10295708E+04 E0= -.10295673E+04  d E =-.692073E-02  mag=    30.0000
   1 F= -.10308852E+04 E0= -.10308852E+04  d E =-.103089E+04  mag=    30.0000
   2 F= -.10322955E+04 E0= -.10322955E+04  d E =-.103230E+04  mag=    30.0000
   3 F= -.10325068E+04 E0= -.10325068E+04  d E =-.103251E+04  mag=    30.0000
   4 F= -.10328627E+04 E0= -.10328627E+04  d E =-.103286E+04  mag=    30.0000
   5 F= -.10327619E+04 E0= -.10327619E+04  d E =-.103276E+04  mag=    30.0000
   6 F= -.10331232E+04 E0= -.10331232E+04  d E =-.103312E+04  mag=    30.0000
   7 F= -.10331442E+04 E0= -.10331442E+04  d E =-.103314E+04  mag=    30.0000
   8 F= -.10331724E+04 E0= -.10331724E+04  d E =-.103317E+04  mag=    30.0000
   9 F= -.10331568E+04 E0= -.10331568E+04  d E =-.103316E+04  mag=    30.0000
  10 F= -.10331928E+04 E0= -.10331928E+04  d E =-.103319E+04  mag=    30.0000
  11 F= -.10331448E+04 E0= -.10331448E+04  d E =-.103314E+04  mag=    30.0000
  12 F= -.10332314E+04 E0= -.10332314E+04  d E =-.103323E+04  mag=    30.0000
  13 F= -.10332174E+04 E0= -.10332174E+04  d E =-.103322E+04  mag=    30.0000
  14 F= -.10332377E+04 E0= -.10332377E+04  d E =-.103324E+04  mag=    30.0000
  15 F= -.10332255E+04 E0= -.10332255E+04  d E =-.103323E+04  mag=    30.0000
  16 F= -.10332345E+04 E0= -.10332345E+04  d E =-.103323E+04  mag=    30.0000
  17 F= -.10332168E+04 E0= -.10332168E+04  d E =-.103322E+04  mag=    30.0000
  18 F= -.10332341E+04 E0= -.10332341E+04  d E =-.103323E+04  mag=    30.0000
  19 F= -.10332059E+04 E0= -.10332059E+04  d E =-.103321E+04  mag=    30.0000
  20 F= -.10332470E+04 E0= -.10332470E+04  d E =-.103325E+04  mag=    30.0000
  21 F= -.10332346E+04 E0= -.10332346E+04  d E =-.103323E+04  mag=    30.0000
  22 F= -.10332452E+04 E0= -.10332452E+04  d E =-.103325E+04  mag=    30.0000
  23 F= -.10332339E+04 E0= -.10332339E+04  d E =-.103323E+04  mag=    30.0000
  24 F= -.10332465E+04 E0= -.10332465E+04  d E =-.103325E+04  mag=    30.0000
  25 F= -.10332339E+04 E0= -.10332339E+04  d E =-.103323E+04  mag=    30.0000
  26 F= -.10332449E+04 E0= -.10332449E+04  d E =-.103324E+04  mag=    30.0000
  27 F= -.10332335E+04 E0= -.10332335E+04  d E =-.103323E+04  mag=    30.0000
   1 F= -.10332376E+04 E0= -.10332376E+04  d E =-.278011E-25  mag=    30.0000

       N       E                     dE             d eps       ncg     rms          rms(c)
DAV:   1    -0.103323755391E+04   -0.10332E+04   -0.31622E-04   776   0.916E-02    0.442E-02
DAV:   2    -0.103323756201E+04   -0.80965E-05   -0.82332E-05   696   0.577E-02    0.352E-02
DAV:   3    -0.103323756734E+04   -0.53258E-05   -0.54650E-05   664   0.486E-02
   1 F= -.10332376E+04 E0= -.10332376E+04  d E =-.278011E-25  mag=    30.0000

  free  energy   TOTEN  =     -1033.23756734 eV
  energy  without entropy=    -1033.23756734  energy(sigma->0) =    -1033.23756734
```

It has 4 electrons more than the nominal charges would give. It started from PET-OMat's structure, with the bonds round one or two ions bent to hold the extra charge, slightly shaken. In 29 steps F fell by 3.67 eV, E0 ended at −1033.2376 eV, and the largest force ended at 0.234 eV/Å. The cell's moment is 30.00 μB, against 28.00 without the defect. The relaxation and the second sampling of k took 146 min of wall time on 16 CPU cores.

Its atoms are O 1 to 56, Al 57 to 89, K 90 to 93 and Gd 94 to 97. These are the relaxed atoms nearest to the defect, and any others that moved far, with the moments that VASP found in their spheres.

| Atom | From the defect (Å) | Offset x, y, z (Å) | Moved (Å) | Moment (μB) |
|---|---|---|---|---|
| Al89 (the defect's) | 0.00 | 0.00 0.00 0.00 |  | 0.06 |
| O40 | 1.96 | −1.41 1.37 −0.05 | 0.15 | 0.01 |
| O27 | 2.02 | 0.86 1.34 1.25 | 0.13 | 0.00 |
| O9 | 2.11 | 0.89 1.37 −1.34 | 0.11 | 0.03 |
| Al87 | 2.62 | 0.10 2.61 −0.07 | 0.27 | 0.00 |
| Al83 | 2.86 | −2.32 0.83 1.45 | 0.11 | 0.00 |
| Gd97 | 2.99 | 0.32 −0.89 2.84 | 0.23 | 6.98 |
| Al75 | 3.05 | 0.14 0.89 −2.91 | 0.01 | 0.00 |
| K93 | 3.05 | −2.43 −0.87 −1.63 | 0.24 | 0.02 |
| Al67 | 3.08 | 2.61 0.92 1.36 | 0.08 | 0.00 |
| K91 | 3.20 | 2.67 −0.84 −1.56 | 0.11 | 0.03 |
| O16 | 3.20 | 2.63 −0.80 1.64 | 0.03 | −0.01 |
| O44 | 3.37 | −2.76 −0.83 1.74 | 0.53 | 0.01 |
| O2 | 3.37 | 0.05 −0.81 −3.27 | 0.02 | 0.00 |
| O43 | 6.55 | −2.95 5.68 1.37 | 0.71 | 0.03 |

VASP's levels round the last filled one were these, in eV.

```
 spin component 1
 k-point     1 :       0.1880   -0.1470   -0.2920
  band No.  band energies     occupation
    278       3.0355      1.00000
    279       3.0658      1.00000
    280       3.1048      1.00000
    281       4.9760      1.00000
    282       7.0946      1.00000
    283       7.1667      1.00000
    284       8.4263      0.00000
    285       8.6488      0.00000
    286       8.7529      0.00000
    287       8.9139      0.00000
    288       9.0916      0.00000
    289       9.1978      0.00000
 spin component 2
 k-point     1 :       0.1880   -0.1470   -0.2920
  band No.  band energies     occupation
    248       2.9260      1.00000
    249       2.9545      1.00000
    250       3.0388      1.00000
    251       3.0696      1.00000
    252       3.1022      1.00000
    253       5.4292      1.00000
    254       8.5421      0.00000
    255       8.6942      0.00000
    256       8.8514      0.00000
    257       9.0015      0.00000
    258       9.0844      0.00000
    259       9.1047      0.00000
```

The mean potential at the atoms differs from the perfect cell's so that −0.118 eV is added to each, and the perfect cell's highest filled level, 2.980 eV, is taken away. The shares are from VASP's projections on the atoms.

| Spin | Band | Level (eV) | Filling | Atoms spanned | Largest shares |
|---|---|---|---|---|---|
| up | 281 | 1.88 | 1.00 | 6.5 | Al89 34%, Gd97 9%, O40 9% |
| up | 282 | 4.00 | 1.00 | 3 | Gd94 56%, O43 9%, Gd97 7% |
| up | 283 | 4.07 | 1.00 | 6.8 | Gd97 32%, Al89 14%, Gd94 10% |
| up | 284 | 5.33 | 0.00 | 3.3 | Gd97 53%, Gd95 8%, Al89 7% |
| down | 253 | 2.33 | 1.00 | 5 | Al89 41%, O27 8%, O40 8% |
| down | 254 | 5.44 | 0.00 | 14.3 | Gd97 18%, Gd95 10%, Al89 9% |

VASP's potentials at the atoms were these, in eV.

```
       1 -73.7332       2 -73.7774       3 -73.3515       4 -73.0971       5 -73.3538
       6 -73.5773       7 -73.2407       8 -73.1157       9 -74.0382      10 -72.9836
      11 -73.3111      12 -73.5890      13 -73.3050      14 -73.2213      15 -74.0979
      16 -74.3970      17 -73.9064      18 -73.5497      19 -73.4864      20 -73.5494
      21 -73.6055      22 -73.5384      23 -73.6742      24 -73.5940      25 -73.3799
      26 -73.6216      27 -74.4379      28 -73.5821      29 -73.6358      30 -73.7024
      31 -73.3408      32 -73.0534      33 -73.2269      34 -73.0954      35 -73.3358
      36 -73.2008      37 -73.3806      38 -73.0160      39 -72.9970      40 -74.3219
      41 -73.3157      42 -73.1505      43 -73.5612      44 -73.7319      45 -73.5166
      46 -73.2793      47 -73.3064      48 -73.7277      49 -73.8475      50 -73.3925
      51 -73.5193      52 -73.4434      53 -73.4212      54 -73.4134      55 -73.3647
      56 -73.3563      57 -76.7050      58 -76.6754      59 -76.8978      60 -76.6161
      61 -77.1331      62 -76.7266      63 -76.9352      64 -76.7142      65 -77.0491
      66 -76.9818      67 -77.3054      68 -76.8819      69 -77.2241      70 -76.7555
      71 -76.8980      72 -76.8481      73 -76.8069      74 -76.6364      75 -77.0098
      76 -76.6372      77 -77.0873      78 -76.6528      79 -76.7876      80 -76.7167
      81 -76.8597      82 -76.8244      83 -77.1188      84 -76.7332      85 -76.8306
      86 -76.9250      87 -77.4485      88 -76.7214      89 -76.8041      90 -10.9413
      91 -10.9782      92 -10.8822      93 -10.9644      94 -46.8533      95 -47.4837
      96 -47.6179      97 -47.1607
```

The point-charge model gives +0.152 eV for the images. Beyond 4.84 Å the 55 far atoms' potentials differ from the model's by −0.267 V, with a scatter of 0.233 V. So E_corr = 0.152 − (−1)(−0.267) = −0.115 eV.

E_defect − E_perfect = −1033.2376 − (−1037.3774) = 4.140 eV.

With the second sampling of k the same atoms gave this.

```
   1 F= -.10332695E+04 E0= -.10332695E+04  d E =-.999313E-44  mag=    30.0000
```

There the difference is −1033.2695 − (−1037.4058) = 4.136 eV. The error bar is √(0.004² + 0.233² + 0.015²), which is rounded to 0.24 eV.

Against the pure elements, with E_F = 0, E_f = 4.140 + (−0.115) − (−6.668) + (−1)(3.011) = 7.68 ± 0.24 eV. It becomes 7.68 − (−8.56) = 16.24 eV when O-rich and 7.68 − (−0.06) = 7.74 eV when O-poor.

##### Its transition levels

Its lowest states cross where E_F = (−3.24 − (−5.06))/1 = 1.82 eV, from +3 to +2, E_F = (−1.09 − (−3.24))/1 = 2.15 eV, from +2 to +1, E_F = (3.15 − (−1.09))/1 = 4.24 eV, from +1 to 0 and E_F = (7.68 − (3.15))/1 = 4.53 eV, from 0 to −1.

#### The Al-on-K antisite, on site K1

##### Charge +2

VASP printed this energy after each step of the relaxation, in eV, and then these last iterations.

```
   1 F= -.10418530E+04 E0= -.10418492E+04  d E =-.762345E-02  mag=    28.0000
   1 F= -.10435144E+04 E0= -.10435144E+04  d E =-.997705E-18  mag=    28.0000
   1 F= -.10440365E+04 E0= -.10440365E+04  d E =-.593268E-12  mag=    28.0000
   1 F= -.10447894E+04 E0= -.10447894E+04  d E =-.816379E-32  mag=    28.0000
   1 F= -.10454437E+04 E0= -.10454437E+04  d E =-.107920E-28  mag=    28.0000
   1 F= -.10458943E+04 E0= -.10458943E+04  d E =-.300957E-11  mag=    28.0000
   1 F= -.10461890E+04 E0= -.10461890E+04  d E =-.603192E-15  mag=    28.0000
   1 F= -.10463067E+04 E0= -.10463067E+04  d E =-.892167E-25  mag=    28.0000
   1 F= -.10465956E+04 E0= -.10465956E+04  d E =-.102386E-29  mag=    28.0000
   1 F= -.10469725E+04 E0= -.10469725E+04  d E =-.120883E-34  mag=    28.0000
   1 F= -.10469995E+04 E0= -.10469995E+04  d E =-.173136E-17  mag=    28.0000
   1 F= -.10472352E+04 E0= -.10472352E+04  d E =-.293555E-16  mag=    28.0000
   1 F= -.10469462E+04 E0= -.10469462E+04  d E =-.167362E-41  mag=    28.0000
   1 F= -.10474786E+04 E0= -.10474786E+04  d E =-.397788E-28  mag=    28.0000
   1 F= -.10474374E+04 E0= -.10474374E+04  d E =-.226355E-11  mag=    28.0000
   1 F= -.10475582E+04 E0= -.10475582E+04  d E =-.142201E-14  mag=    28.0000
   1 F= -.10475410E+04 E0= -.10475410E+04  d E =-.202376E-34  mag=    28.0000
   1 F= -.10475830E+04 E0= -.10475830E+04  d E =-.790338E-29  mag=    28.0000
   1 F= -.10475311E+04 E0= -.10475311E+04  d E =-.113858E-11  mag=    28.0000
   1 F= -.10475879E+04 E0= -.10475879E+04  d E =-.493748E-35  mag=    28.0000
   1 F= -.10475890E+04 E0= -.10475890E+04  d E =-.237989E-29  mag=    28.0000
   1 F= -.10475923E+04 E0= -.10475923E+04  d E =-.306846E-34  mag=    28.0000
   1 F= -.10475571E+04 E0= -.10475571E+04  d E =-.661665E-24  mag=    28.0000
   1 F= -.10475883E+04 E0= -.10475883E+04  d E =-.634965E-38  mag=    28.0000
   1 F= -.10475923E+04 E0= -.10475923E+04  d E =-.246995E-26  mag=    28.0000
   1 F= -.10475907E+04 E0= -.10475907E+04  d E =-.225092E-32  mag=    28.0000
   1 F= -.10475910E+04 E0= -.10475910E+04  d E =-.102893E-25  mag=    28.0000

       N       E                     dE             d eps       ncg     rms          rms(c)
...
DAV:   7    -0.104763789238E+04    0.26522E-01   -0.74772E-02  1968   0.888E-01    0.318E+00
DAV:   8    -0.104761761865E+04    0.20274E-01   -0.14289E-02  1888   0.530E-01    0.206E+00
DAV:   9    -0.104758806806E+04    0.29551E-01   -0.41769E-02  1728   0.108E+00    0.107E+00
DAV:  10    -0.104758982966E+04   -0.17616E-02   -0.51344E-02  1880   0.758E-01    0.741E-01
DAV:  11    -0.104759094832E+04   -0.11187E-02   -0.12178E-02  1960   0.309E-01    0.321E+00
DAV:  12    -0.104759097964E+04   -0.31313E-04   -0.42820E-04   920   0.109E-01
   1 F= -.10475910E+04 E0= -.10475910E+04  d E =-.102893E-25  mag=    28.0000

  free  energy   TOTEN  =     -1047.59097964 eV
  energy  without entropy=    -1047.59097964  energy(sigma->0) =    -1047.59097964
```

At this charge every ion could keep its nominal one. It started from the perfect crystal's positions, slightly shaken. In 27 steps F fell by 5.74 eV, E0 ended at −1047.5910 eV, and the largest force ended at 0.256 eV/Å. The cell's moment is 28.00 μB, against 28.00 without the defect. The relaxation and the second sampling of k took 301 min of wall time on 16 CPU cores.

Its atoms are O 1 to 56, Al 57 to 89, K 90 to 92 and Gd 93 to 96. These are the relaxed atoms nearest to the defect, and any others that moved far, with the moments that VASP found in their spheres.

| Atom | From the defect (Å) | Offset x, y, z (Å) | Moved (Å) | Moment (μB) |
|---|---|---|---|---|
| Al89 (the defect's) | 0.00 | 0.00 0.00 0.00 | 1.39 | 0.00 |
| O29 | 1.82 | 1.82 0.00 0.09 | 0.96 | 0.00 |
| O1 | 1.87 | −1.82 0.00 0.41 | 0.29 | −0.01 |
| O38 | 1.90 | −0.38 1.86 −0.04 | 0.44 | 0.00 |
| O35 | 1.90 | −0.38 −1.87 −0.04 | 0.44 | 0.00 |
| Al73 | 2.80 | −2.20 −1.73 0.08 | 0.04 | 0.00 |
| Al76 | 2.80 | −2.20 1.73 0.08 | 0.04 | 0.00 |
| Al57 | 3.02 | 2.49 −1.70 0.01 | 0.14 | 0.00 |
| Al60 | 3.02 | 2.49 1.70 0.01 | 0.14 | 0.00 |
| O25 | 3.16 | 1.79 2.04 1.62 | 0.10 | −0.01 |
| O20 | 3.17 | 1.80 −2.04 1.62 | 0.10 | −0.01 |
| O42 | 3.24 | 1.83 2.20 −1.51 | 0.09 | 0.00 |
| O31 | 3.24 | 1.83 −2.20 −1.51 | 0.09 | 0.00 |
| Al64 | 3.45 | 0.22 3.12 1.45 | 0.10 | 0.00 |

VASP's levels round the last filled one were these, in eV.

```
 spin component 1
 k-point     1 :       0.1880   -0.1470   -0.2920
  band No.  band energies     occupation
    272       2.9273      1.00000
    273       2.9611      1.00000
    274       3.0046      1.00000
    275       3.0607      1.00000
    276       3.1644      1.00000
    277       3.1967      1.00000
    278       7.4391      0.00000
    279       7.8490      0.00000
    280       8.1513      0.00000
    281       8.2540      0.00000
    282       8.3465      0.00000
    283       8.5367      0.00000
 spin component 2
 k-point     1 :       0.1880   -0.1470   -0.2920
  band No.  band energies     occupation
    244       2.9231      1.00000
    245       2.9572      1.00000
    246       3.0013      1.00000
    247       3.0573      1.00000
    248       3.1610      1.00000
    249       3.1934      1.00000
    250       7.6944      0.00000
    251       8.2234      0.00000
    252       8.4105      0.00000
    253       8.4391      0.00000
    254       8.5191      0.00000
    255       8.5430      0.00000
```

The mean potential at the atoms differs from the perfect cell's so that −0.118 eV is added to each, and the perfect cell's highest filled level, 2.980 eV, is taken away. The shares are from VASP's projections on the atoms.

| Spin | Band | Level (eV) | Filling | Atoms spanned | Largest shares |
|---|---|---|---|---|---|
| up | 277 | 0.10 | 1.00 | 4.8 | O42 40%, O4 20%, O10 5% |
| up | 278 | 4.34 | 0.00 | 4.1 | Gd95 47%, Al89 10%, Gd93 6% |
| up | 279 | 4.75 | 0.00 | 4.5 | Gd95 38%, Gd93 27%, Al89 6% |
| down | 249 | 0.10 | 1.00 | 4.7 | O42 40%, O4 20%, O10 5% |
| down | 250 | 4.60 | 0.00 | 10.9 | Al89 20%, Gd95 19%, O35 6% |

VASP's potentials at the atoms were these, in eV.

```
       1 -74.9423       2 -73.9775       3 -73.2230       4 -73.1752       5 -73.3585
       6 -73.3437       7 -73.1136       8 -73.5117       9 -73.5432      10 -73.0844
      11 -73.3081      12 -73.3968      13 -73.2051      14 -73.1887      15 -74.0068
      16 -74.0900      17 -73.6194      18 -73.5498      19 -73.2928      20 -73.4412
      21 -73.5120      22 -73.4285      23 -73.4660      24 -73.4758      25 -73.4016
      26 -73.3212      27 -73.5854      28 -73.5782      29 -74.7413      30 -73.7584
      31 -72.9064      32 -73.0591      33 -73.1708      34 -73.1866      35 -74.3207
      36 -73.0455      37 -73.0763      38 -74.2920      39 -73.1507      40 -73.2073
      41 -73.0965      42 -72.8748      43 -73.9655      44 -73.8911      45 -73.3343
      46 -73.4729      47 -73.3337      48 -73.4979      49 -73.5594      50 -73.4258
      51 -73.4601      52 -73.5165      53 -73.4567      54 -73.3655      55 -73.5060
      56 -73.2981      57 -76.9448      58 -76.6393      59 -76.6703      60 -76.9106
      61 -77.0230      62 -76.7685      63 -76.8107      64 -76.9811      65 -76.8228
      66 -76.8534      67 -76.8886      68 -76.7862      69 -76.6750      70 -76.7052
      71 -76.7502      72 -76.6315      73 -77.3784      74 -76.7278      75 -76.7609
      76 -77.3455      77 -76.6848      78 -76.6949      79 -76.7341      80 -76.6409
      81 -76.6453      82 -76.6610      83 -76.6960      84 -76.6084      85 -76.7074
      86 -76.8788      87 -76.9262      88 -76.6635      89 -79.3821      90 -10.7818
      91 -11.1915      92 -10.8706      93 -47.9548      94 -48.1383      95 -48.2197
      96 -47.9949
```

The point-charge model gives +0.607 eV for the images. Beyond 4.84 Å the 53 far atoms' potentials differ from the model's by −0.107 V, with a scatter of 0.104 V. So E_corr = 0.607 − (+2)(−0.107) = +0.821 eV.

E_defect − E_perfect = −1047.5910 − (−1037.3774) = −10.214 eV.

With the second sampling of k the same atoms gave this.

```
   1 F= -.10476172E+04 E0= -.10476172E+04  d E =-.155417E-34  mag=    28.0000
```

There the difference is −1047.6172 − (−1037.4058) = −10.211 eV. The error bar is √(0.002² + 0.209² + 0.007²), which is rounded to 0.21 eV.

Against the pure elements, with E_F = 0, E_f = −10.214 + (0.821) + (−5.710) − (−6.668) + (+2)(3.011) = −2.41 ± 0.21 eV. It becomes −2.41 + (−2.90) − (−8.56) = 3.24 eV when O-rich and −2.41 + (−0.07) − (−0.06) = −2.42 eV when O-poor.

##### Charge +1

VASP printed this energy after each step of the relaxation, in eV, and then these last iterations.

```
   1 F= -.10365788E+04 E0= -.10365788E+04  d E =-.736065E-32  mag=    29.0000
   1 F= -.10389898E+04 E0= -.10389898E+04  d E =-.103899E+04  mag=    29.0000
   2 F= -.10392391E+04 E0= -.10392391E+04  d E =-.103924E+04  mag=    29.0000
   3 F= -.10399887E+04 E0= -.10399887E+04  d E =-.103999E+04  mag=    29.0000
   4 F= -.10405092E+04 E0= -.10405092E+04  d E =-.104051E+04  mag=    29.0000
   5 F= -.10405712E+04 E0= -.10405712E+04  d E =-.104057E+04  mag=    29.0000
   6 F= -.10407729E+04 E0= -.10407729E+04  d E =-.104077E+04  mag=    29.0000
   7 F= -.10393570E+04 E0= -.10393570E+04  d E =-.103936E+04  mag=    29.0000
   8 F= -.10408968E+04 E0= -.10408968E+04  d E =-.104090E+04  mag=    29.0000
   9 F= -.10408855E+04 E0= -.10408855E+04  d E =-.104089E+04  mag=    29.0000
  10 F= -.10409781E+04 E0= -.10409781E+04  d E =-.104098E+04  mag=    29.0000
  11 F= -.10409434E+04 E0= -.10409434E+04  d E =-.104094E+04  mag=    29.0000
  12 F= -.10410222E+04 E0= -.10410222E+04  d E =-.104102E+04  mag=    29.0000
  13 F= -.10410104E+04 E0= -.10410104E+04  d E =-.104101E+04  mag=    29.0000
  14 F= -.10410330E+04 E0= -.10410330E+04  d E =-.104103E+04  mag=    29.0000
  15 F= -.10410093E+04 E0= -.10410093E+04  d E =-.104101E+04  mag=    29.0000
  16 F= -.10410445E+04 E0= -.10410445E+04  d E =-.104104E+04  mag=    29.0000
  17 F= -.10410293E+04 E0= -.10410293E+04  d E =-.104103E+04  mag=    29.0000
  18 F= -.10410416E+04 E0= -.10410416E+04  d E =-.104104E+04  mag=    29.0000
  19 F= -.10410258E+04 E0= -.10410258E+04  d E =-.104103E+04  mag=    29.0000
  20 F= -.10410447E+04 E0= -.10410447E+04  d E =-.104104E+04  mag=    29.0000
  21 F= -.10410069E+04 E0= -.10410069E+04  d E =-.104101E+04  mag=    29.0000
  22 F= -.10410503E+04 E0= -.10410503E+04  d E =-.104105E+04  mag=    29.0000
  23 F= -.10410325E+04 E0= -.10410325E+04  d E =-.104103E+04  mag=    29.0000
   1 F= -.10410363E+04 E0= -.10410363E+04  d E =-.419308E-58  mag=    29.0000

       N       E                     dE             d eps       ncg     rms          rms(c)
DAV:   1    -0.104103624469E+04   -0.10410E+04   -0.26854E-04   768   0.819E-02    0.318E-02
DAV:   2    -0.104103625266E+04   -0.79643E-05   -0.83007E-05   656   0.569E-02    0.596E-02
DAV:   3    -0.104103625764E+04   -0.49847E-05   -0.51671E-05   656   0.408E-02
   1 F= -.10410363E+04 E0= -.10410363E+04  d E =-.419308E-58  mag=    29.0000

  free  energy   TOTEN  =     -1041.03625764 eV
  energy  without entropy=    -1041.03625764  energy(sigma->0) =    -1041.03625764
```

It has 1 electron more than the nominal charges would give. It started from the perfect crystal's positions, with the bonds round one or two ions bent to hold the extra charge, slightly shaken. In 25 steps F fell by 4.46 eV, E0 ended at −1041.0363 eV, and the largest force ended at 0.434 eV/Å. The cell's moment is 29.00 μB, against 28.00 without the defect. The relaxation and the second sampling of k took 114 min of wall time on 16 CPU cores.

Its atoms are O 1 to 56, Al 57 to 89, K 90 to 92 and Gd 93 to 96. These are the relaxed atoms nearest to the defect, and any others that moved far, with the moments that VASP found in their spheres.

| Atom | From the defect (Å) | Offset x, y, z (Å) | Moved (Å) | Moment (μB) |
|---|---|---|---|---|
| Al89 (the defect's) | 0.00 | 0.00 0.00 0.00 | 1.23 | 0.23 |
| O1 | 1.84 | −1.78 0.01 0.47 | 0.19 | 0.00 |
| O35 | 1.97 | −0.30 −1.94 0.17 | 0.32 | 0.06 |
| O38 | 1.98 | −0.30 1.95 0.17 | 0.32 | 0.06 |
| Al73 | 2.75 | −2.10 −1.75 0.26 | 0.09 | 0.00 |
| Al76 | 2.76 | −2.10 1.77 0.26 | 0.09 | 0.00 |
| O29 | 3.21 | 3.15 0.01 0.63 | 0.21 | 0.02 |
| O31 | 3.23 | 2.06 −2.15 −1.25 | 0.04 | 0.01 |
| O42 | 3.24 | 2.05 2.17 −1.25 | 0.04 | 0.01 |
| Al57 | 3.31 | 2.85 −1.67 0.23 | 0.05 | 0.00 |
| Al60 | 3.32 | 2.85 1.68 0.23 | 0.05 | 0.00 |
| O20 | 3.34 | 1.98 −2.04 1.76 | 0.07 | 0.00 |
| O25 | 3.36 | 1.98 2.06 1.76 | 0.07 | 0.00 |
| O34 | 3.38 | −0.36 −2.18 −2.55 | 0.08 | 0.00 |

VASP's levels round the last filled one were these, in eV.

```
 spin component 1
 k-point     1 :       0.1880   -0.1470   -0.2920
  band No.  band energies     occupation
    273       2.9369      1.00000
    274       3.0125      1.00000
    275       3.0436      1.00000
    276       3.1443      1.00000
    277       3.1859      1.00000
    278       5.0725      1.00000
    279       7.4404      0.00000
    280       8.1484      0.00000
    281       8.1923      0.00000
    282       8.4102      0.00000
    283       8.5305      0.00000
    284       8.7980      0.00000
 spin component 2
 k-point     1 :       0.1880   -0.1470   -0.2920
  band No.  band energies     occupation
    244       2.9176      1.00000
    245       2.9384      1.00000
    246       3.0213      1.00000
    247       3.0459      1.00000
    248       3.1500      1.00000
    249       3.1882      1.00000
    250       6.9390      0.00000
    251       8.2562      0.00000
    252       8.4426      0.00000
    253       8.6063      0.00000
    254       8.6392      0.00000
    255       8.6590      0.00000
```

The mean potential at the atoms differs from the perfect cell's so that −0.110 eV is added to each, and the perfect cell's highest filled level, 2.980 eV, is taken away. The shares are from VASP's projections on the atoms.

| Spin | Band | Level (eV) | Filling | Atoms spanned | Largest shares |
|---|---|---|---|---|---|
| up | 278 | 1.98 | 1.00 | 4.8 | Al89 40%, O38 13%, O35 13% |
| up | 279 | 4.35 | 0.00 | 6.2 | Al89 34%, Gd93 13%, Gd95 11% |
| down | 249 | 0.10 | 1.00 | 13.7 | O10 15%, O7 13%, O4 8% |
| down | 250 | 3.85 | 0.00 | 5.3 | Al89 39%, O38 11%, O35 11% |

VASP's potentials at the atoms were these, in eV.

```
       1 -75.0549       2 -73.9095       3 -73.2415       4 -73.1023       5 -73.3297
       6 -73.2671       7 -72.9360       8 -73.4024       9 -73.4091      10 -72.9289
      11 -73.2636      12 -73.3268      13 -73.1071      14 -73.2390      15 -73.9025
      16 -73.8755      17 -73.5536      18 -73.5680      19 -73.3302      20 -73.4254
      21 -73.5338      22 -73.3928      23 -73.3732      24 -73.5372      25 -73.4202
      26 -73.3259      27 -73.5602      28 -73.5328      29 -73.7429      30 -73.6404
      31 -73.0737      32 -73.0356      33 -73.3761      34 -73.2982      35 -74.2162
      36 -73.1141      37 -73.1166      38 -74.1438      39 -73.2822      40 -73.3821
      41 -73.0335      42 -73.0606      43 -74.2478      44 -74.2940      45 -73.5311
      46 -73.6403      47 -73.3219      48 -73.5986      49 -73.6525      50 -73.5726
      51 -73.5644      52 -73.6408      53 -73.5889      54 -73.3082      55 -73.6249
      56 -73.5264      57 -76.5727      58 -76.6543      59 -76.6548      60 -76.5676
      61 -76.9302      62 -76.6055      63 -76.6050      64 -76.9090      65 -76.7653
      66 -76.7991      67 -76.7893      68 -76.7601      69 -76.8022      70 -76.8621
      71 -76.8600      72 -76.8040      73 -77.3266      74 -76.6082      75 -76.6112
      76 -77.2964      77 -76.7379      78 -76.7969      79 -76.8169      80 -76.7285
      81 -76.9007      82 -76.9631      83 -76.9564      84 -76.8978      85 -76.8143
      86 -76.9831      87 -76.9929      88 -76.8192      89 -78.7967      90 -10.8623
      91 -11.0767      92 -10.8909      93 -48.0534      94 -48.0725      95 -47.9378
      96 -48.0548
```

The point-charge model gives +0.152 eV for the images. Beyond 4.84 Å the 54 far atoms' potentials differ from the model's by −0.124 V, with a scatter of 0.084 V. So E_corr = 0.152 − (+1)(−0.124) = +0.276 eV.

E_defect − E_perfect = −1041.0363 − (−1037.3774) = −3.659 eV.

With the second sampling of k the same atoms gave this.

```
   1 F= -.10410640E+04 E0= -.10410640E+04  d E =-.715461E-16  mag=    29.0000
```

There the difference is −1041.0640 − (−1037.4058) = −3.658 eV. The error bar is √(0.001² + 0.084² + 0.020²), which is rounded to 0.09 eV.

Against the pure elements, with E_F = 0, E_f = −3.659 + (0.276) + (−5.710) − (−6.668) + (+1)(3.011) = 0.59 ± 0.09 eV. It becomes 0.59 + (−2.90) − (−8.56) = 6.24 eV when O-rich and 0.59 + (−0.07) − (−0.06) = 0.57 eV when O-poor.

##### Charge 0

VASP printed this energy after each step of the relaxation, in eV, and then these last iterations.

```
   1 F= -.10330574E+04 E0= -.10330574E+04  d E =-.856686E-15  mag=    28.0000
   1 F= -.10341821E+04 E0= -.10341821E+04  d E =-.103418E+04  mag=    28.0000
   2 F= -.10348680E+04 E0= -.10348680E+04  d E =-.103487E+04  mag=    28.0000
   3 F= -.10345190E+04 E0= -.10345190E+04  d E =-.103452E+04  mag=    28.0000
   4 F= -.10350215E+04 E0= -.10350215E+04  d E =-.103502E+04  mag=    28.0000
   5 F= -.10349007E+04 E0= -.10349007E+04  d E =-.103490E+04  mag=    28.0000
   6 F= -.10350830E+04 E0= -.10350830E+04  d E =-.103508E+04  mag=    28.0000
   7 F= -.10350335E+04 E0= -.10350335E+04  d E =-.103503E+04  mag=    28.0000
   8 F= -.10351035E+04 E0= -.10351035E+04  d E =-.103510E+04  mag=    28.0000
   9 F= -.10350742E+04 E0= -.10350742E+04  d E =-.103507E+04  mag=    28.0000
  10 F= -.10351154E+04 E0= -.10351154E+04  d E =-.103512E+04  mag=    28.0000
  11 F= -.10350570E+04 E0= -.10350570E+04  d E =-.103506E+04  mag=    28.0000
  12 F= -.10351125E+04 E0= -.10351125E+04  d E =-.103511E+04  mag=    28.0000
  13 F= -.10350844E+04 E0= -.10350844E+04  d E =-.103508E+04  mag=    28.0000
  14 F= -.10351189E+04 E0= -.10351189E+04  d E =-.103512E+04  mag=    28.0000
  15 F= -.10350861E+04 E0= -.10350861E+04  d E =-.103509E+04  mag=    28.0000
  16 F= -.10351186E+04 E0= -.10351186E+04  d E =-.103512E+04  mag=    28.0000
  17 F= -.10351010E+04 E0= -.10351010E+04  d E =-.103510E+04  mag=    28.0000
   1 F= -.10351039E+04 E0= -.10351039E+04  d E =-.374032E-17  mag=    28.0000

       N       E                     dE             d eps       ncg     rms          rms(c)
DAV:   1    -0.103510390629E+04   -0.10351E+04   -0.10859E-04   696   0.681E-02    0.419E-02
DAV:   2    -0.103510391193E+04   -0.56435E-05   -0.57076E-05   648   0.462E-02    0.583E-02
DAV:   3    -0.103510391564E+04   -0.37116E-05   -0.37999E-05   656   0.326E-02
   1 F= -.10351039E+04 E0= -.10351039E+04  d E =-.374032E-17  mag=    28.0000

  free  energy   TOTEN  =     -1035.10391564 eV
  energy  without entropy=    -1035.10391564  energy(sigma->0) =    -1035.10391564
```

It has 2 electrons more than the nominal charges would give. It started from PET-OMat's structure, with the bonds round one or two ions bent to hold the extra charge, slightly shaken. In 19 steps F fell by 2.05 eV, E0 ended at −1035.1039 eV, and the largest force ended at 0.299 eV/Å. The cell's moment is 28.00 μB, against 28.00 without the defect. The relaxation and the second sampling of k took 136 min of wall time on 16 CPU cores.

Its atoms are O 1 to 56, Al 57 to 89, K 90 to 92 and Gd 93 to 96. These are the relaxed atoms nearest to the defect, and any others that moved far, with the moments that VASP found in their spheres.

| Atom | From the defect (Å) | Offset x, y, z (Å) | Moved (Å) | Moment (μB) |
|---|---|---|---|---|
| Al89 (the defect's) | 0.00 | 0.00 0.00 0.00 | 0.82 | 0.00 |
| O31 | 2.01 | 1.53 −1.31 0.02 | 0.09 | 0.00 |
| O35 | 2.02 | −0.74 −1.36 1.29 | 0.14 | 0.00 |
| O34 | 2.04 | −0.72 −1.39 −1.30 | 0.09 | 0.00 |
| Al79 | 2.65 | 0.02 −2.65 0.04 | 0.19 | 0.00 |
| Al81 | 2.98 | 0.03 −0.89 −2.85 | 0.04 | 0.00 |
| Al57 | 2.99 | 2.43 −0.86 1.52 | 0.05 | 0.00 |
| Al73 | 3.01 | −2.46 −0.88 1.50 | 0.03 | 0.00 |
| O1 | 3.17 | −2.42 0.81 1.88 | 0.10 | −0.01 |
| O43 | 3.35 | 0.01 0.82 −3.25 | 0.17 | −0.02 |
| O29 | 3.37 | 2.64 0.82 1.92 | 0.15 | −0.01 |
| O42 | 3.46 | 1.63 3.06 0.00 | 0.07 | 0.00 |
| O3 | 3.52 | −3.24 −1.37 0.01 | 0.03 | 0.00 |
| O49 | 3.53 | 1.73 −1.31 −2.78 | 0.04 | −0.01 |

VASP's levels round the last filled one were these, in eV.

```
 spin component 1
 k-point     1 :       0.1880   -0.1470   -0.2920
  band No.  band energies     occupation
    273       2.9506      1.00000
    274       2.9699      1.00000
    275       3.0688      1.00000
    276       3.2081      1.00000
    277       3.2360      1.00000
    278       5.9271      1.00000
    279       8.2223      0.00000
    280       8.2921      0.00000
    281       8.3434      0.00000
    282       8.5066      0.00000
    283       8.7168      0.00000
    284       8.7454      0.00000
 spin component 2
 k-point     1 :       0.1880   -0.1470   -0.2920
  band No.  band energies     occupation
    245       2.9426      1.00000
    246       2.9666      1.00000
    247       3.0691      1.00000
    248       3.2042      1.00000
    249       3.2288      1.00000
    250       5.9271      1.00000
    251       8.3988      0.00000
    252       8.5212      0.00000
    253       8.5660      0.00000
    254       8.5888      0.00000
    255       8.6204      0.00000
    256       8.6415      0.00000
```

The mean potential at the atoms differs from the perfect cell's so that −0.073 eV is added to each, and the perfect cell's highest filled level, 2.980 eV, is taken away. The shares are from VASP's projections on the atoms.

| Spin | Band | Level (eV) | Filling | Atoms spanned | Largest shares |
|---|---|---|---|---|---|
| up | 276 | 0.15 | 1.00 | 6.8 | O38 33%, O8 12%, O42 10% |
| up | 277 | 0.18 | 1.00 | 9.2 | O10 18%, O42 17%, O4 17% |
| up | 278 | 2.87 | 1.00 | 3.8 | Al89 48%, O31 9%, O34 9% |
| up | 279 | 5.17 | 0.00 | 3 | Gd96 49%, Gd94 30% |
| down | 248 | 0.15 | 1.00 | 6.2 | O38 35%, O8 13%, O42 9% |
| down | 249 | 0.18 | 1.00 | 8.4 | O10 19%, O42 19%, O4 17% |
| down | 250 | 2.87 | 1.00 | 3.8 | Al89 49%, O31 9%, O34 9% |
| down | 251 | 5.35 | 0.00 | 3.1 | Gd96 45%, Gd94 34%, Gd93 3% |

E_defect − E_perfect = −1035.1039 − (−1037.3774) = 2.274 eV.

With the second sampling of k the same atoms gave this.

```
   1 F= -.10351307E+04 E0= -.10351307E+04  d E =-.100173E-15  mag=    28.0000
```

There the difference is −1035.1307 − (−1037.4058) = 2.275 eV. The error bar is √(0.002² + 0.021²), which is rounded to 0.02 eV.

Against the pure elements, with E_F = 0, E_f = 2.274 + (−5.710) − (−6.668) = 3.23 ± 0.02 eV. It becomes 3.23 + (−2.90) − (−8.56) = 8.88 eV when O-rich and 3.23 + (−0.07) − (−0.06) = 3.22 eV when O-poor.

##### Its transition levels

Its lowest states cross where E_F = (3.23 − (−2.41))/2 = 2.82 eV, from +2 to 0.

#### The Al-on-Gd antisite, on site Gd1

##### Charge 0

VASP printed this energy after each step of the relaxation, in eV, and then these last iterations.

```
   1 F= -.99859796E+03 E0= -.99859796E+03  d E =-.376358E-51  mag=    21.0000
   1 F= -.99851947E+03 E0= -.99851947E+03  d E =-.998519E+03  mag=    21.0000
   2 F= -.99896153E+03 E0= -.99896153E+03  d E =-.998962E+03  mag=    21.0000
   3 F= -.99889022E+03 E0= -.99889022E+03  d E =-.998890E+03  mag=    21.0000
   4 F= -.99907309E+03 E0= -.99907309E+03  d E =-.999073E+03  mag=    21.0000
   5 F= -.99902134E+03 E0= -.99902134E+03  d E =-.999021E+03  mag=    21.0000
   6 F= -.99911088E+03 E0= -.99911088E+03  d E =-.999111E+03  mag=    21.0000
   7 F= -.99906866E+03 E0= -.99906866E+03  d E =-.999069E+03  mag=    21.0000
   8 F= -.99912543E+03 E0= -.99912543E+03  d E =-.999125E+03  mag=    21.0000
   9 F= -.99909287E+03 E0= -.99909287E+03  d E =-.999093E+03  mag=    21.0000
  10 F= -.99912773E+03 E0= -.99912773E+03  d E =-.999128E+03  mag=    21.0000
  11 F= -.99910993E+03 E0= -.99910993E+03  d E =-.999110E+03  mag=    21.0000
  12 F= -.99912782E+03 E0= -.99912782E+03  d E =-.999128E+03  mag=    21.0000
  13 F= -.99911621E+03 E0= -.99911621E+03  d E =-.999116E+03  mag=    21.0000
  14 F= -.99913036E+03 E0= -.99913036E+03  d E =-.999130E+03  mag=    21.0000
  15 F= -.99911015E+03 E0= -.99911015E+03  d E =-.999110E+03  mag=    21.0000
   1 F= -.99913534E+03 E0= -.99913534E+03  d E =-.303521E-49  mag=    21.0000
   1 F= -.99904530E+03 E0= -.99904530E+03  d E =-.796811E-14  mag=    21.0000
   1 F= -.99913435E+03 E0= -.99913435E+03  d E =-.289265E-14  mag=    21.0000

       N       E                     dE             d eps       ncg     rms          rms(c)
DAV:   1    -0.999134303739E+03   -0.99913E+03   -0.27204E-03   816   0.203E-01    0.155E-01
DAV:   2    -0.999134331086E+03   -0.27347E-04   -0.27997E-04   712   0.114E-01    0.121E-01
DAV:   3    -0.999134348486E+03   -0.17400E-04   -0.17322E-04   640   0.879E-02
   1 F= -.99913435E+03 E0= -.99913435E+03  d E =-.289265E-14  mag=    21.0000

  free  energy   TOTEN  =      -999.13434849 eV
  energy  without entropy=     -999.13434849  energy(sigma->0) =     -999.13434849
```

At this charge every ion could keep its nominal one. It started from PET-OMat's structure, slightly shaken. In 19 steps F fell by 0.54 eV, E0 ended at −999.1344 eV, and the largest force ended at 0.131 eV/Å. The cell's moment is 21.00 μB, against 28.00 without the defect. The relaxation and the second sampling of k took 119 min of wall time on 16 CPU cores.

Its atoms are O 1 to 56, Al 57 to 89, K 90 to 93 and Gd 94 to 96. These are the relaxed atoms nearest to the defect, and any others that moved far, with the moments that VASP found in their spheres.

| Atom | From the defect (Å) | Offset x, y, z (Å) | Moved (Å) | Moment (μB) |
|---|---|---|---|---|
| Al89 (the defect's) | 0.00 | 0.00 0.00 0.00 | 1.06 | 0.00 |
| O21 | 1.79 | −0.76 −0.62 1.50 | 0.52 | 0.00 |
| O20 | 1.81 | −0.80 −1.31 −0.97 | 0.26 | 0.00 |
| O45 | 1.83 | 1.41 −1.14 0.25 | 0.07 | 0.00 |
| O29 | 1.86 | 0.07 0.89 −1.63 | 0.40 | 0.00 |
| Al57 | 2.58 | 0.01 −0.72 −2.48 | 0.13 | 0.00 |
| Al71 | 2.62 | −0.01 −2.61 0.26 | 0.33 | 0.00 |
| Al81 | 3.06 | 2.46 −0.69 1.69 | 0.07 | 0.00 |
| Al65 | 3.09 | −2.53 −0.57 1.68 | 0.17 | 0.00 |
| O43 | 3.13 | 2.59 1.01 1.44 | 0.26 | −0.01 |
| O7 | 3.25 | 1.66 −1.23 −2.51 | 0.07 | 0.00 |
| Al60 | 3.43 | −0.03 2.65 −2.18 | 0.20 | 0.00 |
| Al77 | 3.47 | 2.43 −2.22 −1.11 | 0.13 | 0.00 |
| O25 | 3.50 | −0.97 3.26 −0.85 | 0.14 | 0.00 |
| O15 | 3.60 | −3.02 1.08 1.64 | 0.53 | −0.01 |

VASP's levels round the last filled one were these, in eV.

```
 spin component 1
 k-point     1 :       0.1880   -0.1470   -0.2920
  band No.  band energies     occupation
    264       2.8131      1.00000
    265       2.8902      1.00000
    266       2.9461      1.00000
    267       3.0252      1.00000
    268       3.0905      1.00000
    269       3.2116      1.00000
    270       7.2338      0.00000
    271       8.2101      0.00000
    272       8.3110      0.00000
    273       8.5582      0.00000
    274       8.8063      0.00000
    275       9.0443      0.00000
 spin component 2
 k-point     1 :       0.1880   -0.1470   -0.2920
  band No.  band energies     occupation
    243       2.8114      1.00000
    244       2.8858      1.00000
    245       2.9452      1.00000
    246       3.0194      1.00000
    247       3.0885      1.00000
    248       3.2093      1.00000
    249       7.2446      0.00000
    250       8.3729      0.00000
    251       8.5402      0.00000
    252       8.6102      0.00000
    253       8.6173      0.00000
    254       8.6417      0.00000
```

The mean potential at the atoms differs from the perfect cell's so that +0.060 eV is added to each, and the perfect cell's highest filled level, 2.980 eV, is taken away. The shares are from VASP's projections on the atoms.

| Spin | Band | Level (eV) | Filling | Atoms spanned | Largest shares |
|---|---|---|---|---|---|
| up | 267 | 0.11 | 1.00 | 10 | O10 23%, O36 12%, O32 12% |
| up | 268 | 0.17 | 1.00 | 9.3 | O25 18%, O36 17%, O56 16% |
| up | 269 | 0.29 | 1.00 | 5.2 | O25 33%, O4 27%, O38 5% |
| up | 270 | 4.31 | 0.00 | 6.4 | Al89 35%, O21 12%, O29 9% |
| down | 247 | 0.17 | 1.00 | 9.1 | O25 18%, O36 17%, O56 16% |
| down | 248 | 0.29 | 1.00 | 5.1 | O25 34%, O4 27%, O38 5% |
| down | 249 | 4.33 | 0.00 | 6.3 | Al89 36%, O21 12%, O29 9% |

E_defect − E_perfect = −999.1344 − (−1037.3774) = 38.243 eV.

With the second sampling of k the same atoms gave this.

```
   1 F= -.99916077E+03 E0= -.99916077E+03  d E =-.115173E-13  mag=    21.0000
```

There the difference is −999.1608 − (−1037.4058) = 38.245 eV. The error bar is √(0.002² + 0.004²), which is rounded to 0.01 eV.

Against the pure elements, with E_F = 0, E_f = 38.243 + (−40.399) − (−6.668) = 4.51 ± 0.01 eV. It becomes 4.51 + (−9.89) − (−8.56) = 3.18 eV when O-rich and 4.51 + (−1.39) − (−0.06) = 3.18 eV when O-poor.

##### Charge −1

VASP printed this energy after each step of the relaxation, in eV, and then these last iterations.

```
   1 F= -.99071030E+03 E0= -.99071030E+03  d E =-.105834E-12  mag=    22.0000
   1 F= -.99151644E+03 E0= -.99151644E+03  d E =-.991516E+03  mag=    22.0000
   2 F= -.99179414E+03 E0= -.99179414E+03  d E =-.991794E+03  mag=    22.0000
   3 F= -.99181376E+03 E0= -.99181376E+03  d E =-.991814E+03  mag=    22.0000
   4 F= -.99233528E+03 E0= -.99233528E+03  d E =-.992335E+03  mag=    22.0000
   5 F= -.99267813E+03 E0= -.99267813E+03  d E =-.992678E+03  mag=    22.0000
   6 F= -.99274412E+03 E0= -.99274412E+03  d E =-.992744E+03  mag=    22.0000
   7 F= -.99298408E+03 E0= -.99298408E+03  d E =-.992984E+03  mag=    22.0000
   8 F= -.99294304E+03 E0= -.99294304E+03  d E =-.992943E+03  mag=    22.0000
   9 F= -.99317784E+03 E0= -.99317784E+03  d E =-.993178E+03  mag=    22.0000
  10 F= -.99314330E+03 E0= -.99314330E+03  d E =-.993143E+03  mag=    22.0000
  11 F= -.99323806E+03 E0= -.99323806E+03  d E =-.993238E+03  mag=    22.0000
  12 F= -.99314223E+03 E0= -.99314223E+03  d E =-.993142E+03  mag=    22.0000
  13 F= -.99323764E+03 E0= -.99323764E+03  d E =-.993238E+03  mag=    22.0000
  14 F= -.99322971E+03 E0= -.99322971E+03  d E =-.993230E+03  mag=    22.0000
  15 F= -.99320225E+03 E0= -.99320225E+03  d E =-.993202E+03  mag=    22.0000
  16 F= -.99325235E+03 E0= -.99325235E+03  d E =-.993252E+03  mag=    22.0000
  17 F= -.99324980E+03 E0= -.99324980E+03  d E =-.993250E+03  mag=    22.0000
  18 F= -.99324655E+03 E0= -.99324655E+03  d E =-.993247E+03  mag=    22.0000
  19 F= -.99324096E+03 E0= -.99324096E+03  d E =-.993241E+03  mag=    22.0000
  20 F= -.99325463E+03 E0= -.99325463E+03  d E =-.993255E+03  mag=    22.0000
  21 F= -.99323854E+03 E0= -.99323854E+03  d E =-.993239E+03  mag=    22.0000
  22 F= -.99325604E+03 E0= -.99325604E+03  d E =-.993256E+03  mag=    22.0000
  23 F= -.99323564E+03 E0= -.99323564E+03  d E =-.993236E+03  mag=    22.0000
   1 F= -.99325887E+03 E0= -.99325887E+03  d E =-.722471E-15  mag=    22.0000
   1 F= -.99302995E+03 E0= -.99302995E+03  d E =-.404545E-17  mag=    22.0000
   1 F= -.99324559E+03 E0= -.99324559E+03  d E =-.190098E-49  mag=    22.0000
   1 F= -.99325597E+03 E0= -.99325597E+03  d E =-.109025E-48  mag=    22.0000

       N       E                     dE             d eps       ncg     rms          rms(c)
DAV:   1    -0.993255934961E+03   -0.99326E+03   -0.22436E-03   792   0.162E-01    0.849E-02
DAV:   2    -0.993255957540E+03   -0.22579E-04   -0.22717E-04   640   0.997E-02    0.504E-02
DAV:   3    -0.993255971355E+03   -0.13815E-04   -0.14004E-04   640   0.765E-02
   1 F= -.99325597E+03 E0= -.99325597E+03  d E =-.109025E-48  mag=    22.0000

  free  energy   TOTEN  =      -993.25597135 eV
  energy  without entropy=     -993.25597135  energy(sigma->0) =     -993.25597135
```

It has 1 electron more than the nominal charges would give. It started from the perfect crystal's positions, with the bonds round one or two ions bent to hold the extra charge, slightly shaken. In 28 steps F fell by 2.55 eV, E0 ended at −993.2560 eV, and the largest force ended at 0.324 eV/Å. The cell's moment is 22.00 μB, against 28.00 without the defect. The relaxation and the second sampling of k took 185 min of wall time on 16 CPU cores.

Its atoms are O 1 to 56, Al 57 to 89, K 90 to 93 and Gd 94 to 96. These are the relaxed atoms nearest to the defect, and any others that moved far, with the moments that VASP found in their spheres.

| Atom | From the defect (Å) | Offset x, y, z (Å) | Moved (Å) | Moment (μB) |
|---|---|---|---|---|
| Al89 (the defect's) | 0.00 | 0.00 0.00 0.00 | 0.87 | 0.24 |
| O25 | 1.86 | −0.87 1.41 −0.84 | 0.11 | 0.02 |
| O56 | 1.91 | 1.36 1.30 0.32 | 0.11 | 0.03 |
| O29 | 1.94 | 0.07 −0.68 −1.81 | 0.17 | 0.03 |
| O24 | 2.40 | −0.81 1.43 1.75 | 0.16 | 0.04 |
| Al60 | 2.61 | −0.07 0.97 −2.42 | 0.13 | 0.00 |
| Al70 | 2.75 | −0.12 2.71 0.45 | 0.16 | 0.00 |
| Al84 | 3.11 | 2.40 0.91 1.76 | 0.05 | 0.00 |
| Al68 | 3.21 | −2.51 0.90 1.79 | 0.06 | 0.00 |
| O43 | 3.21 | 2.70 −0.78 1.56 | 0.39 | 0.00 |
| Al57 | 3.27 | −0.04 −2.43 −2.18 | 0.13 | 0.00 |
| O10 | 3.27 | 1.59 1.50 −2.43 | 0.05 | 0.00 |
| O20 | 3.27 | −0.94 −3.02 −0.82 | 0.13 | 0.01 |
| O45 | 3.46 | 1.47 −3.10 0.44 | 0.17 | 0.01 |
| O15 | 3.48 | −2.90 −0.78 1.76 | 0.43 | 0.01 |

VASP's levels round the last filled one were these, in eV.

```
 spin component 1
 k-point     1 :       0.1880   -0.1470   -0.2920
  band No.  band energies     occupation
    265       2.8568      1.00000
    266       2.9358      1.00000
    267       2.9803      1.00000
    268       3.0659      1.00000
    269       3.1664      1.00000
    270       5.2776      1.00000
    271       8.1291      0.00000
    272       8.2120      0.00000
    273       8.6055      0.00000
    274       8.7879      0.00000
    275       8.9472      0.00000
    276       9.0497      0.00000
 spin component 2
 k-point     1 :       0.1880   -0.1470   -0.2920
  band No.  band energies     occupation
    243       2.7812      1.00000
    244       2.8613      1.00000
    245       2.9555      1.00000
    246       2.9789      1.00000
    247       3.0866      1.00000
    248       3.1886      1.00000
    249       7.3759      0.00000
    250       8.2924      0.00000
    251       8.4612      0.00000
    252       8.5178      0.00000
    253       8.5284      0.00000
    254       8.5425      0.00000
```

The mean potential at the atoms differs from the perfect cell's so that +0.060 eV is added to each, and the perfect cell's highest filled level, 2.980 eV, is taken away. The shares are from VASP's projections on the atoms.

| Spin | Band | Level (eV) | Filling | Atoms spanned | Largest shares |
|---|---|---|---|---|---|
| up | 268 | 0.15 | 1.00 | 9.6 | O20 18%, O37 15%, O45 15% |
| up | 269 | 0.25 | 1.00 | 5.7 | O20 31%, O13 26%, O45 8% |
| up | 270 | 2.36 | 1.00 | 4.2 | Al89 45%, O24 11%, O29 8% |
| up | 271 | 5.21 | 0.00 | 2.4 | Gd95 59%, Gd96 24% |
| down | 247 | 0.17 | 1.00 | 9.2 | O45 19%, O20 16%, O37 14% |
| down | 248 | 0.27 | 1.00 | 4.8 | O20 36%, O13 26%, O45 6% |
| down | 249 | 4.46 | 0.00 | 5.2 | Al89 41%, O24 9%, O29 7% |

VASP's potentials at the atoms were these, in eV.

```
       1 -73.8567       2 -74.0775       3 -73.2915       4 -73.5363       5 -73.8321
       6 -73.3024       7 -73.0896       8 -73.5988       9 -73.3000      10 -73.5843
      11 -73.5739      12 -73.1788      13 -73.0450      14 -73.4983      15 -73.9569
      16 -74.2333      17 -73.5202      18 -73.8807      19 -73.7185      20 -72.8552
      21 -73.1113      22 -73.8301      23 -73.6241      24 -73.9529      25 -74.5332
      26 -73.5305      27 -73.7394      28 -73.7372      29 -74.4694      30 -74.0184
      31 -73.2275      32 -73.4567      33 -73.7682      34 -73.4367      35 -73.1178
      36 -73.7868      37 -73.0581      38 -73.4421      39 -73.7469      40 -73.3050
      41 -73.2097      42 -73.7642      43 -74.0213      44 -74.3001      45 -73.0593
      46 -74.1686      47 -73.7094      48 -73.4882      49 -73.5760      50 -73.8201
      51 -73.7026      52 -73.7108      53 -73.6077      54 -73.5173      55 -73.6145
      56 -74.6268      57 -76.7925      58 -77.0690      59 -76.7100      60 -77.4832
      61 -76.6125      62 -77.0595      63 -76.8581      64 -77.2725      65 -76.8216
      66 -77.2695      67 -77.0044      68 -77.1185      69 -77.0027      70 -77.6340
      71 -76.6252      72 -77.1517      73 -76.7358      74 -76.9999      75 -76.8524
      76 -76.9580      77 -76.6729      78 -77.1614      79 -76.8808      80 -77.2980
      81 -76.8223      82 -77.2647      83 -77.0415      84 -77.3925      85 -76.8593
      86 -77.1930      87 -76.9583      88 -77.3131      89 -78.4209      90 -11.2853
      91 -11.1137      92 -11.2584      93 -11.1652      94 -47.8248      95 -48.1921
      96 -48.2014
```

The point-charge model gives +0.152 eV for the images. Beyond 4.84 Å the 54 far atoms' potentials differ from the model's by −0.039 V, with a scatter of 0.148 V. So E_corr = 0.152 − (−1)(−0.039) = +0.112 eV.

E_defect − E_perfect = −993.2560 − (−1037.3774) = 44.121 eV.

With the second sampling of k the same atoms gave this.

```
   1 F= -.99328350E+03 E0= -.99328350E+03  d E =-.275202E-60  mag=    22.0000
```

There the difference is −993.2835 − (−1037.4058) = 44.122 eV. The error bar is √(0.001² + 0.148² + 0.009²), which is rounded to 0.15 eV.

Against the pure elements, with E_F = 0, E_f = 44.121 + (0.112) + (−40.399) − (−6.668) + (−1)(3.011) = 7.49 ± 0.15 eV. It becomes 7.49 + (−9.89) − (−8.56) = 6.16 eV when O-rich and 7.49 + (−1.39) − (−0.06) = 6.16 eV when O-poor.

##### Its transition levels

Its lowest states cross where E_F = (7.49 − (4.51))/1 = 2.98 eV, from 0 to −1.

#### The O vacancy, on site O6

##### Charge +2

VASP printed this energy after each step of the relaxation, in eV, and then these last iterations.

```
   1 F= -.10328801E+04 E0= -.10328768E+04  d E =-.654355E-02  mag=    28.0000
   1 F= -.10352517E+04 E0= -.10352517E+04  d E =-.103525E+04  mag=    28.0000
   2 F= -.10359068E+04 E0= -.10359068E+04  d E =-.103591E+04  mag=    28.0000
   3 F= -.10357945E+04 E0= -.10357945E+04  d E =-.103579E+04  mag=    28.0000
   4 F= -.10362305E+04 E0= -.10362305E+04  d E =-.103623E+04  mag=    28.0000
   5 F= -.10361858E+04 E0= -.10361858E+04  d E =-.103619E+04  mag=    28.0000
   6 F= -.10363214E+04 E0= -.10363214E+04  d E =-.103632E+04  mag=    28.0000
   7 F= -.10363554E+04 E0= -.10363554E+04  d E =-.103636E+04  mag=    28.0000
   8 F= -.10363519E+04 E0= -.10363519E+04  d E =-.103635E+04  mag=    28.0000
   9 F= -.10363625E+04 E0= -.10363625E+04  d E =-.103636E+04  mag=    28.0000
  10 F= -.10363516E+04 E0= -.10363516E+04  d E =-.103635E+04  mag=    28.0000
  11 F= -.10363803E+04 E0= -.10363803E+04  d E =-.103638E+04  mag=    28.0000
  12 F= -.10363588E+04 E0= -.10363588E+04  d E =-.103636E+04  mag=    28.0000
  13 F= -.10363972E+04 E0= -.10363972E+04  d E =-.103640E+04  mag=    28.0000
  14 F= -.10364023E+04 E0= -.10364023E+04  d E =-.103640E+04  mag=    28.0000
  15 F= -.10364087E+04 E0= -.10364087E+04  d E =-.103641E+04  mag=    28.0000
  16 F= -.10364380E+04 E0= -.10364380E+04  d E =-.103644E+04  mag=    28.0000
  17 F= -.10365324E+04 E0= -.10365324E+04  d E =-.103653E+04  mag=    28.0000
  18 F= -.10360391E+04 E0= -.10360391E+04  d E =-.103604E+04  mag=    28.0000
  19 F= -.10365130E+04 E0= -.10365130E+04  d E =-.103651E+04  mag=    28.0000
  20 F= -.10365878E+04 E0= -.10365878E+04  d E =-.103659E+04  mag=    28.0000
  21 F= -.10364891E+04 E0= -.10364891E+04  d E =-.103649E+04  mag=    28.0000
  22 F= -.10366250E+04 E0= -.10366250E+04  d E =-.103662E+04  mag=    28.0000
  23 F= -.10365838E+04 E0= -.10365838E+04  d E =-.103658E+04  mag=    28.0000
  24 F= -.10366428E+04 E0= -.10366428E+04  d E =-.103664E+04  mag=    28.0000
  25 F= -.10366274E+04 E0= -.10366274E+04  d E =-.103663E+04  mag=    28.0000
  26 F= -.10366442E+04 E0= -.10366442E+04  d E =-.103664E+04  mag=    28.0000
  27 F= -.10366395E+04 E0= -.10366395E+04  d E =-.103664E+04  mag=    28.0000
  28 F= -.10366487E+04 E0= -.10366487E+04  d E =-.103665E+04  mag=    28.0000
  29 F= -.10366413E+04 E0= -.10366413E+04  d E =-.103664E+04  mag=    28.0000
  30 F= -.10366593E+04 E0= -.10366593E+04  d E =-.103666E+04  mag=    28.0000
  31 F= -.10366458E+04 E0= -.10366458E+04  d E =-.103665E+04  mag=    28.0000
  32 F= -.10366650E+04 E0= -.10366650E+04  d E =-.103667E+04  mag=    28.0000
  33 F= -.10366457E+04 E0= -.10366457E+04  d E =-.103665E+04  mag=    28.0000
  34 F= -.10366554E+04 E0= -.10366554E+04  d E =-.103666E+04  mag=    28.0000
  35 F= -.10366376E+04 E0= -.10366376E+04  d E =-.103664E+04  mag=    28.0000
  36 F= -.10366541E+04 E0= -.10366541E+04  d E =-.103665E+04  mag=    28.0000
  37 F= -.10366212E+04 E0= -.10366212E+04  d E =-.103662E+04  mag=    28.0000
   1 F= -.10366576E+04 E0= -.10366576E+04  d E =-.453885E-51  mag=    28.0000

       N       E                     dE             d eps       ncg     rms          rms(c)
DAV:   1    -0.103665749718E+04   -0.10367E+04   -0.34165E-03   856   0.293E-01    0.297E-01
DAV:   2    -0.103665754469E+04   -0.47510E-04   -0.48799E-04   720   0.154E-01    0.245E-01
DAV:   3    -0.103665757764E+04   -0.32951E-04   -0.32832E-04   624   0.115E-01
   1 F= -.10366576E+04 E0= -.10366576E+04  d E =-.453885E-51  mag=    28.0000

  free  energy   TOTEN  =     -1036.65757764 eV
  energy  without entropy=    -1036.65757764  energy(sigma->0) =    -1036.65757764
```

At this charge every ion could keep its nominal one. It started from the perfect crystal's positions, slightly shaken. In 39 steps F fell by 3.78 eV, E0 ended at −1036.6576 eV, and the largest force ended at 0.372 eV/Å. The cell's moment is 28.00 μB, against 28.00 without the defect. The relaxation and the second sampling of k took 211 min of wall time on 16 CPU cores.

Its atoms are O 1 to 55, Al 56 to 87, K 88 to 91 and Gd 92 to 95. These are the relaxed atoms nearest to the defect, and any others that moved far, with the moments that VASP found in their spheres.

| Atom | From the defect (Å) | Offset x, y, z (Å) | Moved (Å) | Moment (μB) |
|---|---|---|---|---|
| O40 | 1.81 | 1.25 −1.23 0.42 | 0.99 | 0.00 |
| Al80 | 1.93 | 1.16 0.35 1.51 | 0.26 | 0.00 |
| Al76 | 2.02 | 0.99 −1.05 −1.42 | 0.13 | 0.00 |
| Al70 | 2.17 | −1.62 −1.43 0.13 | 0.28 | 0.00 |
| O43 | 2.31 | 0.69 1.98 0.98 | 0.29 | −0.01 |
| O20 | 2.43 | −2.18 −0.04 −1.07 | 0.24 | −0.01 |
| O21 | 2.48 | −2.02 −0.11 1.43 | 0.24 | 0.00 |
| O37 | 2.51 | −0.58 −2.12 −1.21 | 0.13 | 0.00 |
| O7 | 2.69 | 0.22 −0.04 −2.68 | 0.14 | 0.00 |
| O47 | 2.79 | 2.53 0.07 −1.17 | 0.06 | −0.01 |
| Gd94 | 2.87 | −1.56 2.40 −0.03 | 0.26 | 6.80 |
| O34 | 2.88 | 0.23 −0.20 2.87 | 0.12 | 0.00 |
| O54 | 3.01 | −0.86 −2.43 1.55 | 0.21 | −0.01 |
| Al56 | 3.04 | −1.47 0.47 −2.62 | 0.08 | 0.00 |
| O48 | 3.30 | 2.91 0.31 1.53 | 0.35 | −0.01 |
| O15 | 4.44 | −3.68 2.18 1.18 | 0.30 | −0.01 |
| O44 | 4.68 | 1.33 −4.23 1.50 | 0.47 | −0.01 |

VASP's levels round the last filled one were these, in eV.

```
 spin component 1
 k-point     1 :       0.1880   -0.1470   -0.2920
  band No.  band energies     occupation
    271       2.7379      1.00000
    272       2.7792      1.00000
    273       2.8192      1.00000
    274       2.9190      1.00000
    275       3.0057      1.00000
    276       3.0707      1.00000
    277       7.5628      0.00000
    278       7.7967      0.00000
    279       8.0580      0.00000
    280       8.2863      0.00000
    281       8.3406      0.00000
    282       8.6598      0.00000
 spin component 2
 k-point     1 :       0.1880   -0.1470   -0.2920
  band No.  band energies     occupation
    243       2.7288      1.00000
    244       2.7697      1.00000
    245       2.8182      1.00000
    246       2.9180      1.00000
    247       3.0024      1.00000
    248       3.0641      1.00000
    249       7.7125      0.00000
    250       8.2372      0.00000
    251       8.4982      0.00000
    252       8.5515      0.00000
    253       8.5609      0.00000
    254       8.6010      0.00000
```

The mean potential at the atoms differs from the perfect cell's so that +0.084 eV is added to each, and the perfect cell's highest filled level, 2.980 eV, is taken away. The shares are from VASP's projections on the atoms.

| Spin | Band | Level (eV) | Filling | Atoms spanned | Largest shares |
|---|---|---|---|---|---|
| up | 275 | 0.11 | 1.00 | 13.3 | O32 14%, O10 13%, O4 11% |
| up | 276 | 0.18 | 1.00 | 10.6 | O38 20%, O4 14%, O8 10% |
| up | 277 | 4.67 | 0.00 | 15.3 | Gd93 19%, Gd94 10%, Gd92 7% |
| up | 278 | 4.90 | 0.00 | 3 | Gd93 57%, Gd94 6%, Gd92 5% |
| down | 247 | 0.11 | 1.00 | 12.9 | O32 15%, O10 13%, O4 11% |
| down | 248 | 0.17 | 1.00 | 10.1 | O38 21%, O4 14%, O8 10% |
| down | 249 | 4.82 | 0.00 | 22.7 | Gd94 13%, O40 8%, O43 7% |

VASP's potentials at the atoms were these, in eV.

```
       1 -73.8793       2 -73.9188       3 -73.5537       4 -72.9717       5 -73.4033
       6 -73.5963       7 -73.7307       8 -73.2340       9 -73.5476      10 -73.0460
      11 -73.4220      12 -73.9477      13 -73.3832      14 -73.1993      15 -74.3363
      16 -74.3480      17 -73.9633      18 -73.6722      19 -73.3559      20 -73.7041
      21 -73.9945      22 -73.7667      23 -73.7357      24 -73.8130      25 -73.5528
      26 -73.6179      27 -74.0110      28 -73.7329      29 -73.9227      30 -73.7575
      31 -73.4433      32 -73.0382      33 -73.2852      34 -73.7529      35 -73.3757
      36 -73.1933      37 -74.0202      38 -73.0042      39 -73.3634      40 -75.1876
      41 -73.8163      42 -73.2199      43 -74.6058      44 -74.1637      45 -73.7100
      46 -73.5676      47 -74.0375      48 -73.9914      49 -73.5615      50 -73.7200
      51 -73.7620      52 -73.5175      53 -73.5618      54 -74.0168      55 -73.6649
      56 -76.8908      57 -76.5374      58 -77.0378      59 -76.6883      60 -77.1855
      61 -76.7342      62 -77.1307      63 -76.7435      64 -77.3214      65 -77.0428
      66 -77.3120      67 -77.0362      68 -77.1841      69 -76.9898      70 -77.5848
      71 -76.9515      72 -76.9382      73 -76.6665      74 -76.9442      75 -76.6403
      76 -77.6987      77 -76.7169      78 -76.9126      79 -76.6873      80 -77.9180
      81 -76.9098      82 -77.5837      83 -77.2993      84 -77.1342      85 -76.8963
      86 -77.7045      87 -76.9749      88 -10.9326      89 -10.8580      90 -10.9893
      91 -11.0594      92 -48.1183      93 -48.1002      94 -47.8567      95 -47.8815
```

The point-charge model gives +0.607 eV for the images. Beyond 4.84 Å the 49 far atoms' potentials differ from the model's by +0.037 V, with a scatter of 0.104 V. So E_corr = 0.607 − (+2)(0.037) = +0.532 eV.

E_defect − E_perfect = −1036.6576 − (−1037.3774) = 0.720 eV.

With the second sampling of k the same atoms gave this.

```
   1 F= -.10366853E+04 E0= -.10366853E+04  d E =-.818811E-13  mag=    28.0000
```

There the difference is −1036.6853 − (−1037.4058) = 0.720 eV. The error bar is √(0.001² + 0.208² + 0.013²), which is rounded to 0.21 eV.

Against the pure elements, with E_F = 0, E_f = 0.720 + (0.532) + (−5.676) + (+2)(3.011) = 1.60 ± 0.21 eV. It becomes 1.60 + (0.06) = 1.66 eV when O-rich and 1.60 + (−5.61) = −4.01 eV when O-poor.

Another start, from the atoms of charge +1, ended at nearly the same energy, in 111 min of wall time on 16 CPU cores.

```
1 F= -.10366560E+04 E0= -.10366560E+04  d E =-.192646E-46  mag=    28.0000
```

##### Charge +1, from the atoms of charge +2

VASP printed this energy after each step of the relaxation, in eV, and then these last iterations.

```
   1 F= -.10290930E+04 E0= -.10290930E+04  d E =-.401653E-14  mag=    29.0000
   1 F= -.10295672E+04 E0= -.10295672E+04  d E =-.102957E+04  mag=    29.0000
   2 F= -.10300601E+04 E0= -.10300601E+04  d E =-.103006E+04  mag=    29.0000
   3 F= -.10298345E+04 E0= -.10298345E+04  d E =-.102983E+04  mag=    29.0000
   4 F= -.10302644E+04 E0= -.10302644E+04  d E =-.103026E+04  mag=    29.0000
   5 F= -.10302322E+04 E0= -.10302322E+04  d E =-.103023E+04  mag=    29.0000
   6 F= -.10303625E+04 E0= -.10303625E+04  d E =-.103036E+04  mag=    29.0000
   7 F= -.10303123E+04 E0= -.10303123E+04  d E =-.103031E+04  mag=    29.0000
   8 F= -.10304011E+04 E0= -.10304011E+04  d E =-.103040E+04  mag=    29.0000
   9 F= -.10304233E+04 E0= -.10304233E+04  d E =-.103042E+04  mag=    29.0000
  10 F= -.10304565E+04 E0= -.10304565E+04  d E =-.103046E+04  mag=    29.0000
  11 F= -.10304773E+04 E0= -.10304773E+04  d E =-.103048E+04  mag=    29.0000
  12 F= -.10305129E+04 E0= -.10305129E+04  d E =-.103051E+04  mag=    29.0000
  13 F= -.10304968E+04 E0= -.10304968E+04  d E =-.103050E+04  mag=    29.0000
  14 F= -.10305227E+04 E0= -.10305227E+04  d E =-.103052E+04  mag=    29.0000
  15 F= -.10304967E+04 E0= -.10304967E+04  d E =-.103050E+04  mag=    29.0000
  16 F= -.10305365E+04 E0= -.10305365E+04  d E =-.103054E+04  mag=    29.0000
  17 F= -.10305226E+04 E0= -.10305226E+04  d E =-.103052E+04  mag=    29.0000
  18 F= -.10305397E+04 E0= -.10305397E+04  d E =-.103054E+04  mag=    29.0000
  19 F= -.10305352E+04 E0= -.10305352E+04  d E =-.103054E+04  mag=    29.0000
  20 F= -.10305398E+04 E0= -.10305398E+04  d E =-.103054E+04  mag=    29.0000
  21 F= -.10305161E+04 E0= -.10305161E+04  d E =-.103052E+04  mag=    29.0000
  22 F= -.10305494E+04 E0= -.10305494E+04  d E =-.103055E+04  mag=    29.0000
  23 F= -.10305358E+04 E0= -.10305358E+04  d E =-.103054E+04  mag=    29.0000
  24 F= -.10305464E+04 E0= -.10305464E+04  d E =-.103055E+04  mag=    29.0000
  25 F= -.10305402E+04 E0= -.10305402E+04  d E =-.103054E+04  mag=    29.0000
  26 F= -.10305465E+04 E0= -.10305465E+04  d E =-.103055E+04  mag=    29.0000
  27 F= -.10305333E+04 E0= -.10305333E+04  d E =-.103053E+04  mag=    29.0000
  28 F= -.10305506E+04 E0= -.10305506E+04  d E =-.103055E+04  mag=    29.0000
  29 F= -.10305289E+04 E0= -.10305289E+04  d E =-.103053E+04  mag=    29.0000
   1 F= -.10305536E+04 E0= -.10305536E+04  d E =-.299300E-32  mag=    29.0000

       N       E                     dE             d eps       ncg     rms          rms(c)
DAV:   1    -0.103055351941E+04   -0.10306E+04   -0.29612E-03   832   0.231E-01    0.174E-01
DAV:   2    -0.103055355742E+04   -0.38010E-04   -0.38710E-04   720   0.138E-01    0.120E-01
DAV:   3    -0.103055358236E+04   -0.24933E-04   -0.24642E-04   648   0.101E-01
   1 F= -.10305536E+04 E0= -.10305536E+04  d E =-.299300E-32  mag=    29.0000

  free  energy   TOTEN  =     -1030.55358236 eV
  energy  without entropy=    -1030.55358236  energy(sigma->0) =    -1030.55358236
```

It has 1 electron more than the nominal charges would give. It started from an earlier relaxed structure of charge +2, whose atoms had ended in other places. In 31 steps F fell by 1.46 eV, E0 ended at −1030.5536 eV, and the largest force ended at 0.170 eV/Å. The cell's moment is 29.00 μB, against 28.00 without the defect. The relaxation and the second sampling of k took 179 min of wall time on 16 CPU cores.

Its atoms are O 1 to 55, Al 56 to 87, K 88 to 91 and Gd 92 to 95. These are the relaxed atoms nearest to the defect, and any others that moved far, with the moments that VASP found in their spheres.

| Atom | From the defect (Å) | Offset x, y, z (Å) | Moved (Å) | Moment (μB) |
|---|---|---|---|---|
| Al80 | 1.77 | 0.97 0.43 1.42 | 0.02 | 0.09 |
| Al76 | 2.03 | 0.99 −1.09 −1.40 | 0.13 | 0.01 |
| Al70 | 2.03 | −1.58 −1.27 0.10 | 0.12 | 0.01 |
| O43 | 2.48 | 0.74 2.12 1.05 | 0.17 | 0.02 |
| O37 | 2.51 | −0.62 −2.09 −1.24 | 0.08 | 0.02 |
| O20 | 2.52 | −2.26 0.02 −1.11 | 0.12 | 0.01 |
| O21 | 2.53 | −2.09 0.01 1.43 | 0.10 | 0.02 |
| O40 | 2.57 | 1.69 −1.94 0.10 | 0.11 | 0.05 |
| O7 | 2.72 | 0.21 −0.07 −2.71 | 0.07 | 0.01 |
| O47 | 2.76 | 2.50 0.06 −1.18 | 0.02 | 0.01 |
| Gd94 | 2.81 | −1.54 2.35 −0.01 | 0.20 | 6.81 |
| O54 | 2.81 | −0.78 −2.25 1.50 | 0.04 | 0.01 |
| O34 | 2.89 | 0.20 −0.11 2.88 | 0.03 | 0.02 |
| Al56 | 3.05 | −1.46 0.47 −2.64 | 0.05 | 0.00 |

VASP's levels round the last filled one were these, in eV.

```
 spin component 1
 k-point     1 :       0.1880   -0.1470   -0.2920
  band No.  band energies     occupation
    272       2.7416      1.00000
    273       2.7861      1.00000
    274       2.8334      1.00000
    275       2.8946      1.00000
    276       2.9502      1.00000
    277       5.0041      1.00000
    278       7.9612      0.00000
    279       8.0070      0.00000
    280       8.1483      0.00000
    281       8.2598      0.00000
    282       8.4079      0.00000
    283       8.6391      0.00000
 spin component 2
 k-point     1 :       0.1880   -0.1470   -0.2920
  band No.  band energies     occupation
    243       2.6840      1.00000
    244       2.7447      1.00000
    245       2.7863      1.00000
    246       2.8325      1.00000
    247       2.8915      1.00000
    248       2.9408      1.00000
    249       6.9380      0.00000
    250       8.2151      0.00000
    251       8.3458      0.00000
    252       8.3803      0.00000
    253       8.4076      0.00000
    254       8.4211      0.00000
```

The mean potential at the atoms differs from the perfect cell's so that +0.070 eV is added to each, and the perfect cell's highest filled level, 2.980 eV, is taken away. The shares are from VASP's projections on the atoms.

| Spin | Band | Level (eV) | Filling | Atoms spanned | Largest shares |
|---|---|---|---|---|---|
| up | 277 | 2.09 | 1.00 | 11 | Al80 19%, O40 15%, O43 10% |
| up | 278 | 5.05 | 0.00 | 2.6 | Gd93 61%, Gd95 7%, Gd92 6% |
| down | 248 | 0.03 | 1.00 | 12.9 | O4 14%, O38 14%, O32 9% |
| down | 249 | 4.03 | 0.00 | 13.4 | Al80 18%, O40 10%, Gd94 8% |

VASP's potentials at the atoms were these, in eV.

```
       1 -73.9392       2 -74.0071       3 -73.4255       4 -73.1389       5 -73.5333
       6 -73.5869       7 -73.4469       8 -73.3569       9 -73.4131      10 -73.1772
      11 -73.5370      12 -73.7864      13 -73.2902      14 -73.3172      15 -74.3746
      16 -74.3551      17 -73.8116      18 -73.7544      19 -73.5136      20 -73.6919
      21 -73.9190      22 -73.7421      23 -73.7329      24 -73.8503      25 -73.6687
      26 -73.5542      27 -73.7904      28 -73.7544      29 -73.9608      30 -73.9360
      31 -73.3226      32 -73.1862      33 -73.4684      34 -73.6188      35 -73.2939
      36 -73.3057      37 -73.8476      38 -73.1607      39 -73.4785      40 -73.9456
      41 -73.5031      42 -73.2996      43 -74.4710      44 -74.2527      45 -73.8232
      46 -73.6125      47 -73.7908      48 -73.8843      49 -73.6232      50 -73.6529
      51 -73.7844      52 -73.5565      53 -73.5831      54 -73.9916      55 -73.7014
      56 -76.8427      57 -76.7355      58 -77.0077      59 -76.7752      60 -77.0525
      61 -76.8625      62 -77.0267      63 -76.8803      64 -77.2274      65 -77.0922
      66 -77.1392      67 -77.1079      68 -77.0748      69 -77.0720      70 -77.3946
      71 -77.0134      72 -76.8919      73 -76.7991      74 -76.8744      75 -76.7609
      76 -77.2663      77 -76.8207      78 -76.8980      79 -76.8295      80 -77.5754
      81 -76.9941      82 -77.1594      83 -77.1519      84 -77.0682      85 -77.0121
      86 -77.1618      87 -77.0413      88 -11.0356      89 -11.0379      90 -10.9997
      91 -11.1691      92 -48.2584      93 -48.3401      94 -48.0051      95 -48.1498
```

The point-charge model gives +0.152 eV for the images. Beyond 4.84 Å the 50 far atoms' potentials differ from the model's by +0.070 V, with a scatter of 0.051 V. So E_corr = 0.152 − (+1)(0.070) = +0.082 eV.

E_defect − E_perfect = −1030.5536 − (−1037.3774) = 6.824 eV.

With the second sampling of k the same atoms gave this.

```
   1 F= -.10305818E+04 E0= -.10305818E+04  d E =-.610308E-16  mag=    29.0000
```

There the difference is −1030.5818 − (−1037.4058) = 6.824 eV. The error bar is √(0.000² + 0.051² + 0.006²), which is rounded to 0.05 eV.

Against the pure elements, with E_F = 0, E_f = 6.824 + (0.082) + (−5.676) + (+1)(3.011) = 4.24 ± 0.05 eV. It becomes 4.24 + (0.06) = 4.30 eV when O-rich and 4.24 + (−5.61) = −1.37 eV when O-poor.

Another start ended at nearly the same energy, in 140 min of wall time on 16 CPU cores.

```
1 F= -.10305475E+04 E0= -.10305475E+04  d E =-.359489E-40  mag=    29.0000
```

##### Charge 0

VASP printed this energy after each step of the relaxation, in eV, and then these last iterations.

```
   1 F= -.10227001E+04 E0= -.10227001E+04  d E =-.141298E-11  mag=    28.0000
   1 F= -.10236285E+04 E0= -.10236285E+04  d E =-.102363E+04  mag=    28.0000
   2 F= -.10242892E+04 E0= -.10242892E+04  d E =-.102429E+04  mag=    28.0000
   3 F= -.10236424E+04 E0= -.10236424E+04  d E =-.102364E+04  mag=    28.0000
   4 F= -.10245179E+04 E0= -.10245179E+04  d E =-.102452E+04  mag=    28.0000
   5 F= -.10244111E+04 E0= -.10244111E+04  d E =-.102441E+04  mag=    28.0000
   6 F= -.10245445E+04 E0= -.10245445E+04  d E =-.102454E+04  mag=    28.0000
   7 F= -.10245153E+04 E0= -.10245153E+04  d E =-.102452E+04  mag=    28.0000
   8 F= -.10245576E+04 E0= -.10245576E+04  d E =-.102456E+04  mag=    28.0000
   9 F= -.10245442E+04 E0= -.10245442E+04  d E =-.102454E+04  mag=    28.0000
  10 F= -.10245596E+04 E0= -.10245596E+04  d E =-.102456E+04  mag=    28.0000
  11 F= -.10245378E+04 E0= -.10245378E+04  d E =-.102454E+04  mag=    28.0000
  12 F= -.10245619E+04 E0= -.10245619E+04  d E =-.102456E+04  mag=    28.0000
  13 F= -.10245508E+04 E0= -.10245508E+04  d E =-.102455E+04  mag=    28.0000
  14 F= -.10245594E+04 E0= -.10245594E+04  d E =-.102456E+04  mag=    28.0000
  15 F= -.10245471E+04 E0= -.10245471E+04  d E =-.102455E+04  mag=    28.0000
   1 F= -.10245514E+04 E0= -.10245514E+04  d E =-.105331E-21  mag=    28.0000

       N       E                     dE             d eps       ncg     rms          rms(c)
DAV:   1    -0.102455137452E+04   -0.10246E+04   -0.45844E-04   744   0.804E-02    0.123E-01
DAV:   2    -0.102455138543E+04   -0.10907E-04   -0.11196E-04   744   0.820E-02    0.170E-01
DAV:   3    -0.102455139149E+04   -0.60573E-05   -0.62527E-05   656   0.360E-02
   1 F= -.10245514E+04 E0= -.10245514E+04  d E =-.105331E-21  mag=    28.0000

  free  energy   TOTEN  =     -1024.55139149 eV
  energy  without entropy=    -1024.55139149  energy(sigma->0) =    -1024.55139149
```

It has 2 electrons more than the nominal charges would give. It started from PET-OMat's structure, with the bonds round one or two ions bent to hold the extra charge, slightly shaken. In 17 steps F fell by 1.85 eV, E0 ended at −1024.5514 eV, and the largest force ended at 0.433 eV/Å. The cell's moment is 28.00 μB, against 28.00 without the defect. The relaxation and the second sampling of k took 112 min of wall time on 16 CPU cores.

Its atoms are O 1 to 55, Al 56 to 87, K 88 to 91 and Gd 92 to 95. These are the relaxed atoms nearest to the defect, and any others that moved far, with the moments that VASP found in their spheres.

| Atom | From the defect (Å) | Offset x, y, z (Å) | Moved (Å) | Moment (μB) |
|---|---|---|---|---|
| Al80 | 1.57 | 0.86 0.36 1.26 | 0.21 | 0.00 |
| Al70 | 1.90 | −1.49 −1.17 0.10 | 0.04 | 0.00 |
| Al76 | 1.92 | 0.94 −1.05 −1.31 | 0.05 | 0.00 |
| O43 | 2.54 | 0.88 2.13 1.07 | 0.08 | −0.02 |
| O37 | 2.54 | −0.64 −2.12 −1.25 | 0.04 | 0.00 |
| O20 | 2.55 | −2.29 0.07 −1.13 | 0.07 | −0.01 |
| O21 | 2.58 | −2.13 0.05 1.46 | 0.05 | −0.01 |
| Gd94 | 2.71 | −1.50 2.25 −0.02 | 0.10 | 6.80 |
| O40 | 2.72 | 1.75 −2.09 0.07 | 0.06 | 0.00 |
| O7 | 2.73 | 0.20 −0.08 −2.72 | 0.05 | 0.00 |
| O47 | 2.77 | 2.51 0.04 −1.17 | 0.02 | −0.01 |
| O54 | 2.84 | −0.80 −2.26 1.52 | 0.05 | −0.01 |
| O34 | 2.86 | 0.20 −0.11 2.86 | 0.03 | 0.00 |
| O48 | 3.02 | 2.66 0.08 1.43 | 0.03 | −0.01 |

VASP's levels round the last filled one were these, in eV.

```
 spin component 1
 k-point     1 :       0.1880   -0.1470   -0.2920
  band No.  band energies     occupation
    272       2.7228      1.00000
    273       2.7935      1.00000
    274       2.8396      1.00000
    275       2.8615      1.00000
    276       2.9077      1.00000
    277       5.1997      1.00000
    278       7.9987      0.00000
    279       8.0603      0.00000
    280       8.1011      0.00000
    281       8.2424      0.00000
    282       8.4170      0.00000
    283       8.6197      0.00000
 spin component 2
 k-point     1 :       0.1880   -0.1470   -0.2920
  band No.  band energies     occupation
    244       2.7213      1.00000
    245       2.7918      1.00000
    246       2.8362      1.00000
    247       2.8569      1.00000
    248       2.8926      1.00000
    249       5.2048      1.00000
    250       8.1849      0.00000
    251       8.2792      0.00000
    252       8.3597      0.00000
    253       8.4040      0.00000
    254       8.4257      0.00000
    255       8.4325      0.00000
```

The mean potential at the atoms differs from the perfect cell's so that +0.062 eV is added to each, and the perfect cell's highest filled level, 2.980 eV, is taken away. The shares are from VASP's projections on the atoms.

| Spin | Band | Level (eV) | Filling | Atoms spanned | Largest shares |
|---|---|---|---|---|---|
| up | 277 | 2.28 | 1.00 | 12.1 | Al80 20%, O40 11%, O43 8% |
| up | 278 | 5.08 | 0.00 | 3.3 | Gd92 43%, Gd94 33%, Gd93 4% |
| down | 249 | 2.29 | 1.00 | 11.3 | Al80 21%, O40 12%, O43 7% |
| down | 250 | 5.27 | 0.00 | 4.1 | Gd95 37%, Gd93 29%, Gd92 13% |

E_defect − E_perfect = −1024.5514 − (−1037.3774) = 12.826 eV.

With the second sampling of k the same atoms gave this.

```
   1 F= -.10245798E+04 E0= -.10245798E+04  d E =-.107284E-58  mag=    28.0000
```

There the difference is −1024.5798 − (−1037.4058) = 12.826 eV. The error bar is √(0.000² + 0.017²), which is rounded to 0.02 eV.

Against the pure elements, with E_F = 0, E_f = 12.826 + (−5.676) = 7.15 ± 0.02 eV. It becomes 7.15 + (0.06) = 7.21 eV when O-rich and 7.15 + (−5.61) = 1.54 eV when O-poor.

##### Its transition levels

Its lowest states cross where E_F = (4.24 − (1.60))/1 = 2.64 eV, from +2 to +1 and E_F = (7.15 − (4.24))/1 = 2.91 eV, from +1 to 0. This leaves out charge −1, for which no run reached a usable energy, and which could add a level or replace one.

#### The O interstitial, from void 7

##### Charge +1

VASP printed this energy after each step of the relaxation, in eV, and then these last iterations.

```
   1 F= -.10425305E+04 E0= -.10425289E+04  d E =-.316880E-02  mag=    29.0009
   1 F= -.10438094E+04 E0= -.10438093E+04  d E =-.104381E+04  mag=    29.0000
   2 F= -.10434152E+04 E0= -.10434134E+04  d E =-.104342E+04  mag=    29.1084
   3 F= -.10440956E+04 E0= -.10440954E+04  d E =-.104410E+04  mag=    29.0000
   4 F= -.10438206E+04 E0= -.10438199E+04  d E =-.104382E+04  mag=    29.0000
   5 F= -.10441750E+04 E0= -.10441748E+04  d E =-.104417E+04  mag=    29.0000
   6 F= -.10440813E+04 E0= -.10440809E+04  d E =-.104408E+04  mag=    29.0000
   7 F= -.10442141E+04 E0= -.10442139E+04  d E =-.104421E+04  mag=    29.0000
   8 F= -.10441441E+04 E0= -.10441438E+04  d E =-.104414E+04  mag=    29.0000
   9 F= -.10442397E+04 E0= -.10442395E+04  d E =-.104424E+04  mag=    29.0000
  10 F= -.10442251E+04 E0= -.10442249E+04  d E =-.104423E+04  mag=    29.0000
  11 F= -.10442463E+04 E0= -.10442462E+04  d E =-.104425E+04  mag=    29.0000
  12 F= -.10442219E+04 E0= -.10442218E+04  d E =-.104422E+04  mag=    29.0000
  13 F= -.10442585E+04 E0= -.10442584E+04  d E =-.104426E+04  mag=    29.0000
  14 F= -.10442451E+04 E0= -.10442450E+04  d E =-.104425E+04  mag=    29.0000
  15 F= -.10442630E+04 E0= -.10442628E+04  d E =-.104426E+04  mag=    29.0000
  16 F= -.10442575E+04 E0= -.10442575E+04  d E =-.104426E+04  mag=    29.0000
  17 F= -.10442626E+04 E0= -.10442625E+04  d E =-.104426E+04  mag=    29.0000
  18 F= -.10442427E+04 E0= -.10442425E+04  d E =-.104424E+04  mag=    29.0000
  19 F= -.10442618E+04 E0= -.10442617E+04  d E =-.104426E+04  mag=    29.0000
  20 F= -.10442465E+04 E0= -.10442464E+04  d E =-.104425E+04  mag=    29.0000
   1 F= -.10442501E+04 E0= -.10442500E+04  d E =-.219402E-03  mag=    29.0000

       N       E                     dE             d eps       ncg     rms          rms(c)
DAV:   1    -0.104425006235E+04   -0.10443E+04   -0.91006E-04   784   0.682E-02    0.114E-01
DAV:   2    -0.104425007048E+04   -0.81236E-05   -0.98797E-05   736   0.794E-02    0.109E-01
DAV:   3    -0.104425006845E+04    0.20254E-05   -0.61155E-05   664   0.398E-02
   1 F= -.10442501E+04 E0= -.10442500E+04  d E =-.219402E-03  mag=    29.0000

  free  energy   TOTEN  =     -1044.25006845 eV
  energy  without entropy=    -1044.24984905  energy(sigma->0) =    -1044.24995875
```

It started from PET-OMat's structure, with the bonds round one or two ions bent to hold the extra charge, slightly shaken. In 22 steps F fell by 1.72 eV, E0 ended at −1044.2500 eV, and the largest force ended at 0.314 eV/Å. The cell's moment is 29.00 μB, against 28.00 without the defect. The relaxation and the second sampling of k took 115 min of wall time on 16 CPU cores.

Its atoms are O 1 to 57, Al 58 to 89, K 90 to 93 and Gd 94 to 97. These are the relaxed atoms nearest to the defect, and any others that moved far, with the moments that VASP found in their spheres.

| Atom | From the defect (Å) | Offset x, y, z (Å) | Moved (Å) | Moment (μB) |
|---|---|---|---|---|
| O57 (the defect's) | 0.00 | 0.00 0.00 0.00 |  | 0.48 |
| Al84 | 1.88 | −0.93 1.53 0.57 | 0.21 | −0.01 |
| Al83 | 1.90 | −0.89 −1.60 0.47 | 0.15 | −0.01 |
| O44 | 2.01 | −1.31 −0.05 1.52 | 0.92 | 0.37 |
| Gd97 | 2.38 | 1.52 −0.02 1.83 | 0.05 | 6.79 |
| O40 | 2.55 | −0.21 2.37 −0.93 | 0.17 | 0.47 |
| O33 | 2.61 | −0.20 −2.42 −0.98 | 0.14 | −0.05 |
| K93 | 2.67 | −0.91 −0.06 −2.51 | 0.11 | 0.00 |
| O51 | 2.88 | 0.06 2.19 1.88 | 0.05 | −0.01 |
| O50 | 2.91 | 0.05 −2.25 1.84 | 0.06 | −0.02 |
| O27 | 3.11 | 2.19 2.17 0.41 | 0.11 | 0.01 |
| O18 | 3.15 | 2.19 −2.22 0.40 | 0.11 | −0.01 |
| O55 | 3.34 | −2.64 1.99 0.43 | 0.08 | −0.01 |
| O46 | 3.38 | −2.63 −2.09 0.40 | 0.04 | −0.01 |

These pairs are much closer than any of their kind in the perfect crystal: O–O at 2.01 Å.

VASP's levels round the last filled one were these, in eV.

```
 spin component 1
 k-point     1 :       0.1880   -0.1470   -0.2920
  band No.  band energies     occupation
    278       2.7661      1.00000
    279       2.7970      1.00000
    280       2.8439      1.00000
    281       2.8592      1.00000
    282       2.9163      0.99996
    283       2.9322      0.99755
    284       3.0118      0.00249
    285       8.0802      0.00000
    286       8.3040      0.00000
    287       8.6103      0.00000
    288       8.7042      0.00000
    289       8.7775      0.00000
 spin component 2
 k-point     1 :       0.1880   -0.1470   -0.2920
  band No.  band energies     occupation
    249       2.7021      1.00000
    250       2.7360      1.00000
    251       2.7541      1.00000
    252       2.7964      1.00000
    253       2.8395      1.00000
    254       2.8711      1.00000
    255       3.5604      0.00000
    256       4.7638      0.00000
    257       8.3624      0.00000
    258       8.5139      0.00000
    259       8.5557      0.00000
    260       8.5667      0.00000
```

The mean potential at the atoms differs from the perfect cell's so that +0.013 eV is added to each, and the perfect cell's highest filled level, 2.980 eV, is taken away. The shares are from VASP's projections on the atoms.

| Spin | Band | Level (eV) | Filling | Atoms spanned | Largest shares |
|---|---|---|---|---|---|
| up | 283 | −0.03 | 1.00 | 25 | O10 9%, O35 8%, O4 7% |
| up | 284 | 0.05 | 0.00 | 21.2 | O38 13%, O4 8%, O33 6% |
| down | 254 | −0.10 | 1.00 | 20.4 | O41 10%, O35 9%, O7 8% |
| down | 255 | 0.59 | 0.00 | 3 | O40 49%, O45 31%, O57 4% |
| down | 256 | 1.80 | 0.00 | 2.5 | O57 48%, O44 40%, Gd95 5% |

The orbital that holds the hole, or part of it, spans 21.2 atoms and lies near the valence band's edge, so the hole has gone to the band. From this start the defect doesn't localise that carrier, so this isn't counted as a charge state of its own. The carrier is taken as free, which leaves out any weaker binding.

##### Charge 0, started as an atom caged in void 4

VASP printed this energy after each step of the relaxation, in eV, and then these last iterations.

```
   1 F= -.10406099E+04 E0= -.10406099E+04  d E =-.648428E-17  mag=    30.0000
   1 F= -.10409066E+04 E0= -.10409066E+04  d E =-.104091E+04  mag=    30.0000
   2 F= -.10408708E+04 E0= -.10408708E+04  d E =-.104087E+04  mag=    30.0000
   3 F= -.10411234E+04 E0= -.10411234E+04  d E =-.104112E+04  mag=    30.0000
   4 F= -.10411042E+04 E0= -.10411042E+04  d E =-.104110E+04  mag=    30.0000
   5 F= -.10411968E+04 E0= -.10411968E+04  d E =-.104120E+04  mag=    30.0000
   6 F= -.10411652E+04 E0= -.10411652E+04  d E =-.104117E+04  mag=    30.0000
   7 F= -.10412232E+04 E0= -.10412232E+04  d E =-.104122E+04  mag=    30.0000
   8 F= -.10412388E+04 E0= -.10412388E+04  d E =-.104124E+04  mag=    30.0000
   9 F= -.10412408E+04 E0= -.10412408E+04  d E =-.104124E+04  mag=    30.0000
  10 F= -.10412184E+04 E0= -.10412184E+04  d E =-.104122E+04  mag=    30.0000
  11 F= -.10412629E+04 E0= -.10412629E+04  d E =-.104126E+04  mag=    30.0000
  12 F= -.10412508E+04 E0= -.10412508E+04  d E =-.104125E+04  mag=    30.0000
  13 F= -.10412751E+04 E0= -.10412751E+04  d E =-.104128E+04  mag=    30.0000
  14 F= -.10412603E+04 E0= -.10412603E+04  d E =-.104126E+04  mag=    30.0000
  15 F= -.10412700E+04 E0= -.10412700E+04  d E =-.104127E+04  mag=    30.0000
  16 F= -.10412638E+04 E0= -.10412638E+04  d E =-.104126E+04  mag=    30.0000
  17 F= -.10412833E+04 E0= -.10412833E+04  d E =-.104128E+04  mag=    30.0000
  18 F= -.10412735E+04 E0= -.10412735E+04  d E =-.104127E+04  mag=    30.0000
  19 F= -.10412855E+04 E0= -.10412855E+04  d E =-.104129E+04  mag=    30.0000
  20 F= -.10412759E+04 E0= -.10412759E+04  d E =-.104128E+04  mag=    30.0000
  21 F= -.10412844E+04 E0= -.10412844E+04  d E =-.104128E+04  mag=    30.0000
  22 F= -.10412568E+04 E0= -.10412568E+04  d E =-.104126E+04  mag=    30.0000
  23 F= -.10412914E+04 E0= -.10412914E+04  d E =-.104129E+04  mag=    30.0000
  24 F= -.10412851E+04 E0= -.10412851E+04  d E =-.104129E+04  mag=    30.0000
  25 F= -.10412910E+04 E0= -.10412910E+04  d E =-.104129E+04  mag=    30.0000
  26 F= -.10412914E+04 E0= -.10412914E+04  d E =-.104129E+04  mag=    30.0000
   1 F= -.10412943E+04 E0= -.10412943E+04  d E =-.494597E-61  mag=    30.0000
   1 F= -.10410585E+04 E0= -.10410585E+04  d E =-.659407E-45  mag=    30.0000
   1 F= -.10412938E+04 E0= -.10412938E+04  d E =-.164901E-12  mag=    30.0000

       N       E                     dE             d eps       ncg     rms          rms(c)
DAV:   1    -0.104129368252E+04   -0.10413E+04   -0.43566E-03   888   0.243E-01    0.311E-01
DAV:   2    -0.104129372282E+04   -0.40303E-04   -0.40804E-04   760   0.145E-01    0.206E-01
DAV:   3    -0.104129375042E+04   -0.27599E-04   -0.27318E-04   664   0.968E-02
   1 F= -.10412938E+04 E0= -.10412938E+04  d E =-.164901E-12  mag=    30.0000

  free  energy   TOTEN  =     -1041.29375042 eV
  energy  without entropy=    -1041.29375042  energy(sigma->0) =    -1041.29375042
```

It has 2 holes more than the nominal charges would give. It started from the perfect crystal's positions, slightly shaken. In 30 steps F fell by 0.68 eV, E0 ended at −1041.2938 eV, and the largest force ended at 0.135 eV/Å. The cell's moment is 30.00 μB, against 28.00 without the defect. The relaxation and the second sampling of k took 147 min of wall time on 16 CPU cores.

Its atoms are O 1 to 57, Al 58 to 89, K 90 to 93 and Gd 94 to 97. These are the relaxed atoms nearest to the defect, and any others that moved far, with the moments that VASP found in their spheres.

| Atom | From the defect (Å) | Offset x, y, z (Å) | Moved (Å) | Moment (μB) |
|---|---|---|---|---|
| O57 (the defect's) | 0.00 | 0.00 0.00 0.00 |  | 1.27 |
| Gd95 | 2.42 | 0.36 0.01 2.40 | 0.11 | 6.78 |
| O46 | 2.53 | 1.00 −2.13 0.92 | 0.07 | 0.10 |
| O55 | 2.54 | 1.00 2.14 0.92 | 0.07 | 0.09 |
| O5 | 2.68 | −1.38 −2.25 −0.47 | 0.03 | 0.08 |
| O12 | 2.69 | −1.38 2.26 −0.48 | 0.03 | 0.07 |
| O16 | 2.74 | −2.41 0.01 1.30 | 0.33 | 0.01 |
| K91 | 2.86 | −2.11 0.01 −1.93 | 0.04 | 0.00 |
| Al67 | 2.94 | −2.20 −1.70 0.98 | 0.05 | 0.00 |
| Al68 | 2.95 | −2.20 1.71 0.98 | 0.04 | 0.00 |
| O44 | 3.00 | 2.74 0.01 1.23 | 0.02 | 0.00 |
| O36 | 3.08 | 1.10 −2.19 −1.86 | 0.03 | 0.01 |
| O37 | 3.08 | 1.10 2.20 −1.86 | 0.03 | 0.01 |
| Al71 | 3.20 | 0.26 −3.15 −0.51 | 0.02 | 0.00 |

VASP's levels round the last filled one were these, in eV.

```
 spin component 1
 k-point     1 :       0.1880   -0.1470   -0.2920
  band No.  band energies     occupation
    279       2.7975      1.00000
    280       2.8419      1.00000
    281       2.9108      1.00000
    282       2.9624      1.00000
    283       2.9720      1.00000
    284       3.0296      1.00000
    285       8.1563      0.00000
    286       8.2240      0.00000
    287       8.3010      0.00000
    288       8.3402      0.00000
    289       8.7626      0.00000
    290       8.8970      0.00000
 spin component 2
 k-point     1 :       0.1880   -0.1470   -0.2920
  band No.  band energies     occupation
    249       2.8060      1.00000
    250       2.8568      1.00000
    251       2.9167      1.00000
    252       2.9679      1.00000
    253       2.9769      1.00000
    254       3.0260      1.00000
    255       3.7311      0.00000
    256       4.3617      0.00000
    257       8.3250      0.00000
    258       8.4749      0.00000
    259       8.5115      0.00000
    260       8.5437      0.00000
```

The mean potential at the atoms differs from the perfect cell's so that −0.038 eV is added to each, and the perfect cell's highest filled level, 2.980 eV, is taken away. The shares are from VASP's projections on the atoms.

| Spin | Band | Level (eV) | Filling | Atoms spanned | Largest shares |
|---|---|---|---|---|---|
| up | 284 | 0.01 | 1.00 | 21.5 | O10 10%, O32 10%, O38 7% |
| up | 285 | 5.14 | 0.00 | 3 | Gd94 57%, Gd96 11%, Gd95 5% |
| down | 254 | 0.01 | 1.00 | 18.5 | O10 14%, O32 8%, O36 8% |
| down | 255 | 0.71 | 0.00 | 2.1 | O57 69%, O5 5%, O12 4% |
| down | 256 | 1.34 | 0.00 | 1.9 | O57 72%, O46 7%, O55 7% |

E_defect − E_perfect = −1041.2938 − (−1037.3774) = −3.916 eV.

With the second sampling of k the same atoms gave this.

```
   1 F= -.10413242E+04 E0= -.10413242E+04  d E =-.229253E-18  mag=    30.0000
```

There the difference is −1041.3242 − (−1037.4058) = −3.918 eV. The error bar is √(0.002² + 0.004²), which is rounded to 0.01 eV.

Against the pure elements, with E_F = 0, E_f = −3.916 − (−5.676) = 1.76 ± 0.01 eV. It becomes 1.76 − (0.06) = 1.70 eV when O-rich and 1.76 − (−5.61) = 7.37 eV when O-poor.

Another start, started as an atom caged in void 1, ended at nearly the same energy, in 65 min of wall time on 16 CPU cores.

```
1 F= -.10412932E+04 E0= -.10412932E+04  d E =-.486498E-11  mag=    30.0000
```

##### Charge 0, another start, started as an atom caged in void 3

VASP printed this energy after each step of the relaxation, in eV, and then these last iterations.

```
   1 F= -.10400065E+04 E0= -.10400065E+04  d E =-.481905E-46  mag=    30.0000
   1 F= -.10406793E+04 E0= -.10406793E+04  d E =-.104068E+04  mag=    30.0000
   2 F= -.10407741E+04 E0= -.10407741E+04  d E =-.104077E+04  mag=    30.0000
   3 F= -.10408597E+04 E0= -.10408597E+04  d E =-.104086E+04  mag=    30.0000
   4 F= -.10409105E+04 E0= -.10409105E+04  d E =-.104091E+04  mag=    30.0000
   5 F= -.10409794E+04 E0= -.10409794E+04  d E =-.104098E+04  mag=    30.0000
   6 F= -.10409311E+04 E0= -.10409311E+04  d E =-.104093E+04  mag=    30.0000
   7 F= -.10410172E+04 E0= -.10410172E+04  d E =-.104102E+04  mag=    30.0000
   8 F= -.10409974E+04 E0= -.10409974E+04  d E =-.104100E+04  mag=    30.0000
   9 F= -.10410416E+04 E0= -.10410416E+04  d E =-.104104E+04  mag=    30.0000
  10 F= -.10410381E+04 E0= -.10410381E+04  d E =-.104104E+04  mag=    30.0000
  11 F= -.10411177E+04 E0= -.10411177E+04  d E =-.104112E+04  mag=    30.0000
  12 F= -.10411699E+04 E0= -.10411699E+04  d E =-.104117E+04  mag=    30.0000
  13 F= -.10411163E+04 E0= -.10411163E+04  d E =-.104112E+04  mag=    30.0000
  14 F= -.10412120E+04 E0= -.10412120E+04  d E =-.104121E+04  mag=    30.0000
  15 F= -.10412271E+04 E0= -.10412271E+04  d E =-.104123E+04  mag=    30.0000
  16 F= -.10412196E+04 E0= -.10412196E+04  d E =-.104122E+04  mag=    30.0000
  17 F= -.10412586E+04 E0= -.10412586E+04  d E =-.104126E+04  mag=    30.0000
  18 F= -.10412584E+04 E0= -.10412584E+04  d E =-.104126E+04  mag=    30.0000
  19 F= -.10412547E+04 E0= -.10412547E+04  d E =-.104125E+04  mag=    30.0000
  20 F= -.10412591E+04 E0= -.10412591E+04  d E =-.104126E+04  mag=    30.0000
  21 F= -.10412623E+04 E0= -.10412623E+04  d E =-.104126E+04  mag=    30.0000
  22 F= -.10412616E+04 E0= -.10412616E+04  d E =-.104126E+04  mag=    30.0000
  23 F= -.10412641E+04 E0= -.10412641E+04  d E =-.104126E+04  mag=    30.0000
  24 F= -.10412641E+04 E0= -.10412641E+04  d E =-.104126E+04  mag=    30.0000
   1 F= -.10412675E+04 E0= -.10412675E+04  d E =-.105154E-61  mag=    30.0000
   1 F= -.10393629E+04 E0= -.10393629E+04  d E =-.235297E-13  mag=    30.0000
   1 F= -.10412120E+04 E0= -.10412120E+04  d E =-.519337E-44  mag=    30.0000
   1 F= -.10412568E+04 E0= -.10412568E+04  d E =-.743082E-53  mag=    30.0000

       N       E                     dE             d eps       ncg     rms          rms(c)
DAV:   1    -0.104125672244E+04   -0.10413E+04   -0.11215E-03   776   0.207E-01    0.162E-01
DAV:   2    -0.104125675496E+04   -0.32520E-04   -0.32736E-04   720   0.116E-01    0.653E-02
DAV:   3    -0.104125677676E+04   -0.21802E-04   -0.21801E-04   640   0.815E-02
   1 F= -.10412568E+04 E0= -.10412568E+04  d E =-.743082E-53  mag=    30.0000

  free  energy   TOTEN  =     -1041.25677676 eV
  energy  without entropy=    -1041.25677676  energy(sigma->0) =    -1041.25677676
```

It has 2 holes more than the nominal charges would give. It started from the perfect crystal's positions, slightly shaken. In 29 steps F fell by 1.25 eV, E0 ended at −1041.2568 eV, and the largest force ended at 0.375 eV/Å. The cell's moment is 30.00 μB, against 28.00 without the defect. The relaxation and the second sampling of k took 170 min of wall time on 16 CPU cores.

Its atoms are O 1 to 57, Al 58 to 89, K 90 to 93 and Gd 94 to 97. These are the relaxed atoms nearest to the defect, and any others that moved far, with the moments that VASP found in their spheres.

| Atom | From the defect (Å) | Offset x, y, z (Å) | Moved (Å) | Moment (μB) |
|---|---|---|---|---|
| O57 (the defect's) | 0.00 | 0.00 0.00 0.00 |  | 1.28 |
| Gd94 | 2.44 | −0.30 0.05 −2.42 | 0.10 | 6.78 |
| O49 | 2.50 | −0.96 −2.11 −0.94 | 0.07 | 0.10 |
| O52 | 2.56 | −0.95 2.18 −0.94 | 0.07 | 0.08 |
| O6 | 2.66 | 1.41 −2.21 0.45 | 0.03 | 0.08 |
| O11 | 2.73 | 1.41 2.29 0.45 | 0.03 | 0.06 |
| O15 | 2.75 | 2.41 0.04 −1.33 | 0.29 | 0.01 |
| K90 | 2.87 | 2.15 0.04 1.91 | 0.03 | 0.00 |
| Al66 | 2.95 | 2.22 −1.67 −1.00 | 0.03 | 0.00 |
| O43 | 2.97 | −2.69 0.04 −1.26 | 0.03 | 0.00 |
| Al69 | 3.00 | 2.23 1.75 −1.00 | 0.03 | 0.00 |
| O31 | 3.04 | −1.06 −2.17 1.84 | 0.04 | 0.01 |
| O42 | 3.09 | −1.06 2.24 1.84 | 0.03 | 0.01 |
| Al70 | 3.17 | −0.22 −3.13 0.49 | 0.03 | 0.00 |

VASP's levels round the last filled one were these, in eV.

```
 spin component 1
 k-point     1 :       0.1880   -0.1470   -0.2920
  band No.  band energies     occupation
    279       2.8013      1.00000
    280       2.8387      1.00000
    281       2.9051      1.00000
    282       2.9595      1.00000
    283       2.9780      1.00000
    284       3.0367      1.00000
    285       8.1703      0.00000
    286       8.2078      0.00000
    287       8.3128      0.00000
    288       8.3308      0.00000
    289       8.7659      0.00000
    290       8.8980      0.00000
 spin component 2
 k-point     1 :       0.1880   -0.1470   -0.2920
  band No.  band energies     occupation
    249       2.8113      1.00000
    250       2.8550      1.00000
    251       2.9097      1.00000
    252       2.9636      1.00000
    253       2.9830      1.00000
    254       3.0367      1.00000
    255       3.7460      0.00000
    256       4.3772      0.00000
    257       8.3157      0.00000
    258       8.4702      0.00000
    259       8.5035      0.00000
    260       8.5472      0.00000
```

The mean potential at the atoms differs from the perfect cell's so that −0.040 eV is added to each, and the perfect cell's highest filled level, 2.980 eV, is taken away. The shares are from VASP's projections on the atoms.

| Spin | Band | Level (eV) | Filling | Atoms spanned | Largest shares |
|---|---|---|---|---|---|
| up | 284 | 0.02 | 1.00 | 16 | O13 14%, O35 12%, O7 8% |
| up | 285 | 5.15 | 0.00 | 3.6 | Gd95 50%, Gd97 15%, O44 5% |
| down | 254 | 0.02 | 1.00 | 13.4 | O13 18%, O31 11%, O35 10% |
| down | 255 | 0.73 | 0.00 | 2 | O57 70%, O6 6%, O49 4% |
| down | 256 | 1.36 | 0.00 | 1.8 | O57 73%, O49 8%, O52 6% |

E_defect − E_perfect = −1041.2568 − (−1037.3774) = −3.879 eV.

With the second sampling of k the same atoms gave this.

```
   1 F= -.10412873E+04 E0= -.10412873E+04  d E =-.105726E-13  mag=    30.0000
```

There the difference is −1041.2873 − (−1037.4058) = −3.881 eV. The error bar is √(0.002² + 0.017²), which is rounded to 0.02 eV.

Against the pure elements, with E_F = 0, E_f = −3.879 − (−5.676) = 1.80 ± 0.02 eV. It becomes 1.80 − (0.06) = 1.74 eV when O-rich and 1.80 − (−5.61) = 7.40 eV when O-poor. The first start shown for this charge has a formation energy lower by 0.037 eV, and that one counts.

##### Charge 0, another start

VASP printed this energy after each step of the relaxation, in eV, and then these last iterations.

```
   1 F= -.10394640E+04 E0= -.10394631E+04  d E =-.179652E-02  mag=    28.0004
   1 F= -.10406352E+04 E0= -.10406343E+04  d E =-.179275E-02  mag=    26.0004
   1 F= -.10408079E+04 E0= -.10408068E+04  d E =-.216158E-02  mag=    30.0000
   1 F= -.10409443E+04 E0= -.10409439E+04  d E =-.727231E-03  mag=    30.0000
   1 F= -.10411190E+04 E0= -.10411181E+04  d E =-.166246E-02  mag=    29.9994
   1 F= -.10410451E+04 E0= -.10410442E+04  d E =-.184406E-02  mag=    30.0010
   1 F= -.10412144E+04 E0= -.10412139E+04  d E =-.999955E-03  mag=    30.0003
   1 F= -.10411934E+04 E0= -.10411926E+04  d E =-.165656E-02  mag=    30.0000
   1 F= -.10412349E+04 E0= -.10412343E+04  d E =-.126505E-02  mag=    30.0000
   1 F= -.10412389E+04 E0= -.10412382E+04  d E =-.129062E-02  mag=    30.0000
   1 F= -.10412188E+04 E0= -.10412184E+04  d E =-.822994E-03  mag=    30.0000
   1 F= -.10412341E+04 E0= -.10412337E+04  d E =-.752709E-03  mag=    28.0000
   1 F= -.10412387E+04 E0= -.10412384E+04  d E =-.641248E-03  mag=    28.0000
   1 F= -.10412417E+04 E0= -.10412413E+04  d E =-.738967E-03  mag=    28.0000
   1 F= -.10412427E+04 E0= -.10412423E+04  d E =-.706305E-03  mag=    28.0000
   1 F= -.10412368E+04 E0= -.10412364E+04  d E =-.816101E-03  mag=    28.0000
   1 F= -.10412438E+04 E0= -.10412434E+04  d E =-.714600E-03  mag=    28.0000

       N       E                     dE             d eps       ncg     rms          rms(c)
...
DAV:   9    -0.104124548706E+04    0.18439E-01   -0.38912E-02  1824   0.152E+00    0.928E-01
DAV:  10    -0.104124401748E+04    0.14696E-02   -0.36393E-02  2008   0.738E-01    0.940E-01
DAV:  11    -0.104124437518E+04   -0.35771E-03   -0.12282E-02  1944   0.305E-01    0.119E+00
DAV:  12    -0.104124409253E+04    0.28266E-03   -0.47562E-04   832   0.195E-01    0.113E+00
DAV:  13    -0.104124384732E+04    0.24521E-03   -0.99206E-04  1008   0.187E-01    0.106E+00
DAV:  14    -0.104124377928E+04    0.68040E-04   -0.17312E-03   952   0.133E-01
   1 F= -.10412438E+04 E0= -.10412434E+04  d E =-.714600E-03  mag=    28.0000

  free  energy   TOTEN  =     -1041.24377928 eV
  energy  without entropy=    -1041.24306468  energy(sigma->0) =    -1041.24342198
```

It started from PET-OMat's structure, with the bonds round one or two ions bent to hold the extra charge, slightly shaken. In 17 steps F fell by 1.78 eV, E0 ended at −1041.2434 eV, and the largest force ended at 0.151 eV/Å. The cell's moment is 28.00 μB, against 28.00 without the defect. The relaxation and the second sampling of k took 207 min of wall time on 16 CPU cores.

Its atoms are O 1 to 57, Al 58 to 89, K 90 to 93 and Gd 94 to 97. These are the relaxed atoms nearest to the defect, and any others that moved far, with the moments that VASP found in their spheres.

| Atom | From the defect (Å) | Offset x, y, z (Å) | Moved (Å) | Moment (μB) |
|---|---|---|---|---|
| O57 (the defect's) | 0.00 | 0.00 0.00 0.00 |  | 0.47 |
| Al83 | 1.90 | −0.97 −1.56 0.46 | 0.16 | −0.01 |
| Al84 | 1.90 | −0.97 1.57 0.45 | 0.16 | −0.01 |
| O44 | 2.02 | −1.44 0.00 1.41 | 0.88 | 0.34 |
| Gd97 | 2.35 | 1.48 0.01 1.82 | 0.08 | 6.79 |
| O33 | 2.60 | −0.27 −2.39 −0.99 | 0.14 | −0.06 |
| O40 | 2.60 | −0.27 2.39 −0.99 | 0.14 | −0.04 |
| K93 | 2.69 | −0.97 0.01 −2.51 | 0.08 | 0.00 |
| O50 | 2.85 | −0.02 −2.19 1.83 | 0.03 | −0.01 |
| O51 | 2.86 | −0.02 2.19 1.83 | 0.03 | −0.01 |
| O18 | 3.06 | 2.13 −2.16 0.39 | 0.08 | −0.01 |
| O27 | 3.06 | 2.13 2.16 0.39 | 0.07 | −0.01 |
| O46 | 3.44 | −2.70 −2.11 0.37 | 0.05 | −0.01 |
| O55 | 3.44 | −2.70 2.11 0.37 | 0.05 | −0.01 |

These pairs are much closer than any of their kind in the perfect crystal: O–O at 2.02 Å.

VASP's levels round the last filled one were these, in eV.

```
 spin component 1
 k-point     1 :       0.1880   -0.1470   -0.2920
  band No.  band energies     occupation
    278       2.7880      1.00000
    279       2.8506      1.00000
    280       2.8665      1.00000
    281       2.8983      1.00000
    282       2.9407      0.99999
    283       2.9679      0.99061
    284       3.0344      0.00940
    285       8.2593      0.00000
    286       8.2823      0.00000
    287       8.5099      0.00000
    288       8.6780      0.00000
    289       8.8063      0.00000
 spin component 2
 k-point     1 :       0.1880   -0.1470   -0.2920
  band No.  band energies     occupation
    250       2.7475      1.00000
    251       2.7739      1.00000
    252       2.8091      1.00000
    253       2.8297      1.00000
    254       2.8543      1.00000
    255       2.8889      1.00000
    256       4.6772      0.00000
    257       8.3832      0.00000
    258       8.5644      0.00000
    259       8.5955      0.00000
    260       8.6107      0.00000
    261       8.6188      0.00000
```

The mean potential at the atoms differs from the perfect cell's so that −0.017 eV is added to each, and the perfect cell's highest filled level, 2.980 eV, is taken away. The shares are from VASP's projections on the atoms.

| Spin | Band | Level (eV) | Filling | Atoms spanned | Largest shares |
|---|---|---|---|---|---|
| up | 283 | −0.03 | 0.99 | 27 | O35 9%, O40 8%, O10 6% |
| up | 284 | 0.04 | 0.01 | 25.2 | O38 9%, O35 8%, O33 7% |
| down | 255 | −0.11 | 1.00 | 21.3 | O10 13%, O32 10%, O7 7% |
| down | 256 | 1.68 | 0.00 | 2.5 | O57 51%, O44 37%, Gd95 6% |

The orbital that holds the hole, or part of it, spans 25.2 atoms and lies near the valence band's edge, so the hole has gone to the band. Another start for this charge left no carrier in a band, and that one counts as the defect's own state. Its cell's energy is 0.05 eV lower than this.

##### Charge 0, another start, started as an atom caged in void 2

VASP printed this energy after each step of the relaxation, in eV, and then these last iterations.

```
   1 F= -.10406242E+04 E0= -.10406242E+04  d E =-.203406E-27  mag=    30.0001
   1 F= -.10406945E+04 E0= -.10406945E+04  d E =-.104069E+04  mag=    30.0000
   2 F= -.10409660E+04 E0= -.10409660E+04  d E =-.104097E+04  mag=    30.0000
   3 F= -.10409969E+04 E0= -.10409969E+04  d E =-.104100E+04  mag=    30.0000
   4 F= -.10411079E+04 E0= -.10411079E+04  d E =-.104111E+04  mag=    30.0000
   5 F= -.10410906E+04 E0= -.10410906E+04  d E =-.104109E+04  mag=    30.0000
   6 F= -.10411455E+04 E0= -.10411455E+04  d E =-.104115E+04  mag=    30.0000
   7 F= -.10410346E+04 E0= -.10410346E+04  d E =-.104103E+04  mag=    30.0000
   8 F= -.10411717E+04 E0= -.10411717E+04  d E =-.104117E+04  mag=    30.0000
   9 F= -.10411439E+04 E0= -.10411439E+04  d E =-.104114E+04  mag=    30.0000
  10 F= -.10411766E+04 E0= -.10411766E+04  d E =-.104118E+04  mag=    30.0000
  11 F= -.10411759E+04 E0= -.10411759E+04  d E =-.104118E+04  mag=    30.0000
  12 F= -.10411752E+04 E0= -.10411752E+04  d E =-.104118E+04  mag=    30.0000
  13 F= -.10411729E+04 E0= -.10411729E+04  d E =-.104117E+04  mag=    30.0000
  14 F= -.10411760E+04 E0= -.10411760E+04  d E =-.104118E+04  mag=    30.0000
  15 F= -.10411718E+04 E0= -.10411718E+04  d E =-.104117E+04  mag=    30.0000
   1 F= -.10411720E+04 E0= -.10411720E+04  d E =-.104717E-55  mag=    30.0000

       N       E                     dE             d eps       ncg     rms          rms(c)
DAV:   1    -0.104117184400E+04   -0.10412E+04   -0.52585E-04   816   0.593E-01    0.537E-02
DAV:   2    -0.104117194000E+04   -0.96002E-04   -0.10493E-03  1072   0.144E-01    0.817E-02
DAV:   3    -0.104117195151E+04   -0.11512E-04   -0.17484E-04   712   0.773E-02    0.884E-02
DAV:   4    -0.104117196737E+04   -0.15858E-04   -0.10751E-04   664   0.644E-02
   1 F= -.10411720E+04 E0= -.10411720E+04  d E =-.104717E-55  mag=    30.0000

  free  energy   TOTEN  =     -1041.17196737 eV
  energy  without entropy=    -1041.17196737  energy(sigma->0) =    -1041.17196737
```

It has 2 holes more than the nominal charges would give. It started from the perfect crystal's positions, slightly shaken. In 17 steps F fell by 0.55 eV, E0 ended at −1041.1720 eV, and the largest force ended at 0.204 eV/Å. The cell's moment is 30.00 μB, against 28.00 without the defect. The relaxation and the second sampling of k took 56 min of wall time on 16 CPU cores.

Its atoms are O 1 to 57, Al 58 to 89, K 90 to 93 and Gd 94 to 97. These are the relaxed atoms nearest to the defect, and any others that moved far, with the moments that VASP found in their spheres.

| Atom | From the defect (Å) | Offset x, y, z (Å) | Moved (Å) | Moment (μB) |
|---|---|---|---|---|
| O57 (the defect's) | 0.00 | 0.00 0.00 0.00 |  | 1.27 |
| O29 | 2.31 | −2.08 0.00 −1.00 | 0.20 | 0.15 |
| Gd96 | 2.38 | −1.91 0.00 1.42 | 0.16 | 6.78 |
| O10 | 2.62 | −0.43 2.25 −1.26 | 0.02 | 0.07 |
| O7 | 2.62 | −0.43 −2.26 −1.27 | 0.01 | 0.07 |
| O45 | 2.71 | −0.57 −2.18 1.51 | 0.04 | 0.02 |
| O56 | 2.71 | −0.58 2.18 1.51 | 0.04 | 0.02 |
| K90 | 2.73 | 0.32 0.00 −2.71 | 0.09 | −0.01 |
| O43 | 2.74 | 0.29 0.00 2.73 | 0.10 | 0.01 |
| O53 | 2.88 | 1.92 2.12 0.31 | 0.02 | 0.01 |
| O48 | 2.88 | 1.91 −2.13 0.31 | 0.02 | 0.01 |
| Al61 | 2.99 | −2.11 1.73 −1.23 | 0.05 | 0.00 |
| Al58 | 2.99 | −2.11 −1.73 −1.22 | 0.05 | 0.00 |
| O1 | 3.08 | 2.96 0.00 −0.84 | 0.08 | −0.01 |

VASP's levels round the last filled one were these, in eV.

```
 spin component 1
 k-point     1 :       0.1880   -0.1470   -0.2920
  band No.  band energies     occupation
    279       2.8045      1.00000
    280       2.8199      1.00000
    281       2.8907      1.00000
    282       2.9434      1.00000
    283       2.9742      1.00000
    284       3.0293      1.00000
    285       8.1749      0.00000
    286       8.2692      0.00000
    287       8.3844      0.00000
    288       8.5938      0.00000
    289       8.7503      0.00000
    290       8.8226      0.00000
 spin component 2
 k-point     1 :       0.1880   -0.1470   -0.2920
  band No.  band energies     occupation
    249       2.7870      1.00000
    250       2.8423      1.00000
    251       2.9211      1.00000
    252       2.9652      1.00000
    253       3.0022      1.00000
    254       3.0298      1.00000
    255       4.2759      0.00000
    256       4.2789      0.00000
    257       8.3379      0.00000
    258       8.5062      0.00000
    259       8.5349      0.00000
    260       8.5469      0.00000
```

The mean potential at the atoms differs from the perfect cell's so that −0.043 eV is added to each, and the perfect cell's highest filled level, 2.980 eV, is taken away. The shares are from VASP's projections on the atoms.

| Spin | Band | Level (eV) | Filling | Atoms spanned | Largest shares |
|---|---|---|---|---|---|
| up | 284 | 0.01 | 1.00 | 18.3 | O35 14%, O38 10%, O41 8% |
| up | 285 | 5.15 | 0.00 | 2.8 | Gd97 54%, Gd95 25%, O16 3% |
| down | 254 | 0.01 | 1.00 | 22.8 | O41 11%, O7 7%, O35 7% |
| down | 255 | 1.25 | 0.00 | 1.9 | O57 70%, O29 15%, O7 4% |
| down | 256 | 1.26 | 0.00 | 1.9 | O57 72%, O10 8%, O7 5% |

E_defect − E_perfect = −1041.1720 − (−1037.3774) = −3.795 eV.

With the second sampling of k the same atoms gave this.

```
   1 F= -.10411993E+04 E0= -.10411993E+04  d E =-.464366E-19  mag=    30.0000
```

There the difference is −1041.1993 − (−1037.4058) = −3.793 eV. The error bar is √(0.001² + 0.011²), which is rounded to 0.01 eV.

Against the pure elements, with E_F = 0, E_f = −3.795 − (−5.676) = 1.88 ± 0.01 eV. It becomes 1.88 − (0.06) = 1.82 eV when O-rich and 1.88 − (−5.61) = 7.49 eV when O-poor. The first start shown for this charge has a formation energy lower by 0.122 eV, and that one counts.

##### Charge −1

VASP printed this energy after each step of the relaxation, in eV, and then these last iterations.

```
   1 F= -.10372535E+04 E0= -.10372535E+04  d E =-.267301E-56  mag=    29.0001
   1 F= -.10377847E+04 E0= -.10377847E+04  d E =-.103778E+04  mag=    29.0113
   2 F= -.10378617E+04 E0= -.10378617E+04  d E =-.103786E+04  mag=    29.0018
   3 F= -.10380063E+04 E0= -.10380063E+04  d E =-.103801E+04  mag=    28.9947
   4 F= -.10380254E+04 E0= -.10380254E+04  d E =-.103803E+04  mag=    28.9977
   5 F= -.10381486E+04 E0= -.10381486E+04  d E =-.103815E+04  mag=    29.0020
   6 F= -.10381196E+04 E0= -.10381196E+04  d E =-.103812E+04  mag=    29.0003
   7 F= -.10381933E+04 E0= -.10381933E+04  d E =-.103819E+04  mag=    29.0035
   8 F= -.10381582E+04 E0= -.10381582E+04  d E =-.103816E+04  mag=    29.0008
   9 F= -.10382106E+04 E0= -.10382106E+04  d E =-.103821E+04  mag=    29.0003
  10 F= -.10381829E+04 E0= -.10381829E+04  d E =-.103818E+04  mag=    28.9996
  11 F= -.10382139E+04 E0= -.10382139E+04  d E =-.103821E+04  mag=    29.0014
  12 F= -.10381982E+04 E0= -.10381982E+04  d E =-.103820E+04  mag=    28.9995
  13 F= -.10382118E+04 E0= -.10382118E+04  d E =-.103821E+04  mag=    28.9997
  14 F= -.10382023E+04 E0= -.10382023E+04  d E =-.103820E+04  mag=    29.0012
  15 F= -.10382146E+04 E0= -.10382146E+04  d E =-.103821E+04  mag=    28.9999
  16 F= -.10381962E+04 E0= -.10381962E+04  d E =-.103820E+04  mag=    28.9999
   1 F= -.10381963E+04 E0= -.10381963E+04  d E =-.605405E-74  mag=    29.0000
   1 F= -.10382144E+04 E0= -.10382144E+04  d E =-.122500E-17  mag=    29.0000

       N       E                     dE             d eps       ncg     rms          rms(c)
DAV:   1    -0.103821430912E+04   -0.10382E+04   -0.34912E-03   888   0.227E-01    0.134E-01
DAV:   2    -0.103821437398E+04   -0.64861E-04   -0.64939E-04   712   0.181E-01    0.131E-01
DAV:   3    -0.103821441640E+04   -0.42422E-04   -0.42575E-04   688   0.107E-01
   1 F= -.10382144E+04 E0= -.10382144E+04  d E =-.122500E-17  mag=    29.0000

  free  energy   TOTEN  =     -1038.21441640 eV
  energy  without entropy=    -1038.21441640  energy(sigma->0) =    -1038.21441640
```

It has 1 hole more than the nominal charges would give. It started from PET-OMat's structure, with the bonds round one or two ions bent to hold the extra charge, slightly shaken. In 19 steps F fell by 0.96 eV, E0 ended at −1038.2144 eV, and the largest force ended at 0.118 eV/Å. The cell's moment is 29.00 μB, against 28.00 without the defect. The relaxation and the second sampling of k took 110 min of wall time on 16 CPU cores.

Its atoms are O 1 to 57, Al 58 to 89, K 90 to 93 and Gd 94 to 97. These are the relaxed atoms nearest to the defect, and any others that moved far, with the moments that VASP found in their spheres.

| Atom | From the defect (Å) | Offset x, y, z (Å) | Moved (Å) | Moment (μB) |
|---|---|---|---|---|
| O57 (the defect's) | 0.00 | 0.00 0.00 0.00 |  | 0.48 |
| Al83 | 1.90 | −0.98 −1.57 0.43 | 0.16 | −0.01 |
| Al84 | 1.90 | −0.98 1.57 0.43 | 0.16 | −0.01 |
| O44 | 2.01 | −1.45 0.00 1.40 | 0.87 | 0.34 |
| Gd97 | 2.34 | 1.47 0.00 1.82 | 0.07 | 6.79 |
| O33 | 2.61 | −0.28 −2.39 −1.00 | 0.14 | 0.00 |
| O40 | 2.61 | −0.28 2.39 −1.00 | 0.14 | 0.00 |
| K93 | 2.70 | −0.98 0.00 −2.51 | 0.07 | 0.00 |
| O50 | 2.85 | −0.04 −2.19 1.82 | 0.02 | −0.01 |
| O51 | 2.85 | −0.04 2.19 1.82 | 0.02 | −0.01 |
| O18 | 3.05 | 2.12 −2.16 0.38 | 0.07 | 0.00 |
| O27 | 3.05 | 2.12 2.16 0.38 | 0.07 | 0.00 |
| O55 | 3.45 | −2.71 2.11 0.36 | 0.05 | −0.01 |
| O46 | 3.45 | −2.70 −2.12 0.35 | 0.05 | −0.01 |

These pairs are much closer than any of their kind in the perfect crystal: O–O at 2.01 Å.

VASP's levels round the last filled one were these, in eV.

```
 spin component 1
 k-point     1 :       0.1880   -0.1470   -0.2920
  band No.  band energies     occupation
    279       2.8504      1.00000
    280       2.8646      1.00000
    281       2.9002      1.00000
    282       2.9453      1.00000
    283       2.9617      1.00000
    284       3.0196      1.00000
    285       8.1779      0.00000
    286       8.2298      0.00000
    287       8.4849      0.00000
    288       8.6565      0.00000
    289       8.7376      0.00000
    290       8.8775      0.00000
 spin component 2
 k-point     1 :       0.1880   -0.1470   -0.2920
  band No.  band energies     occupation
    250       2.8641      1.00000
    251       2.8714      1.00000
    252       2.9013      1.00000
    253       2.9411      1.00000
    254       2.9604      1.00000
    255       3.0123      1.00000
    256       4.7208      0.00000
    257       8.3226      0.00000
    258       8.5032      0.00000
    259       8.5458      0.00000
    260       8.5613      0.00000
    261       8.5749      0.00000
```

The mean potential at the atoms differs from the perfect cell's so that −0.047 eV is added to each, and the perfect cell's highest filled level, 2.980 eV, is taken away. The shares are from VASP's projections on the atoms.

| Spin | Band | Level (eV) | Filling | Atoms spanned | Largest shares |
|---|---|---|---|---|---|
| up | 284 | −0.01 | 1.00 | 25.2 | O38 9%, O35 9%, O13 7% |
| up | 285 | 5.15 | 0.00 | 3.2 | Gd96 45%, Gd94 33%, O15 3% |
| down | 255 | −0.02 | 1.00 | 22.4 | O38 10%, O35 8%, O33 8% |
| down | 256 | 1.69 | 0.00 | 2.5 | O57 51%, O44 37%, Gd95 6% |

VASP's potentials at the atoms were these, in eV.

```
       1 -73.8685       2 -73.9783       3 -73.2980       4 -73.1820       5 -73.5359
       6 -73.4920       7 -73.1976       8 -73.3597       9 -73.3609      10 -73.1969
      11 -73.4902      12 -73.5301      13 -73.1815      14 -73.2986      15 -74.2552
      16 -74.4251      17 -73.6558      18 -73.6619      19 -73.5063      20 -73.5012
      21 -73.7306      22 -73.7627      23 -73.7440      24 -73.7165      25 -73.4889
      26 -73.5116      27 -73.6662      28 -73.6587      29 -73.9710      30 -73.8057
      31 -73.3104      32 -73.2341      33 -73.1686      34 -73.3918      35 -73.1480
      36 -73.2993      37 -73.2990      38 -73.1476      39 -73.3868      40 -73.1708
      41 -73.2297      42 -73.3102      43 -74.0588      44 -74.1902      45 -73.6375
      46 -73.3860      47 -73.4287      48 -73.5404      49 -73.7124      50 -73.4011
      51 -73.4087      52 -73.7111      53 -73.5428      54 -73.4128      55 -73.3763
      56 -73.6164      57 -74.5489      58 -76.8135      59 -76.7672      60 -76.7678
      61 -76.8097      62 -76.8836      63 -76.9168      64 -76.9147      65 -76.8856
      66 -77.0542      67 -77.1369      68 -77.1319      69 -77.0516      70 -76.9887
      71 -76.9677      72 -76.9727      73 -76.9857      74 -76.7788      75 -76.8020
      76 -76.7985      77 -76.7794      78 -76.8269      79 -76.8413      80 -76.8421
      81 -76.8264      82 -77.0682      83 -77.0563      84 -77.0585      85 -77.0609
      86 -77.0027      87 -76.9952      88 -76.9943      89 -77.0075      90 -11.1257
      91 -11.1674      92 -11.0810      93 -11.1079      94 -48.1859      95 -47.6568
      96 -48.1191      97 -47.8583
```

The point-charge model gives +0.152 eV for the images. Beyond 4.84 Å the 52 far atoms' potentials differ from the model's by −0.068 V, with a scatter of 0.055 V. So E_corr = 0.152 − (−1)(−0.068) = +0.084 eV.

E_defect − E_perfect = −1038.2144 − (−1037.3774) = −0.837 eV.

With the second sampling of k the same atoms gave this.

```
   1 F= -.10382424E+04 E0= -.10382424E+04  d E =-.136605E-51  mag=    29.0000
```

There the difference is −1038.2424 − (−1037.4058) = −0.837 eV. The error bar is √(0.000² + 0.055² + 0.006²), which is rounded to 0.06 eV.

Against the pure elements, with E_F = 0, E_f = −0.837 + (0.084) − (−5.676) + (−1)(3.011) = 1.91 ± 0.06 eV. It becomes 1.91 − (0.06) = 1.85 eV when O-rich and 1.91 − (−5.61) = 7.52 eV when O-poor.

##### Charge −2

VASP printed this energy after each step of the relaxation, in eV, and then these last iterations.

```
   1 F= -.10333672E+04 E0= -.10333672E+04  d E =-.388060E-11  mag=    28.0000
   1 F= -.10335813E+04 E0= -.10335813E+04  d E =-.103358E+04  mag=    28.0000
   2 F= -.10338074E+04 E0= -.10338074E+04  d E =-.103381E+04  mag=    28.0000
   3 F= -.10338016E+04 E0= -.10338016E+04  d E =-.103380E+04  mag=    28.0000
   4 F= -.10342146E+04 E0= -.10342146E+04  d E =-.103421E+04  mag=    28.0000
   5 F= -.10340787E+04 E0= -.10340787E+04  d E =-.103408E+04  mag=    28.0000
   6 F= -.10342629E+04 E0= -.10342629E+04  d E =-.103426E+04  mag=    28.0000
   7 F= -.10342529E+04 E0= -.10342529E+04  d E =-.103425E+04  mag=    28.0000
   8 F= -.10342768E+04 E0= -.10342768E+04  d E =-.103428E+04  mag=    28.0000
   9 F= -.10342546E+04 E0= -.10342546E+04  d E =-.103425E+04  mag=    28.0000
  10 F= -.10342777E+04 E0= -.10342777E+04  d E =-.103428E+04  mag=    28.0000
  11 F= -.10342787E+04 E0= -.10342787E+04  d E =-.103428E+04  mag=    28.0000
  12 F= -.10342801E+04 E0= -.10342801E+04  d E =-.103428E+04  mag=    28.0000
  13 F= -.10342684E+04 E0= -.10342684E+04  d E =-.103427E+04  mag=    28.0000
  14 F= -.10342674E+04 E0= -.10342674E+04  d E =-.103427E+04  mag=    28.0000
  15 F= -.10342455E+04 E0= -.10342455E+04  d E =-.103425E+04  mag=    28.0000
   1 F= -.10342674E+04 E0= -.10342674E+04  d E =-.144830E-13  mag=    28.0000

       N       E                     dE             d eps       ncg     rms          rms(c)
DAV:   1    -0.103426730103E+04   -0.10343E+04   -0.32273E-03   848   0.205E-01    0.188E-01
DAV:   2    -0.103426738354E+04   -0.82513E-04   -0.82646E-04   760   0.225E-01    0.155E-01
DAV:   3    -0.103426743633E+04   -0.52791E-04   -0.52858E-04   712   0.112E-01
   1 F= -.10342674E+04 E0= -.10342674E+04  d E =-.144830E-13  mag=    28.0000

  free  energy   TOTEN  =     -1034.26743633 eV
  energy  without entropy=    -1034.26743633  energy(sigma->0) =    -1034.26743633
```

At this charge every ion could keep its nominal one. It started from PET-OMat's structure, slightly shaken. In 17 steps F fell by 0.90 eV, E0 ended at −1034.2674 eV, and the largest force ended at 0.270 eV/Å. The cell's moment is 28.00 μB, against 28.00 without the defect. The relaxation and the second sampling of k took 98 min of wall time on 16 CPU cores.

Its atoms are O 1 to 57, Al 58 to 89, K 90 to 93 and Gd 94 to 97. These are the relaxed atoms nearest to the defect, and any others that moved far, with the moments that VASP found in their spheres.

| Atom | From the defect (Å) | Offset x, y, z (Å) | Moved (Å) | Moment (μB) |
|---|---|---|---|---|
| O57 (the defect's) | 0.00 | 0.00 0.00 0.00 |  | −0.02 |
| Al83 | 1.90 | −1.14 −1.45 0.47 | 0.28 | 0.00 |
| Al84 | 1.90 | −1.14 1.45 0.47 | 0.28 | 0.00 |
| Gd97 | 2.16 | 1.31 0.00 1.72 | 0.17 | 6.80 |
| O44 | 2.30 | −1.84 0.00 1.37 | 0.98 | −0.02 |
| O40 | 2.63 | −0.47 2.41 −0.95 | 0.17 | 0.00 |
| O33 | 2.63 | −0.47 −2.41 −0.95 | 0.17 | 0.00 |
| K93 | 2.68 | −1.13 0.00 −2.43 | 0.02 | 0.00 |
| O51 | 2.87 | −0.22 2.17 1.86 | 0.01 | −0.01 |
| O50 | 2.87 | −0.22 −2.17 1.86 | 0.01 | −0.01 |
| O27 | 2.98 | 1.97 2.19 0.43 | 0.11 | −0.01 |
| O18 | 2.98 | 1.96 −2.19 0.43 | 0.11 | −0.01 |
| Al88 | 3.53 | 1.20 3.17 −0.99 | 0.04 | 0.00 |
| Al87 | 3.53 | 1.20 −3.17 −0.99 | 0.04 | 0.00 |

VASP's levels round the last filled one were these, in eV.

```
 spin component 1
 k-point     1 :       0.1880   -0.1470   -0.2920
  band No.  band energies     occupation
    279       2.9199      1.00000
    280       2.9422      1.00000
    281       2.9708      1.00000
    282       3.1539      1.00000
    283       3.1681      1.00000
    284       3.5150      1.00000
    285       8.1129      0.00000
    286       8.1603      0.00000
    287       8.5899      0.00000
    288       8.6614      0.00000
    289       8.8289      0.00000
    290       8.9796      0.00000
 spin component 2
 k-point     1 :       0.1880   -0.1470   -0.2920
  band No.  band energies     occupation
    251       2.9159      1.00000
    252       2.9310      1.00000
    253       2.9588      1.00000
    254       3.1247      1.00000
    255       3.1447      1.00000
    256       3.5044      1.00000
    257       8.2552      0.00000
    258       8.4341      0.00000
    259       8.4730      0.00000
    260       8.4875      0.00000
    261       8.5084      0.00000
    262       8.5182      0.00000
```

The mean potential at the atoms differs from the perfect cell's so that −0.040 eV is added to each, and the perfect cell's highest filled level, 2.980 eV, is taken away. The shares are from VASP's projections on the atoms.

| Spin | Band | Level (eV) | Filling | Atoms spanned | Largest shares |
|---|---|---|---|---|---|
| up | 282 | 0.13 | 1.00 | 11.1 | O40 17%, O33 14%, O57 13% |
| up | 283 | 0.15 | 1.00 | 12 | O44 16%, O33 13%, O46 12% |
| up | 284 | 0.50 | 1.00 | 3.1 | O57 50%, O44 27%, Gd95 7% |
| up | 285 | 5.09 | 0.00 | 2.9 | Gd96 46%, Gd94 36% |
| down | 254 | 0.11 | 1.00 | 10.9 | O44 19%, O46 13%, O55 11% |
| down | 255 | 0.13 | 1.00 | 8.6 | O33 24%, O40 17%, O57 14% |
| down | 256 | 0.48 | 1.00 | 2.9 | O57 50%, O44 29%, Gd95 6% |
| down | 257 | 5.24 | 0.00 | 2.6 | Gd94 52%, Gd96 34% |

VASP's potentials at the atoms were these, in eV.

```
       1 -74.0282       2 -73.9933       3 -73.3501       4 -73.2190       5 -73.6340
       6 -73.5003       7 -73.2693       8 -73.4637       9 -73.4661      10 -73.2560
      11 -73.4957      12 -73.6554      13 -73.2369      14 -73.3353      15 -74.3041
      16 -74.5609      17 -73.7286      18 -73.7568      19 -73.4583      20 -73.6134
      21 -73.7682      22 -73.7957      23 -73.8728      24 -73.7590      25 -73.5969
      26 -73.4608      27 -73.7533      28 -73.7227      29 -74.0623      30 -73.6013
      31 -73.3956      32 -73.3077      33 -73.0136      34 -73.3756      35 -73.2408
      36 -73.3321      37 -73.3521      38 -73.2320      39 -73.3591      40 -73.0275
      41 -73.3328      42 -73.3759      43 -73.9799      44 -72.8801      45 -73.6788
      46 -73.0165      47 -73.3663      48 -73.6447      49 -73.7281      50 -73.2994
      51 -73.3110      52 -73.7093      53 -73.6414      54 -73.4470      55 -73.0754
      56 -73.6677      57 -72.6120      58 -76.9368      59 -76.7441      60 -76.7515
      61 -76.9263      62 -76.9937      63 -76.9696      64 -76.9904      65 -76.9829
      66 -77.1174      67 -77.2446      68 -77.2694      69 -77.1128      70 -77.0459
      71 -76.9728      72 -76.9928      73 -77.0371      74 -76.9224      75 -76.8450
      76 -76.8782      77 -76.9141      78 -76.9117      79 -76.8998      80 -76.9238
      81 -76.8979      82 -77.1402      83 -76.6934      84 -76.7076      85 -77.1261
      86 -77.0392      87 -77.0618      88 -77.0666      89 -76.9960      90 -11.2139
      91 -11.2912      92 -11.1620      93 -11.0945      94 -48.2651      95 -47.1297
      96 -48.1870      97 -47.3921
```

The point-charge model gives +0.607 eV for the images. Beyond 4.84 Å the 54 far atoms' potentials differ from the model's by −0.054 V, with a scatter of 0.088 V. So E_corr = 0.607 − (−2)(−0.054) = +0.499 eV.

E_defect − E_perfect = −1034.2674 − (−1037.3774) = 3.110 eV.

With the second sampling of k the same atoms gave this.

```
   1 F= -.10342931E+04 E0= -.10342931E+04  d E =-.214616E-56  mag=    27.9998
```

There the difference is −1034.2931 − (−1037.4058) = 3.113 eV. The error bar is √(0.003² + 0.176² + 0.019²), which is rounded to 0.18 eV.

Against the pure elements, with E_F = 0, E_f = 3.110 + (0.499) − (−5.676) + (−2)(3.011) = 3.26 ± 0.18 eV. It becomes 3.26 − (0.06) = 3.20 eV when O-rich and 3.26 − (−5.61) = 8.87 eV when O-poor.

##### Its transition levels

Its lowest states cross where E_F = (1.91 − (1.76))/1 = 0.15 eV, from 0 to −1 and E_F = (3.26 − (1.91))/1 = 1.35 eV, from −1 to −2.

### Self-trapping

A carrier can trap itself in the perfect crystal, if the ions' relaxation pays for its confinement. To test that, it's added to the perfect supercell and started on one ion of the kind that makes up its band's edge, which needn't be the best site.

#### An added hole

VASP printed this energy after each step of the relaxation, in eV, and then these last iterations.

```
   1 F= -.10398037E+04 E0= -.10398032E+04  d E =-.103739E-02  mag=    29.0000
   1 F= -.10394856E+04 E0= -.10394836E+04  d E =-.103949E+04  mag=    29.0000
   2 F= -.10402055E+04 E0= -.10402045E+04  d E =-.104021E+04  mag=    29.0000
   3 F= -.10394812E+04 E0= -.10394807E+04  d E =-.103948E+04  mag=    29.0000
   4 F= -.10402634E+04 E0= -.10402623E+04  d E =-.104026E+04  mag=    29.0000
   5 F= -.10400109E+04 E0= -.10400104E+04  d E =-.104001E+04  mag=    29.0000
   6 F= -.10402265E+04 E0= -.10402254E+04  d E =-.104023E+04  mag=    29.0000
   7 F= -.10402935E+04 E0= -.10402925E+04  d E =-.104029E+04  mag=    29.0000
   8 F= -.10403146E+04 E0= -.10403135E+04  d E =-.104031E+04  mag=    29.0000
   9 F= -.10402956E+04 E0= -.10402945E+04  d E =-.104030E+04  mag=    29.0000
  10 F= -.10403126E+04 E0= -.10403111E+04  d E =-.104031E+04  mag=    29.0000
  11 F= -.10402758E+04 E0= -.10402747E+04  d E =-.104028E+04  mag=    29.0000
  12 F= -.10403284E+04 E0= -.10403273E+04  d E =-.104033E+04  mag=    29.0000
  13 F= -.10403094E+04 E0= -.10403085E+04  d E =-.104031E+04  mag=    29.0000
  14 F= -.10403316E+04 E0= -.10403304E+04  d E =-.104033E+04  mag=    29.0000
  15 F= -.10402846E+04 E0= -.10402830E+04  d E =-.104028E+04  mag=    29.0000
  16 F= -.10403360E+04 E0= -.10403347E+04  d E =-.104034E+04  mag=    29.0000
  17 F= -.10403149E+04 E0= -.10403137E+04  d E =-.104031E+04  mag=    29.0000
  18 F= -.10403361E+04 E0= -.10403349E+04  d E =-.104034E+04  mag=    29.0000
  19 F= -.10403108E+04 E0= -.10403094E+04  d E =-.104031E+04  mag=    29.0000
  20 F= -.10403338E+04 E0= -.10403325E+04  d E =-.104033E+04  mag=    29.0000
  21 F= -.10403071E+04 E0= -.10403056E+04  d E =-.104031E+04  mag=    29.0000
   1 F= -.10403407E+04 E0= -.10403395E+04  d E =-.235974E-02  mag=    29.0000
   1 F= -.10402737E+04 E0= -.10402723E+04  d E =-.278767E-02  mag=    29.0000
   1 F= -.10403403E+04 E0= -.10403390E+04  d E =-.272747E-02  mag=    29.0000

       N       E                     dE             d eps       ncg     rms          rms(c)
DAV:   1    -0.104034020845E+04   -0.10403E+04   -0.15143E-02   880   0.512E-01    0.425E-01
DAV:   2    -0.104034035328E+04   -0.14483E-03   -0.17734E-03   784   0.201E-01    0.419E-01
DAV:   3    -0.104034031730E+04    0.35982E-04   -0.73463E-04   632   0.192E-01
   1 F= -.10403403E+04 E0= -.10403390E+04  d E =-.272747E-02  mag=    29.0000

  free  energy   TOTEN  =     -1040.34031730 eV
  energy  without entropy=    -1040.33758982  energy(sigma->0) =    -1040.33895356
```

It started from the perfect crystal's positions, with the bonds round one or two ions bent to hold the extra charge, slightly shaken. In 25 steps F fell by 0.54 eV, E0 ended at −1040.3390 eV, and the largest force ended at 0.163 eV/Å. The cell's moment is 29.00 μB, against 28.00 without the defect. The relaxation and the second sampling of k took 219 min of wall time on 16 CPU cores.

Its atoms are O 1 to 56, Al 57 to 88, K 89 to 92 and Gd 93 to 96. None ended more than 0.05 Å from its place in the perfect crystal.

VASP's levels round the last filled one were these, in eV.

```
 spin component 1
 k-point     1 :       0.1880   -0.1470   -0.2920
  band No.  band energies     occupation
    275       2.6274      1.00000
    276       2.6679      1.00000
    277       2.7353      1.00000
    278       2.7630      1.00000
    279       2.7885      1.00000
    280       2.8213      1.00000
    281       8.1258      0.00000
    282       8.1672      0.00000
    283       8.2017      0.00000
    284       8.3250      0.00000
    285       8.6848      0.00000
    286       8.7563      0.00000
 spin component 2
 k-point     1 :       0.1880   -0.1470   -0.2920
  band No.  band energies     occupation
    246       2.6850      1.00000
    247       2.7564      1.00000
    248       2.7869      1.00000
    249       2.8729      1.00000
    250       2.9145      0.99685
    251       2.9286      0.95841
    252       2.9771      0.04474
    253       8.2547      0.00000
    254       8.3640      0.00000
    255       8.4403      0.00000
    256       8.4868      0.00000
    257       8.4919      0.00000
```

The mean potential at the atoms differs from the perfect cell's so that +0.030 eV is added to each, and the perfect cell's highest filled level, 2.980 eV, is taken away. The shares are from VASP's projections on the atoms.

| Spin | Band | Level (eV) | Filling | Atoms spanned | Largest shares |
|---|---|---|---|---|---|
| up | 280 | −0.13 | 1.00 | 31.3 | O38 7%, O4 6%, O32 5% |
| up | 281 | 5.18 | 0.00 | 3 | Gd93 51%, Gd95 28%, O43 3% |
| down | 251 | −0.02 | 0.96 | 22.6 | O4 9%, O38 9%, O13 6% |
| down | 252 | 0.03 | 0.04 | 25.1 | O13 8%, O35 7%, O7 7% |

The orbital that holds the hole, or part of it, spans 25.1 atoms and lies near the valence band's edge, so the hole has gone to the band. It didn't trap itself from this one start, though another start might find a trapped state.

#### An added electron

VASP printed this energy after each step of the relaxation, in eV, and then these last iterations.

```
   1 F= -.10288325E+04 E0= -.10288325E+04  d E =-.744644E-05  mag=    29.0000
   1 F= -.10295756E+04 E0= -.10295756E+04  d E =-.102958E+04  mag=    29.0000
   2 F= -.10297587E+04 E0= -.10297587E+04  d E =-.102976E+04  mag=    29.0000
   3 F= -.10297411E+04 E0= -.10297411E+04  d E =-.102974E+04  mag=    29.0000
   4 F= -.10298658E+04 E0= -.10298658E+04  d E =-.102987E+04  mag=    29.0000
   5 F= -.10297348E+04 E0= -.10297348E+04  d E =-.102973E+04  mag=    29.0000
   6 F= -.10299590E+04 E0= -.10299590E+04  d E =-.102996E+04  mag=    29.0000
   7 F= -.10298065E+04 E0= -.10298065E+04  d E =-.102981E+04  mag=    29.0000
   8 F= -.10299688E+04 E0= -.10299688E+04  d E =-.102997E+04  mag=    29.0000
   9 F= -.10299616E+04 E0= -.10299616E+04  d E =-.102996E+04  mag=    29.0000
  10 F= -.10299872E+04 E0= -.10299872E+04  d E =-.102999E+04  mag=    29.0000
  11 F= -.10299822E+04 E0= -.10299822E+04  d E =-.102998E+04  mag=    29.0000
  12 F= -.10299890E+04 E0= -.10299890E+04  d E =-.102999E+04  mag=    29.0000
  13 F= -.10299649E+04 E0= -.10299649E+04  d E =-.102996E+04  mag=    29.0000
  14 F= -.10299953E+04 E0= -.10299953E+04  d E =-.103000E+04  mag=    29.0000
  15 F= -.10299807E+04 E0= -.10299807E+04  d E =-.102998E+04  mag=    29.0000
  16 F= -.10299951E+04 E0= -.10299951E+04  d E =-.103000E+04  mag=    29.0000
  17 F= -.10299799E+04 E0= -.10299799E+04  d E =-.102998E+04  mag=    29.0000
  18 F= -.10299962E+04 E0= -.10299962E+04  d E =-.103000E+04  mag=    29.0000
  19 F= -.10299811E+04 E0= -.10299811E+04  d E =-.102998E+04  mag=    29.0000
  20 F= -.10299961E+04 E0= -.10299961E+04  d E =-.103000E+04  mag=    29.0000
  21 F= -.10299702E+04 E0= -.10299702E+04  d E =-.102997E+04  mag=    29.0000
   1 F= -.10300000E+04 E0= -.10300000E+04  d E =-.125996E-72  mag=    29.0000

       N       E                     dE             d eps       ncg     rms          rms(c)
DAV:   1    -0.102999996175E+04   -0.10300E+04   -0.42804E-03   840   0.242E-01    0.325E-01
DAV:   2    -0.103000000348E+04   -0.41733E-04   -0.42817E-04   720   0.143E-01    0.281E-01
DAV:   3    -0.103000003008E+04   -0.26604E-04   -0.26233E-04   656   0.101E-01
   1 F= -.10300000E+04 E0= -.10300000E+04  d E =-.125996E-72  mag=    29.0000

  free  energy   TOTEN  =     -1030.00003008 eV
  energy  without entropy=    -1030.00003008  energy(sigma->0) =    -1030.00003008
```

It started from the perfect crystal's positions, with the bonds round one or two ions bent to hold the extra charge, slightly shaken. In 23 steps F fell by 1.17 eV, E0 ended at −1030.0000 eV, and the largest force ended at 0.296 eV/Å. The cell's moment is 29.00 μB, against 28.00 without the defect. The relaxation and the second sampling of k took 167 min of wall time on 16 CPU cores.

Its atoms are O 1 to 56, Al 57 to 88, K 89 to 92 and Gd 93 to 96. These are the relaxed atoms nearest to the carrier, which is placed at the centre of the change in the moments, and any others that moved far, with the moments that VASP found in their spheres.

| Atom | From the carrier (Å) | Offset x, y, z (Å) | Moved (Å) | Moment (μB) |
|---|---|---|---|---|
| Gd93 | 0.12 | 0.10 0.00 −0.06 | 0.16 | 7.07 |
| O1 | 2.42 | 0.02 0.01 −2.42 | 0.18 | −0.01 |
| O48 | 2.56 | −0.86 −2.12 −1.14 | 0.06 | −0.01 |
| O53 | 2.57 | −0.86 2.14 −1.13 | 0.06 | −0.01 |
| O17 | 2.62 | 1.47 −2.17 0.10 | 0.04 | −0.01 |
| O28 | 2.64 | 1.47 2.19 0.10 | 0.04 | −0.01 |
| O49 | 2.68 | −0.75 −2.07 1.54 | 0.05 | 0.01 |
| O52 | 2.69 | −0.75 2.09 1.54 | 0.04 | 0.01 |
| O15 | 2.84 | 2.53 0.01 1.30 | 0.21 | −0.01 |
| Al73 | 3.16 | −0.04 −1.71 −2.65 | 0.05 | 0.00 |
| Al76 | 3.17 | −0.04 1.73 −2.66 | 0.06 | 0.00 |
| Al87 | 3.30 | −0.07 −3.29 0.15 | 0.03 | 0.00 |
| Al81 | 3.32 | −2.48 −1.62 1.50 | 0.11 | 0.00 |
| Al86 | 3.32 | −0.07 3.32 0.15 | 0.03 | 0.00 |
| O43 | 3.54 | −3.14 0.01 1.63 | 0.76 | 0.03 |

VASP's levels round the last filled one were these, in eV.

```
 spin component 1
 k-point     1 :       0.1880   -0.1470   -0.2920
  band No.  band energies     occupation
    276       2.7744      1.00000
    277       2.8128      1.00000
    278       2.8622      1.00000
    279       2.8745      1.00000
    280       2.9348      1.00000
    281       6.7934      1.00000
    282       8.0609      0.00000
    283       8.1049      0.00000
    284       8.4550      0.00000
    285       8.6835      0.00000
    286       8.7552      0.00000
    287       8.8159      0.00000
 spin component 2
 k-point     1 :       0.1880   -0.1470   -0.2920
  band No.  band energies     occupation
    247       2.7216      1.00000
    248       2.7752      1.00000
    249       2.8128      1.00000
    250       2.8583      1.00000
    251       2.8714      1.00000
    252       2.9206      1.00000
    253       8.2097      0.00000
    254       8.3859      0.00000
    255       8.4007      0.00000
    256       8.4284      0.00000
    257       8.4458      0.00000
    258       8.4560      0.00000
```

The mean potential at the atoms differs from the perfect cell's so that +0.018 eV is added to each, and the perfect cell's highest filled level, 2.980 eV, is taken away. The shares are from VASP's projections on the atoms.

| Spin | Band | Level (eV) | Filling | Atoms spanned | Largest shares |
|---|---|---|---|---|---|
| up | 281 | 3.83 | 1.00 | 2.2 | Gd93 66%, O43 11%, O49 4% |
| up | 282 | 5.10 | 0.00 | 2.1 | Gd94 66%, Gd96 17%, O44 3% |
| down | 252 | −0.04 | 1.00 | 23.9 | O41 9%, O7 9%, O10 8% |
| down | 253 | 5.25 | 0.00 | 2.5 | Gd94 60%, Gd96 19% |

VASP's potentials at the atoms were these, in eV.

```
       1 -73.9006       2 -73.9641       3 -73.4376       4 -73.2752       5 -73.5187
       6 -73.6144       7 -73.2400       8 -73.3691       9 -73.3694      10 -73.2216
      11 -73.6044      12 -73.5212      13 -73.2689      14 -73.4410      15 -74.3502
      16 -74.2620      17 -73.7734      18 -73.7857      19 -73.5778      20 -73.5841
      21 -73.8090      22 -73.7768      23 -73.7442      24 -73.7628      25 -73.5287
      26 -73.5402      27 -73.7513      28 -73.7183      29 -73.8133      30 -73.9978
      31 -73.3738      32 -73.2431      33 -73.5047      34 -73.3704      35 -73.3127
      36 -73.3788      37 -73.3872      38 -73.3009      39 -73.3543      40 -73.4960
      41 -73.2362      42 -73.3708      43 -73.7671      44 -74.2259      45 -73.6208
      46 -73.8319      47 -73.6619      48 -73.5622      49 -73.6633      50 -73.7458
      51 -73.6985      52 -73.6367      53 -73.5214      54 -73.6363      55 -73.8156
      56 -73.5672      57 -76.8253      58 -76.8887      59 -76.8806      60 -76.8051
      61 -76.9891      62 -76.9579      63 -76.9533      64 -76.9697      65 -77.1734
      66 -77.1248      67 -77.1116      68 -77.1426      69 -77.1078      70 -77.1016
      71 -77.1327      72 -77.1178      73 -76.8367      74 -76.8765      75 -76.8659
      76 -76.8220      77 -76.9222      78 -76.9285      79 -76.9229      80 -76.9057
      81 -77.0139      82 -77.1543      83 -77.1395      84 -76.9934      85 -77.0775
      86 -77.0736      87 -77.0926      88 -77.0790      89 -11.1661      90 -11.1562
      91 -11.1216      92 -11.1646      93 -47.1583      94 -48.3252      95 -47.8509
      96 -48.1488
```

The point-charge model gives +0.152 eV for the images. Beyond 4.84 Å the 51 far atoms' potentials differ from the model's by −0.012 V, with a scatter of 0.058 V. So E_corr = 0.152 − (−1)(−0.012) = +0.140 eV.

E_defect − E_perfect = −1030.0000 − (−1037.3774) = 7.377 eV.

With the second sampling of k the same atoms gave this.

```
   1 F= -.10300310E+04 E0= -.10300310E+04  d E =-.481209E-29  mag=    29.0000
```

There the difference is −1030.0310 − (−1037.4058) = 7.375 eV. The error bar is √(0.003² + 0.058² + 0.006²), which is rounded to 0.06 eV.

Against a free electron at the band's edge its energy is 7.377 + 0.140 + (−1)(7.795) = −0.28 ± 0.06 eV. A negative value means that it traps itself.

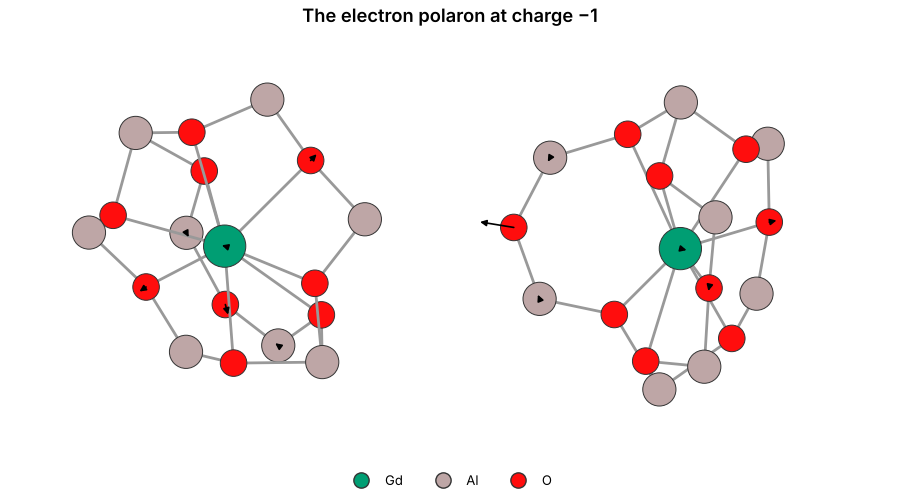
The relaxed atoms within 3.6 Å of the electron polaron at charge −1, in two views. An arrow starts at an atom's new place and shows the move that brought it there, at true scale, where that is over 0.1 Å.

### All the formation energies

| Defect | Charge | O-rich (eV) | O-poor (eV) | Error bar (eV) |
|---|---|---|---|---|
| K vacancy | −1 | 2.34 | 5.17 | 0.04 |
| K interstitial | +1 | −0.20 | −3.04 | 0.05 |
| K interstitial | 0 | 3.93 | 1.10 | 0.01 |
| K interstitial | −1 | 8.38 | 5.55 | 0.21 |
| K-on-Gd antisite | 0 | 0.56 | 6.23 | 0.01 |
| K-on-Gd antisite | −2 | 1.19 | 6.85 | 0.17 |
| K-on-Al antisite | 0 | 5.32 | 10.98 | 0.01 |
| K-on-Al antisite | −1 | 5.63 | 11.29 | 0.19 |
| K-on-Al antisite | −2 | 6.43 | 12.10 | 0.41 |
| Gd vacancy | 0 | 7.39 | 15.89 | 0.01 |
| Gd vacancy | −1 | 2.88 | 11.38 | 0.28 |
| Gd vacancy | −2 | 3.47 | 11.97 | 0.21 |
| Gd vacancy | −3 | 4.19 | 12.69 | 0.28 |
| Gd interstitial | +3 | 1.21 | −7.29 | 0.46 |
| Gd interstitial | +2 | 4.25 | −4.25 | 0.22 |
| Gd interstitial | +1 | 8.05 | −0.45 | 0.12 |
| Gd interstitial | 0 | 12.36 | 3.86 | 0.02 |
| Gd interstitial | −1 | 16.88 | 8.39 | 0.23 |
| Gd-on-K antisite | +2 | 0.32 | −5.35 | 0.15 |
| Gd-on-K antisite | +1 | 4.15 | −1.51 | 0.07 |
| Gd-on-K antisite | 0 | 8.49 | 2.82 | 0.02 |
| Gd-on-K antisite | −1 | 13.48 | 7.82 | 0.13 |
| Gd-on-Al antisite | 0 | 2.67 | 2.67 | 0.02 |
| Al vacancy | 0 | 3.28 | 11.78 | 0.01 |
| Al vacancy | −1 | 3.83 | 12.32 | 0.15 |
| Al vacancy | −2 | 4.81 | 13.31 | 0.27 |
| Al interstitial | +3 | 3.49 | −5.00 | 0.40 |
| Al interstitial | +2 | 5.32 | −3.18 | 0.18 |
| Al interstitial | +1 | 7.47 | −1.03 | 0.09 |
| Al interstitial | 0 | 11.71 | 3.21 | 0.01 |
| Al interstitial | −1 | 16.24 | 7.74 | 0.24 |
| Al-on-K antisite | +2 | 3.24 | −2.42 | 0.21 |
| Al-on-K antisite | +1 | 6.24 | 0.57 | 0.09 |
| Al-on-K antisite | 0 | 8.88 | 3.22 | 0.02 |
| Al-on-Gd antisite | 0 | 3.18 | 3.18 | 0.01 |
| Al-on-Gd antisite | −1 | 6.16 | 6.16 | 0.15 |
| O vacancy | +2 | 1.66 | −4.01 | 0.21 |
| O vacancy | +1 | 4.30 | −1.37 | 0.05 |
| O vacancy | 0 | 7.21 | 1.54 | 0.02 |
| O interstitial | 0 | 1.70 | 7.37 | 0.01 |
| O interstitial | −1 | 1.85 | 7.52 | 0.06 |
| O interstitial | −2 | 3.20 | 8.87 | 0.18 |

These are for a Fermi level at the valence band's top, and each grows by its charge times the Fermi level.

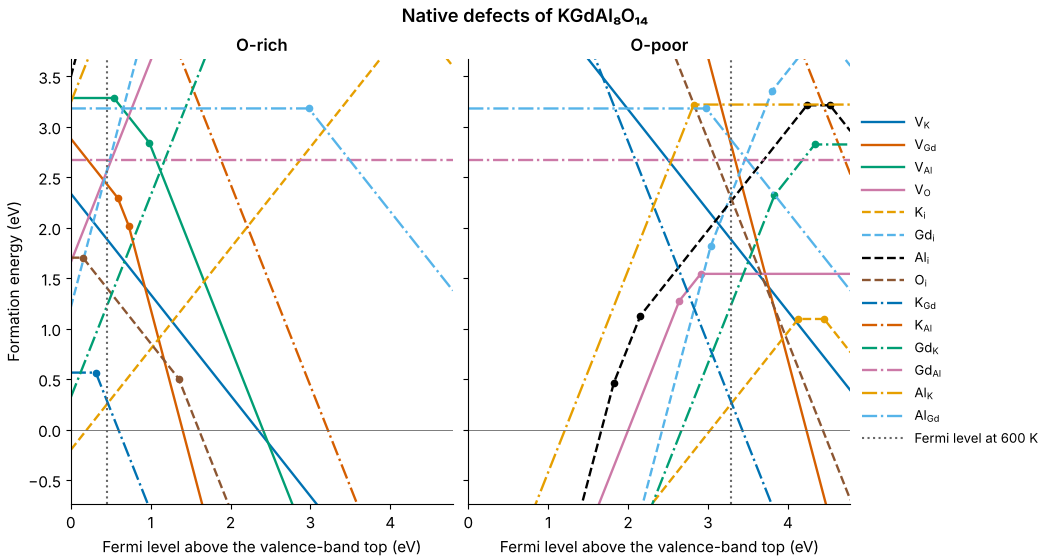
Each defect's formation energy against the Fermi level, in the lowest of the charge states that gave an energy, under O-rich and O-poor conditions. A line's slope is the charge, and a dot is a transition level. Vacancies (V) are solid, interstitials (i) dashed and antisites dash-dotted. The dotted line is the Fermi level at which the undoped crystal is neutral at 600 K. Lines above 3.7 eV or below −0.7 eV are cut off.

| Defect | Transition levels (eV above the valence band's top) |
|---|---|
| K vacancy | −1 throughout, of the charges tried |
| K interstitial | (+1/0) at 4.13 ± 0.05; (0/−1) at 4.45 ± 0.21 (at 0 the electron is on a host Gd 3.2 Å away) (at −1 an electron is on a host Gd 3.3 Å away) |
| K-on-Gd antisite | (0/−2) at 0.31 ± 0.08 (at 0 a hole is on a host O 5.3 Å away) |
| K-on-Al antisite | (0/−1) at 0.31 ± 0.19; (−1/−2) at 0.80 ± 0.45 |
| Gd vacancy | (−1/−2) at 0.59 ± 0.35; (−2/−3) at 0.73 ± 0.35 |
| Gd interstitial | (+3/+2) at 3.04 ± 0.51; (+2/+1) at 3.80 ± 0.25; (+1/0) at 4.31 ± 0.12; (0/−1) at 4.53 ± 0.23 (at +2 the electron is on a host Gd 3.2 Å away) (at −1 an electron is on a host Gd 3.1 Å away) |
| Gd-on-K antisite | (+2/+1) at 3.83 ± 0.16; (+1/0) at 4.34 ± 0.07 (at 0 an electron is on a host Gd 4.4 Å away) |
| Gd-on-Al antisite | 0 throughout, of the charges tried |
| Al vacancy | (0/−1) at 0.54 ± 0.14; (−1/−2) at 0.98 ± 0.31 (no energy for charge −3) |
| Al interstitial | (+3/+2) at 1.82 ± 0.44; (+2/+1) at 2.15 ± 0.20; (+1/0) at 4.24 ± 0.09; (0/−1) at 4.53 ± 0.23 |
| Al-on-K antisite | (+2/0) at 2.82 ± 0.10 |
| Al-on-Gd antisite | (0/−1) at 2.98 ± 0.15 |
| O vacancy | (+2/+1) at 2.64 ± 0.21; (+1/0) at 2.91 ± 0.05 (no energy for charge −1) |
| O interstitial | (0/−1) at 0.15 ± 0.06; (−1/−2) at 1.35 ± 0.19 |

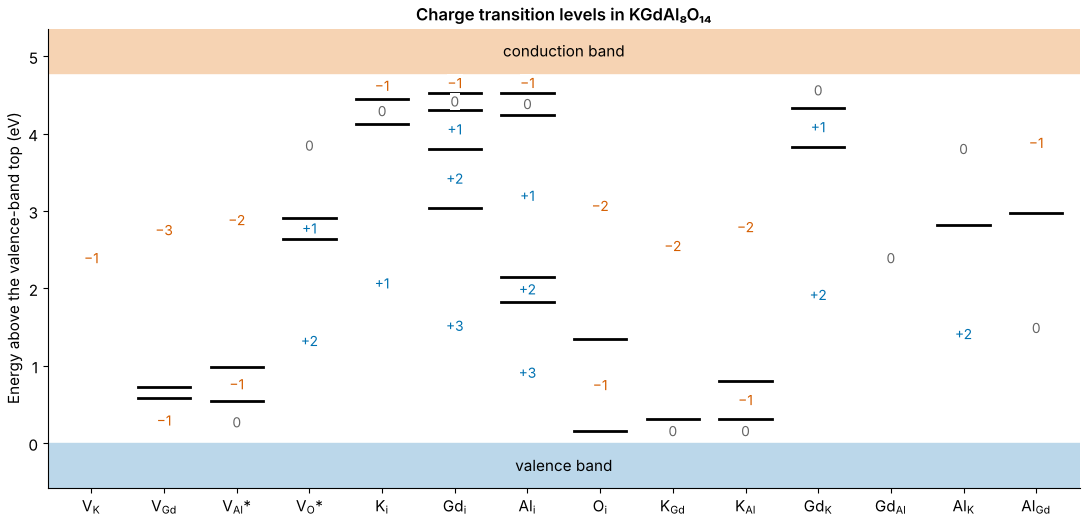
Each defect's transition levels in the gap, as black bars, with the charge that it takes for a Fermi level between them. Only some charges were tried, so a level can be missing, most of all for a dear defect. A defect without a bar keeps one of those charges across the gap, and a range too narrow for a label has none. A star marks one for which some charge gave no energy, so that its levels may be incomplete or misplaced.

### Disorder that keeps the composition

A set of defects that changes neither the composition nor the charge has an energy that depends on no chemical potential or band edge. Its members are far apart, and take the cheapest of their calculated charges that cancel, one for each kind. Where a charge gave no energy, that can force unlikely ones, and the sum is only an upper bound. In its error bar their changes with k add with their signs.

| Set | Defects | Their E_f against the pure elements (eV) | Sum (eV) | For each defect (eV) |
|---|---|---|---|---|
| K–Gd exchange | K-on-Gd antisite at −2, Gd-on-K antisite at +2 | (8.17) + (−6.66) | 1.51 ± 0.23 | 0.75 |
| K Frenkel pair | K vacancy at −1, K interstitial at +1 | (5.24) + (−3.11) | 2.14 ± 0.07 | 1.07 |
| O Frenkel pair | O vacancy at +2, O interstitial at −2 | (1.60) + (3.26) | 4.86 ± 0.28 | 2.43 |
| Gd Frenkel pair | Gd vacancy at −3, Gd interstitial at +3 | (14.08) + (−8.68) | 5.40 ± 0.54 | 2.70 |
| Gd–Al exchange | Gd-on-Al antisite at 0, Al-on-Gd antisite at 0 | (1.34) + (4.51) | 5.85 ± 0.02 | 2.93 |
| K–Al exchange | K-on-Al antisite at −2, Al-on-K antisite at +2 | (12.08) + (−2.41) | 9.67 ± 0.47 | 4.84 |
| Al Frenkel pair | Al vacancy at −2, Al interstitial at +2 | (13.36) + (−3.24) | 10.12 ± 0.33 | 5.06 |

### A larger supercell

The error bars leave out the supercell's size, so the leading defects were relaxed again in 192 atoms, a cell with edges of 12.81, 12.83 and 12.95 Å. Only the directions in which it grew are tested. Each started from the smaller cell's displacements, with the k-point (0.230, 0.270, −0.250).

The perfect supercell's runs took 84 min of wall time on 16 CPU cores. VASP's last iterations for it, and its energy in eV, were these.

```
       N       E                     dE             d eps       ncg     rms          rms(c)
...
DAV:   8    -0.207488333874E+04    0.38818E-01   -0.93200E-02  3992   0.836E-01    0.389E+00
DAV:   9    -0.207488469217E+04   -0.13534E-02   -0.60354E-02  4248   0.430E-01    0.318E+00
DAV:  10    -0.207485895066E+04    0.25742E-01   -0.28659E-02  3448   0.662E-01    0.261E+00
DAV:  11    -0.207485331376E+04    0.56369E-02   -0.35845E-02  3688   0.609E-01    0.116E+00
DAV:  12    -0.207485424416E+04   -0.93039E-03   -0.13755E-02  3632   0.299E-01    0.152E+00
DAV:  13    -0.207485386779E+04    0.37637E-03   -0.17387E-03  1704   0.121E-01
   1 F= -.20748539E+04 E0= -.20748539E+04  d E =-.525706E-19  mag=    56.0000

  free  energy   TOTEN  =     -2074.85386779 eV
  energy  without entropy=    -2074.85386779  energy(sigma->0) =    -2074.85386779
```

It printed this electrostatic potential at each atom, as an electron's energy in eV. Its atoms are O 1 to 112, Al 113 to 176, K 177 to 184 and Gd 185 to 192.

```
       1 -73.9182       2 -73.9543       3 -73.3339       4 -73.1670       5 -73.4940
       6 -73.5023       7 -73.2001       8 -73.2857       9 -73.2986      10 -73.1984
      11 -73.4933      12 -73.5196      13 -73.1996      14 -73.3190      15 -74.2598
      16 -74.2747      17 -73.6527      18 -73.7272      19 -73.5309      20 -73.5537
      21 -73.7761      22 -73.6707      23 -73.6848      24 -73.7690      25 -73.5451
      26 -73.5385      27 -73.7379      28 -73.6271      29 -73.9381      30 -73.9566
      31 -73.3256      32 -73.1603      33 -73.4673      34 -73.4970      35 -73.2163
      36 -73.2998      37 -73.3085      38 -73.1906      39 -73.4839      40 -73.4716
      41 -73.1672      42 -73.3204      43 -74.2457      44 -74.2504      45 -73.6471
      46 -73.7391      47 -73.5308      48 -73.5065      49 -73.7249      50 -73.6470
      51 -73.6556      52 -73.7094      53 -73.4883      54 -73.5420      55 -73.7426
      56 -73.6403      57 -73.9902      58 -73.9530      59 -73.3407      60 -73.1850
      61 -73.5179      62 -73.5373      63 -73.1781      64 -73.3506      65 -73.3563
      66 -73.1574      67 -73.5222      68 -73.5257      69 -73.1925      70 -73.3122
      71 -74.2977      72 -74.2985      73 -73.7158      74 -73.7868      75 -73.5378
      76 -73.5324      77 -73.7621      78 -73.6745      79 -73.6846      80 -73.7498
      81 -73.5284      82 -73.5505      83 -73.7956      84 -73.6970      85 -73.9656
      86 -73.9467      87 -73.3264      88 -73.2020      89 -73.5526      90 -73.5514
      91 -73.1752      92 -73.3344      93 -73.3690      94 -73.1658      95 -73.5304
      96 -73.5730      97 -73.2150      98 -73.3154      99 -74.3249     100 -74.3163
     101 -73.7164     102 -73.7751     103 -73.5374     104 -73.5963     105 -73.8185
     106 -73.6960     107 -73.7059     108 -73.7932     109 -73.5702     110 -73.5488
     111 -73.7977     112 -73.7086     113 -76.8192     114 -76.8072     115 -76.8103
     116 -76.7819     117 -76.8689     118 -76.8668     119 -76.8732     120 -76.8356
     121 -77.0518     122 -77.0353     123 -77.0541     124 -77.0362     125 -77.0128
     126 -77.0391     127 -77.0907     128 -77.0153     129 -76.7543     130 -76.7796
     131 -76.8194     132 -76.7484     133 -76.8294     134 -76.8595     135 -76.8820
     136 -76.8284     137 -77.0144     138 -77.0167     139 -77.0238     140 -77.0120
     141 -77.0462     142 -76.9897     143 -76.9874     144 -77.0148     145 -76.7829
     146 -76.7617     147 -76.7721     148 -76.7742     149 -76.8870     150 -76.8542
     151 -76.8879     152 -76.8899     153 -77.0868     154 -77.0738     155 -77.0895
     156 -77.0821     157 -77.0721     158 -77.0164     159 -77.0291     160 -77.0609
     161 -76.8106     162 -76.7764     163 -76.7871     164 -76.8139     165 -76.9318
     166 -76.8653     167 -76.8836     168 -76.9000     169 -77.1338     170 -77.0981
     171 -77.1211     172 -77.1113     173 -77.0740     174 -77.0900     175 -77.0927
     176 -77.0392     177 -11.0744     178 -11.0492     179 -11.0651     180 -11.0300
     181 -11.0721     182 -11.0827     183 -11.0700     184 -11.1315     185 -48.1882
     186 -48.2579     187 -48.2250     188 -48.2294     189 -48.2984     190 -48.2420
     191 -48.2733     192 -48.2688
```

#### The K interstitial at +1

VASP's energies, step by step, were these.

```
   1 F= -.20867173E+04 E0= -.20867173E+04  d E =-.327902E-47  mag=    56.0000
   1 F= -.20864333E+04 E0= -.20864333E+04  d E =-.208643E+04  mag=    55.7326
   2 F= -.20868505E+04 E0= -.20868505E+04  d E =-.208685E+04  mag=    56.0029
   3 F= -.20866448E+04 E0= -.20866448E+04  d E =-.208664E+04  mag=    55.9883
   4 F= -.20868528E+04 E0= -.20868528E+04  d E =-.208685E+04  mag=    55.9834
   5 F= -.20867830E+04 E0= -.20867830E+04  d E =-.208678E+04  mag=    55.9953
   6 F= -.20868480E+04 E0= -.20868480E+04  d E =-.208685E+04  mag=    55.9910
   7 F= -.20868355E+04 E0= -.20868355E+04  d E =-.208684E+04  mag=    56.0034
   8 F= -.20868356E+04 E0= -.20868356E+04  d E =-.208684E+04  mag=    56.0021
   9 F= -.20868410E+04 E0= -.20868410E+04  d E =-.208684E+04  mag=    55.9999
  10 F= -.20868170E+04 E0= -.20868170E+04  d E =-.208682E+04  mag=    56.0001
  11 F= -.20868567E+04 E0= -.20868567E+04  d E =-.208686E+04  mag=    56.0004
  12 F= -.20868473E+04 E0= -.20868473E+04  d E =-.208685E+04  mag=    55.9993
   1 F= -.20868483E+04 E0= -.20868483E+04  d E =-.117837E-34  mag=    56.0000

  free  energy   TOTEN  =     -2086.84834595 eV
  energy  without entropy=    -2086.84834595  energy(sigma->0) =    -2086.84834595
```

Its potentials at the atoms were these. Its atoms are O 1 to 112, Al 113 to 176, K 177 to 185 and Gd 186 to 193.

```
       1 -73.9595       2 -73.8777       3 -73.2161       4 -73.1768       5 -73.4834
       6 -73.4068       7 -73.1090       8 -73.3280       9 -73.3190      10 -73.1294
      11 -73.4267      12 -73.4726      13 -73.1777      14 -73.2276      15 -74.2292
      16 -74.2309      17 -73.6142      18 -73.7165      19 -73.4914      20 -73.5451
      21 -73.6636      22 -73.6187      23 -73.6079      24 -73.6732      25 -73.5527
      26 -73.4738      27 -73.7049      28 -73.6382      29 -73.7897      30 -73.9199
      31 -73.2742      32 -73.1918      33 -73.4897      34 -73.4890      35 -73.1612
      36 -73.2748      37 -73.2635      38 -73.1807      39 -73.5042      40 -73.4795
      41 -73.1870      42 -73.2896      43 -74.3782      44 -74.2736      45 -73.7055
      46 -73.7248      47 -73.5594      48 -73.5459      49 -73.6842      50 -73.6527
      51 -73.6360      52 -73.7103      53 -73.5681      54 -73.5453      55 -73.7102
      56 -73.7274      57 -73.9997      58 -73.9764      59 -73.3333      60 -73.1240
      61 -73.4359      62 -73.5540      63 -73.2076      64 -73.2885      65 -73.2765
      66 -73.2108      67 -73.5585      68 -73.4207      69 -73.1121      70 -73.3444
      71 -74.1748      72 -74.1630      73 -73.5727      74 -73.7798      75 -73.5748
      76 -73.3778      77 -73.7414      78 -73.6202      79 -73.6119      80 -73.7563
      81 -73.4015      82 -73.6012      83 -73.8025      84 -73.6074      85 -73.9674
      86 -73.9567      87 -73.4434      88 -73.1599      89 -73.5262      90 -73.4415
      91 -73.1125      92 -73.3322      93 -73.3257      94 -73.1247      95 -73.4447
      96 -73.5154      97 -73.1405      98 -73.4437      99 -74.1799     100 -74.2209
     101 -73.6587     102 -73.7176     103 -73.4644     104 -73.5304     105 -73.7213
     106 -73.7050     107 -73.7277     108 -73.7507     109 -73.5766     110 -73.4614
     111 -73.7035     112 -73.6719     113 -76.7908     114 -76.7278     115 -76.7125
     116 -76.7972     117 -76.8319     118 -76.7835     119 -76.7685     120 -76.8377
     121 -76.9715     122 -76.9948     123 -76.9855     124 -76.9837     125 -76.9204
     126 -77.0036     127 -76.9957     128 -76.9383     129 -76.8307     130 -76.7893
     131 -76.7828     132 -76.8339     133 -76.8260     134 -76.8294     135 -76.8120
     136 -76.8397     137 -77.0646     138 -77.0219     139 -77.0083     140 -77.0817
     141 -77.0007     142 -76.9892     143 -76.9717     144 -77.0152     145 -76.6683
     146 -76.7702     147 -76.7752     148 -76.6794     149 -76.7559     150 -76.8788
     151 -76.8792     152 -76.7726     153 -77.0147     154 -76.9610     155 -76.9634
     156 -77.0288     157 -77.0929     158 -76.9898     159 -76.9733     160 -77.0804
     161 -76.7471     162 -76.7165     163 -76.7095     164 -76.7689     165 -76.8379
     166 -76.8568     167 -76.8544     168 -76.8572     169 -76.9983     170 -77.0296
     171 -77.0289     172 -77.0114     173 -76.9392     174 -77.0311     175 -77.0062
     176 -76.9496     177 -10.9525     178 -11.0696     179 -11.0080     180 -11.0606
     181 -11.3478     182 -11.0241     183 -11.2748     184 -11.0807     185 -11.9267
     186 -48.2769     187 -48.1823     188 -48.1988     189 -48.1968     190 -48.1055
     191 -48.2118     192 -48.1923     193 -48.2163
```

The difference from the perfect cell is −2086.8484 − (−2074.8539) = −11.994 eV, and E_corr = 0.121 − (+1)(0.011) = +0.111 eV. So the formation energy changes by (−11.884) − (−11.828) = −0.06 eV. The relaxation took 109 min of wall time on 16 CPU cores.

#### The K-on-Gd antisite at −2

VASP's energies, step by step, were these.

```
   1 F= -.20257683E+04 E0= -.20257683E+04  d E =-.122564E-54  mag=    49.0000
   1 F= -.20254626E+04 E0= -.20254626E+04  d E =-.202546E+04  mag=    49.0000
   2 F= -.20263209E+04 E0= -.20263209E+04  d E =-.202632E+04  mag=    49.0000
   3 F= -.20260913E+04 E0= -.20260913E+04  d E =-.202609E+04  mag=    49.0000
   4 F= -.20264627E+04 E0= -.20264627E+04  d E =-.202646E+04  mag=    49.0000
   5 F= -.20263310E+04 E0= -.20263310E+04  d E =-.202633E+04  mag=    49.0000
   6 F= -.20264791E+04 E0= -.20264791E+04  d E =-.202648E+04  mag=    49.0000
   7 F= -.20263974E+04 E0= -.20263974E+04  d E =-.202640E+04  mag=    49.0000
   8 F= -.20264860E+04 E0= -.20264860E+04  d E =-.202649E+04  mag=    49.0000
   9 F= -.20263990E+04 E0= -.20263990E+04  d E =-.202640E+04  mag=    49.0000
  10 F= -.20264860E+04 E0= -.20264860E+04  d E =-.202649E+04  mag=    49.0000
  11 F= -.20264592E+04 E0= -.20264592E+04  d E =-.202646E+04  mag=    49.0000
  12 F= -.20264866E+04 E0= -.20264866E+04  d E =-.202649E+04  mag=    49.0000
  13 F= -.20264731E+04 E0= -.20264731E+04  d E =-.202647E+04  mag=    49.0000
  14 F= -.20264882E+04 E0= -.20264882E+04  d E =-.202649E+04  mag=    49.0000
  15 F= -.20264768E+04 E0= -.20264768E+04  d E =-.202648E+04  mag=    49.0000
   1 F= -.20264814E+04 E0= -.20264814E+04  d E =-.375791E-49  mag=    49.0000

  free  energy   TOTEN  =     -2026.48136960 eV
  energy  without entropy=    -2026.48136960  energy(sigma->0) =    -2026.48136960
```

Its potentials at the atoms were these. Its atoms are O 1 to 112, Al 113 to 176, K 177 to 185 and Gd 186 to 192.

```
       1 -73.9698       2 -74.1857       3 -73.4858       4 -73.1184       5 -73.3699
       6 -73.5594       7 -73.3761       8 -73.4449       9 -73.4459      10 -73.3751
      11 -73.5588      12 -73.3699      13 -73.1155      14 -73.4874      15 -74.1750
      16 -74.2537      17 -73.7443      18 -73.8428      19 -73.7303      20 -72.9922
      21 -73.4027      22 -73.7604      23 -73.7583      24 -73.4024      25 -72.9931
      26 -73.7314      27 -73.8435      28 -73.7423      29 -74.1409      30 -74.1458
      31 -73.5009      32 -73.3695      33 -73.7048      34 -73.6609      35 -73.1412
      36 -73.5624      37 -73.5613      38 -73.1424      39 -73.6619      40 -73.7045
      41 -73.3705      42 -73.4994      43 -74.3758      44 -74.5125      45 -73.8488
      46 -73.9849      47 -73.6244      48 -73.6410      49 -73.9714      50 -73.8813
      51 -73.8806      52 -73.9715      53 -73.6390      54 -73.6200      55 -73.9830
      56 -73.8489      57 -74.0828      58 -73.8538      59 -73.2043      60 -73.4138
      61 -73.7186      62 -73.6719      63 -73.2328      64 -73.5128      65 -73.5139
      66 -73.2324      67 -73.6724      68 -73.7182      69 -73.4118      70 -73.2063
      71 -74.5203      72 -74.3398      73 -73.8222      74 -73.8859      75 -73.7103
      76 -73.7839      77 -73.9734      78 -73.8332      79 -73.8283      80 -73.9728
      81 -73.7837      82 -73.7095      83 -73.8832      84 -73.8211      85 -72.8330
      86 -74.1024      87 -73.4914      88 -73.3417      89 -73.4394      90 -73.5911
      91 -73.3836      92 -73.1884      93 -73.1871      94 -73.3848      95 -73.5921
      96 -73.4390      97 -73.3418      98 -73.4901      99 -74.1970     100 -74.3123
     101 -73.2689     102 -73.7235     103 -73.7137     104 -73.5901     105 -73.7590
     106 -73.8080     107 -73.8062     108 -73.7585     109 -73.5890     110 -73.7113
     111 -73.7210     112 -73.2686     113 -76.2967     114 -76.9693     115 -76.9701
     116 -76.2978     117 -76.8122     118 -77.0504     119 -77.0499     120 -76.8126
     121 -77.0425     122 -77.1470     123 -77.1464     124 -77.0417     125 -77.2093
     126 -76.8590     127 -76.8583     128 -77.2092     129 -76.9098     130 -76.8065
     131 -76.8038     132 -76.9084     133 -77.0795     134 -77.0311     135 -77.0299
     136 -77.0794     137 -77.2459     138 -77.2847     139 -77.2842     140 -77.2461
     141 -77.1477     142 -77.2027     143 -77.2037     144 -77.1506     145 -77.0111
     146 -76.9798     147 -76.9801     148 -77.0116     149 -77.0724     150 -76.9120
     151 -76.9103     152 -77.0722     153 -77.2763     154 -77.1518     155 -77.1498
     156 -77.2761     157 -77.1526     158 -77.2723     159 -77.2715     160 -77.1534
     161 -76.9697     162 -77.0273     163 -77.0257     164 -76.9687     165 -76.8304
     166 -77.0754     167 -77.0746     168 -76.8308     169 -77.0395     170 -77.1398
     171 -77.1383     172 -77.0393     173 -77.0854     174 -77.1256     175 -77.1258
     176 -77.0871     177 -11.3326     178 -10.9872     179 -11.0848     180 -11.4090
     181 -11.1088     182 -11.3393     183 -11.3128     184 -10.9968     185 -10.9449
     186 -48.2731     187 -48.3311     188 -48.4500     189 -48.3586     190 -48.2874
     191 -48.2826     192 -48.3093
```

The difference from the perfect cell is −2026.4814 − (−2074.8539) = 48.372 eV, and E_corr = 0.484 − (−2)(0.081) = +0.647 eV. So the formation energy changes by (49.019) − (48.885) = +0.13 eV. The relaxation took 194 min of wall time on 16 CPU cores.

The tables and diagrams keep the smaller cell's energies, so that all the defects are treated alike.

### Equilibrium

A charge state's concentration is its sites per cm³ times exp(−E_f/kT), held below the number of sites, which a defect's charges share, and the Fermi level is where all charges cancel. Different defects don't compete for a site. Only the chosen site and its equivalents are counted. The entropy of vibrations and of spins is left out, as are clusters of defects. Free carriers follow Boltzmann's statistics in one parabolic valley, whose mass comes from the curvatures along x, y and z at the band's very edge. Those are taken from the calculation that relaxed the crystal with no Hubbard term. In a band this undercounts the states, and so the carriers, if there are several valleys, other bands near the edge, or a heavy direction between the axes. For holes the inverse masses along x, y and z are −0.157, 0.294 and 0.257, so the mass is (1² × 6.37 × 3.40 × 3.89)^(1/3) = 4.38, where the first factor is the edge's degeneracy. For electrons the inverse masses along x, y and z are 0.021, 0.031 and 0.010, of which any under 0.02 in size counts as that, so the mass is (1² × 47.62 × 32.26 × 50.00)^(1/3) = 42.51, where the first factor is the edge's degeneracy. With a net moment each edge is taken to have one spin, so a band offers (2πmkT/h²)^(3/2) states, which at 600 K is 3.3×10²⁰ cm⁻³ for holes and 9.8×10²¹ cm⁻³ for electrons. Self-trapped carriers count towards the neutrality too, with one site on each ion of the kind that holds them. The temperatures are chosen to show the trend, and aren't a recipe for growth. The crystal may not survive the higher ones.

#### O-rich

|  | 450 K | 600 K | 750 K | 900 K | E_f at 600 K (eV) |
|---|---|---|---|---|---|
| Fermi level (eV) | 0.46 | 0.45 | 0.45 | 0.45 |  |
| K interstitial at +1 (cm⁻³) | 5.6×10¹⁸ | 3.0×10¹⁹ | 8.2×10¹⁹ | 1.6×10²⁰ | 0.25 |
| K-on-Gd antisite at −2 (cm⁻³) | 2.8×10¹⁸ | 1.5×10¹⁹ | 4.1×10¹⁹ | 8.0×10¹⁹ | 0.29 |
| K-on-Gd antisite at 0 (cm⁻³) | 1.8×10¹⁵ | 6.9×10¹⁶ | 6.1×10¹⁷ | 2.6×10¹⁸ | 0.56 |
| Gd-on-K antisite at +2 (cm⁻³) | 6.5×10⁷ | 2.0×10¹¹ | 2.5×10¹³ | 6.3×10¹⁴ | 1.22 |
| O interstitial at −1 (cm⁻³) | 1.6×10⁶ | 1.3×10¹⁰ | 2.7×10¹² | 9.8×10¹³ | 1.40 |
| O interstitial at 0 (cm⁻³) | 6.5×10² | 3.8×10⁷ | 2.7×10¹⁰ | 2.2×10¹² | 1.70 |
| K vacancy at −1 (cm⁻³) | 3.1×10⁰ | 5.4×10⁵ | 7.6×10⁸ | 9.6×10¹⁰ | 1.89 |
| O interstitial at −2 (cm⁻³) | under 1 | 3.6×10² | 2.4×10⁶ | 8.5×10⁸ | 2.30 |
| Gd vacancy at −1 (cm⁻³) | under 1 | 1.5×10¹ | 1.7×10⁵ | 8.6×10⁷ | 2.43 |
| O vacancy at +2 (cm⁻³) | under 1 | 2.4×10⁰ | 5.2×10⁴ | 4.1×10⁷ | 2.56 |
| Gd vacancy at −2 (cm⁻³) | under 1 | 1.1×10⁰ | 2.0×10⁴ | 1.4×10⁷ | 2.57 |
| Gd interstitial at +3 (cm⁻³) | under 1 | 1.0×10⁰ | 2.5×10⁴ | 2.0×10⁷ | 2.57 |
| Gd-on-Al antisite at 0 (cm⁻³) | under 1 | under 1 | 8.8×10³ | 8.6×10⁶ | 2.67 |
| Free holes (cm⁻³) | 1.7×10¹⁵ | 5.2×10¹⁶ | 4.4×10¹⁷ | 1.9×10¹⁸ |  |
| Free electrons (cm⁻³) | under 1 | under 1 | under 1 | under 1 |  |
| Fermi level after cooling to 300 K (eV) | 0.40 | 0.38 | 0.36 | 0.35 |  |
| Free holes after cooling (cm⁻³) | 2.0×10¹³ | 5.0×10¹³ | 9.0×10¹³ | 1.3×10¹⁴ |  |
| Free electrons after cooling (cm⁻³) | under 1 | under 1 | under 1 | under 1 |  |
| Self-trapped electrons (cm⁻³) | under 1 | under 1 | under 1 | under 1 |  |
| Self-trapped electrons after cooling (cm⁻³) | under 1 | under 1 | under 1 | under 1 |  |

For example, the K interstitial at +1 has 3.8×10²¹ sites per cm³, and at 600 K it costs 0.250 eV, where kT is 0.0517 eV. That gives 3.0×10¹⁹ cm⁻³.

The neutrality was solved again 300 times, with each formation and trapping energy drawn independently from its error bar. The middle 68% of those put the Fermi level at 600 K at 0.39 to 0.51 eV and the K interstitial at +1 at 9.7×10¹⁸ to 1.1×10²⁰ cm⁻³, and after cooling gave 4.2×10¹² to 9.5×10¹⁴ free holes and under 1 free electrons per cm³.

#### O-poor

|  | 450 K | 600 K | 750 K | 900 K | E_f at 600 K (eV) |
|---|---|---|---|---|---|
| Fermi level (eV) | 3.29 | 3.28 | 3.28 | 3.28 |  |
| K interstitial at +1 (cm⁻³) | 5.7×10¹⁸ | 3.0×10¹⁹ | 8.3×10¹⁹ | 1.6×10²⁰ | 0.25 |
| K-on-Gd antisite at −2 (cm⁻³) | 2.8×10¹⁸ | 1.5×10¹⁹ | 4.1×10¹⁹ | 8.0×10¹⁹ | 0.29 |
| K interstitial at 0 (cm⁻³) | 2.1×10⁹ | 2.4×10¹² | 1.6×10¹⁴ | 2.7×10¹⁵ | 1.10 |
| Gd-on-K antisite at +2 (cm⁻³) | 6.4×10⁷ | 2.0×10¹¹ | 2.5×10¹³ | 6.3×10¹⁴ | 1.22 |
| O vacancy at 0 (cm⁻³) | 4.0×10⁴ | 8.4×10⁸ | 3.3×10¹¹ | 1.8×10¹³ | 1.54 |
| Gd-on-K antisite at +1 (cm⁻³) | 5.0×10¹ | 5.0×10⁶ | 5.0×10⁹ | 4.9×10¹¹ | 1.77 |
| O vacancy at +1 (cm⁻³) | 2.3×10⁰ | 5.9×10⁵ | 1.0×10⁹ | 1.5×10¹¹ | 1.92 |
| K vacancy at −1 (cm⁻³) | 3.0×10⁰ | 5.4×10⁵ | 7.5×10⁸ | 9.5×10¹⁰ | 1.89 |
| Al interstitial at +1 (cm⁻³) | under 1 | 8.3×10² | 5.4×10⁶ | 1.9×10⁹ | 2.26 |
| O interstitial at −2 (cm⁻³) | under 1 | 3.6×10² | 2.4×10⁶ | 8.4×10⁸ | 2.30 |
| K interstitial at −1 (cm⁻³) | under 1 | 3.6×10² | 2.1×10⁶ | 6.9×10⁸ | 2.26 |
| Gd interstitial at +2 (cm⁻³) | under 1 | 1.3×10² | 1.1×10⁶ | 4.7×10⁸ | 2.32 |
| O vacancy at +2 (cm⁻³) | under 1 | 2.4×10⁰ | 5.2×10⁴ | 4.1×10⁷ | 2.56 |
| Gd interstitial at +3 (cm⁻³) | under 1 | 1.1×10⁰ | 2.5×10⁴ | 2.1×10⁷ | 2.57 |
| Free holes (cm⁻³) | under 1 | under 1 | under 1 | 2.6×10² |  |
| Free electrons (cm⁻³) | 1.1×10⁵ | 2.5×10⁹ | 1.1×10¹² | 6.7×10¹³ |  |
| Fermi level after cooling to 300 K (eV) | 3.57 | 3.71 | 3.79 | 3.85 |  |
| Free holes after cooling (cm⁻³) | under 1 | under 1 | under 1 | under 1 |  |
| Free electrons after cooling (cm⁻³) | 1.4×10¹ | 3.1×10³ | 8.0×10⁴ | 6.5×10⁵ |  |
| Self-trapped electrons (cm⁻³) | 8.5×10⁷ | 2.1×10¹¹ | 2.2×10¹³ | 5.0×10¹⁴ |  |
| Self-trapped electrons after cooling (cm⁻³) | 7.0×10⁵ | 1.6×10⁸ | 4.1×10⁹ | 3.3×10¹⁰ |  |

For example, the K interstitial at +1 has 3.8×10²¹ sites per cm³, and at 600 K it costs 0.249 eV, where kT is 0.0517 eV. That gives 3.0×10¹⁹ cm⁻³.

The neutrality was solved again 300 times, with each formation and trapping energy drawn independently from its error bar. The middle 68% of those put the Fermi level at 600 K at 3.22 to 3.34 eV and the K interstitial at +1 at 9.8×10¹⁸ to 1.1×10²⁰ cm⁻³, and after cooling gave under 1 free holes and 4.5×10² to 2.1×10⁴ free electrons per cm³, with 5.3×10⁶ to 2.1×10⁹ self-trapped electrons.

In cooling, each kind of defect keeps the number that it had when hot, and only its charge changes.

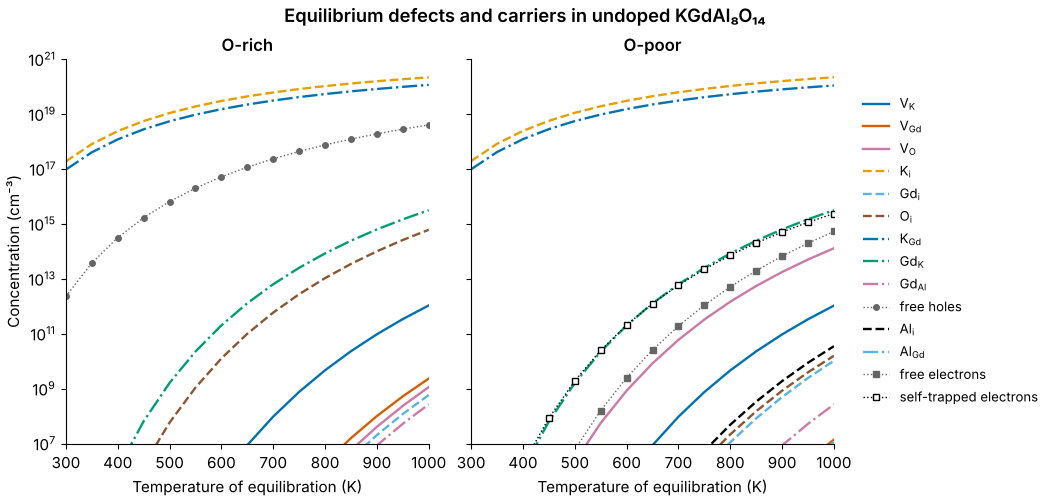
The concentrations of defects, summed over their charge states, and of carriers, if the crystal reaches equilibrium at each temperature. The formation energies and chemical potentials are those at 0 K. Two defects that compensate each other have nearly the same curve, so one can hide the other. What stays below the axis is left out.

#### With the masses of the whole bands

The calculation of the carriers' transport fitted the whole of its own r²SCAN+U bands, and gave density-of-states masses at 300 K of 3.63 for holes and 0.48 for electrons. Such masses change with the temperature, but held at those values they make 2(2πmkT/h²)^(3/2) at 600 K 4.9×10²⁰ and 2.4×10¹⁹ cm⁻³. Solving the neutrality again with them shows how much the masses matter.

| Condition | Fermi level at 600 K (eV) | Free holes (cm⁻³) | Free electrons (cm⁻³) | Holes after cooling (cm⁻³) | Electrons after cooling (cm⁻³) |
|---|---|---|---|---|---|
| O-rich | 0.45 | 7.8×10¹⁶ | under 1 | 8.1×10¹³ | under 1 |
| O-poor | 3.28 | under 1 | 6.0×10⁶ | under 1 | 7.5×10⁰ |

Everything else here keeps the masses at the edges.

### Limits on doping

Doping moves the Fermi level towards a band, which makes the defects of opposite sign cheaper, and it stops where one of them costs nothing. Each limit is taken at the point of the chemical potentials' region that favours it most, which a linear programme finds, and which can lie between corners. For p-type doping that is Δμ = −2.90 eV for K, −9.89 eV for Gd, −8.56 eV for Al and 0.06 eV for O. For n-type doping that is Δμ = −0.07 eV for K, −1.39 eV for Gd, −0.06 eV for Al and −5.61 eV for O. Even under the best conditions for p-type doping, the K interstitial at +1 costs nothing once the Fermi level falls to 0.20 eV, which is 0.20 eV short of the valence band. Even under the best conditions for n-type doping, the K-on-Gd antisite at −2 costs nothing once the Fermi level rises to 3.43 eV, which is 1.36 eV short of the conduction band. This says nothing of whether a suitable dopant exists.

### Limits

The supercell has 96 atoms. In 192 atoms the energy changed by −0.06 eV for the K interstitial at +1 and +0.13 eV for the K-on-Gd antisite at −2. Each kind was calculated on one site, from one start for each charge, except for the few that were started again, where the lowest corrected formation energy counts. Clusters and impurities are left out, so the commonest defect is only that among defects of single atoms. The diagrams, the sets and the equilibrium lack the Al vacancy at −3 and O vacancy at −1, for which no run reached a usable energy. Of the 42 states that count, 1 hadn't finished relaxing. In 40 of the others the energy had nearly stopped falling, but a force of over 0.1 eV/Å was left. The error bars cover the k-points, the charge correction and the unfinished relaxation, and leave out the cell's size, the functional and any lower minimum that no start found. The gap of 4.78 eV is that of r²SCAN+rVV10+U, against 6.07 eV in HSE06, and the free carriers and doping limits depend on it. Charges beyond those listed weren't tried. Semilocal DFT tends to bind holes on anions too weakly. The filling of the shells with U wasn't controlled, so part of an energy's change with k may be a change of filling. Spin–orbit coupling is left out. The balance between an ion's charges, and so the levels and chemical potentials, depends on U. The ions' moments start parallel. A Hubbard term is added, with U − J = 4.4 eV on the f shell of Gd (from linear response), in the crystal and in every phase that holds that element.

